# Simulated properties of Na4MnSiPt2Pb4CSeF36, polymorph F3 (part 6 of 6)

The nominal charges in Na4MnSiPt2Pb4CSeF36 are Na +1, Mn +4, Si +4, Pt +4, Pb +2, C +4, Se +4 and F -1. A structure search gave the polymorphs and their orderings their names. “The learned potential” is the interatomic potential of that search. PET-MAD and PET-OMat are open learned potentials, and are named wherever they're used. These logs supplement a report on the compound, whose other calculations supply the inputs that aren't derived here.

F3-1, one ordering of polymorph F3, as relaxed in r²SCAN+rVV10 with no U, in fractional coordinates:
P1; a 7.589, b 9.912, c 10.294, α 83.6, β 73.6, γ 69.4
Na 0.488 0.227 0.261
Na 0.663 0.132 0.675
Na 0.397 0.856 0.353
Na 0.025 0.494 0.511
Mn 0.856 0.886 0.400
Si 0.549 0.488 0.475
Pt 0.492 0.036 0.000
Pt 0.186 0.106 0.614
Pb 0.570 0.783 0.716
Pb 0.970 0.208 0.301
Pb 0.197 0.531 0.775
Pb 0.009 0.928 0.990
C 0.686 0.460 0.956
Se 0.060 0.557 0.163
F 0.702 0.933 0.849
F 0.591 0.368 0.356
F 0.301 0.143 0.156
F 0.510 0.602 0.603
F 0.606 0.444 0.861
F 0.635 0.840 0.459
F 0.876 0.393 0.917
F 0.078 0.933 0.342
F 0.940 0.164 0.567
F 0.228 0.656 0.127
F 0.432 0.046 0.663
F 0.240 0.438 0.043
F 0.187 0.424 0.286
F 0.263 0.728 0.827
F 0.912 0.618 0.709
F 0.966 0.122 0.110
F 0.303 0.526 0.515
F 0.661 0.116 0.051
F 0.337 0.942 0.944
F 0.792 0.452 0.448
F 0.996 0.701 0.406
F 0.555 0.355 0.595
F 0.438 0.198 0.875
F 0.857 0.865 0.228
F 0.044 0.098 0.803
F 0.549 0.876 0.127
F 0.535 0.621 0.362
F 0.142 0.308 0.638
F 0.717 0.078 0.389
F 0.612 0.403 0.072
F 0.838 0.908 0.575
F 0.646 0.599 0.973
F 0.310 0.114 0.421
F 0.923 0.430 0.159
F 0.241 0.902 0.590
F 0.972 0.647 0.012
Na has 6 or 7 F at 2.18–2.66 Å; Mn has 6 F at 1.77–1.83 Å; Si has 6 F at 1.65–1.72 Å; Pt has 6 F at 1.93–1.96 Å; Pb has 4 to 9 F at 2.24–2.95 Å (uncounted ones from 2.69); Se has 5 F at 1.74–1.92 Å; C has 4 F at 1.32–1.34 Å.
By those neighbours, the Na polyhedra share corners with one another and form isolated groups; no two Mn share an anion; no two Si share an anion; no two Pt share an anion; the Pb polyhedra share corners and edges with one another and form chains; no two Se share an anion; no two C share an anion. All the bonds between cations and anions together form a three-dimensional network.

A calculation below may use another cell or other axes, or relax the structure again.

## Native point defects in polymorph F3 of Na₄MnSiPt₂Pb₄CSeF₃₆

### The set-up

The host is state F3-1, which belongs to polymorph F3. Its space group is P1, with 50 atoms in its smallest cell. Only one of the polymorph's orderings was used, and it stands for orderings with 84% of the weight at 300 K.

Each defect is put in a supercell of 100 atoms, whose edges are 10.15, 10.93 and 14.41 Å and whose angles are 107.9°, 73.4° and 79.3°. A defect lies 10.15 Å from its nearest image. The supercell's vectors are the rows (1, −1, 0), (1, 0, −1) and (1, 0, 1) in the small cell's. The cell is held at the perfect crystal's size and shape, as suits a dilute defect, and all the atoms move, with no symmetry imposed.

The energies are from VASP in r²SCAN+rVV10, with plane waves to 420 eV and lighter PAW datasets than the crystal's own relaxation had, as is usual for supercells. The supercell has one k-point, (0.230, 0.270, −0.375), chosen so that the waves of the shortest lattice vectors are small there, which is meant to average a defect level's dispersion. A second point, (0.272, −0.105, −0.333), is used to measure the error of that choice. VASP's output for the small cell, with these settings, ended as follows.

```
       N       E                     dE             d eps       ncg     rms          rms(c)
...
DAV:  14    -0.607639834723E+03    0.31917E-02   -0.16765E-02 22990   0.633E-01    0.493E-01
DAV:  15    -0.607638883268E+03    0.95146E-03   -0.10125E-02 21570   0.361E-01    0.349E-01
DAV:  16    -0.607638134362E+03    0.74891E-03   -0.21455E-03 21510   0.334E-01    0.300E-01
DAV:  17    -0.607637627229E+03    0.50713E-03   -0.20328E-03 22680   0.229E-01    0.963E-02
DAV:  18    -0.607637361673E+03    0.26556E-03   -0.53949E-04 23420   0.111E-01    0.621E-02
DAV:  19    -0.607637333943E+03    0.27731E-04   -0.19198E-04 21610   0.501E-02    0.409E-02
DAV:  20    -0.607637256319E+03    0.77623E-04   -0.60516E-05 16420   0.526E-02    0.257E-02
DAV:  21    -0.607637239064E+03    0.17256E-04   -0.62391E-05 16930   0.426E-02
   1 F= -.60763724E+03 E0= -.60763724E+03  d E =-.627444E-38  mag=     3.0000

  free  energy   TOTEN  =      -607.63723906 eV
  energy  without entropy=     -607.63723906  energy(sigma->0) =     -607.63723906
```

The perfect supercell's runs took 27 min of wall time on 16 CPU cores. VASP's last iterations for it, and its energy in eV, were these.

```
       N       E                     dE             d eps       ncg     rms          rms(c)
...
DAV:   4    -0.121535532846E+04    0.65963E-01   -0.17877E-01  1776   0.152E+00    0.305E-01
DAV:   5    -0.121536111466E+04   -0.57862E-02   -0.68848E-02  1840   0.589E-01    0.351E-01
DAV:   6    -0.121536021072E+04    0.90394E-03   -0.59520E-03  1984   0.173E-01    0.254E-01
DAV:   7    -0.121535950908E+04    0.70164E-03   -0.14295E-03  1416   0.108E-01    0.163E-01
DAV:   8    -0.121535901787E+04    0.49121E-03   -0.37837E-03  1664   0.181E-01    0.870E-02
DAV:   9    -0.121535885952E+04    0.15835E-03   -0.79081E-04  1184   0.105E-01
   1 F= -.12153589E+04 E0= -.12153589E+04  d E =-.337203E-40  mag=     6.0000

  free  energy   TOTEN  =     -1215.35885952 eV
  energy  without entropy=    -1215.35885952  energy(sigma->0) =    -1215.35885952
```

With the second sampling of k, which measures the error of the first, it gave this.

```
   1 F= -.12152737E+04 E0= -.12152737E+04  d E =-.246680E-22  mag=     6.0000
```

Its levels round the gap, in eV, were these.

```
 spin component 1
 k-point     1 :       0.2300    0.2700   -0.3750
  band No.  band energies     occupation
    381      -0.3371      1.00000
    382      -0.3269      1.00000
    383      -0.2893      1.00000
    384      -0.2780      1.00000
    385      -0.2496      1.00000
    386      -0.2438      1.00000
    387       1.9573      0.00000
    388       1.9626      0.00000
    389       2.1210      0.00000
    390       2.1267      0.00000
    391       2.6832      0.00000
    392       2.6975      0.00000
 spin component 2
 k-point     1 :       0.2300    0.2700   -0.3750
  band No.  band energies     occupation
    375      -0.3397      1.00000
    376      -0.3297      1.00000
    377      -0.2982      1.00000
    378      -0.2818      1.00000
    379      -0.2548      1.00000
    380      -0.2416      1.00000
    381       2.6681      0.00000
    382       2.6704      0.00000
    383       2.8681      0.00000
    384       2.8714      0.00000
    385       3.0209      0.00000
    386       3.0384      0.00000
```

It printed this electrostatic potential at each atom, as an electron's energy in eV. Its atoms are C 1 to 2, F 3 to 74, Na 75 to 82, Si 83 to 84, Mn 85 to 86, Se 87 to 88, Pt 89 to 92 and Pb 93 to 100.

```
       1 -61.8128       2 -61.8129       3 -82.8107       4 -82.5057       5 -82.8334
       6 -82.6110       7 -84.7716       8 -82.5120       9 -84.6820      10 -82.5039
      11 -82.5820      12 -82.5948      13 -82.7128      14 -83.7072      15 -82.6185
      16 -81.2329      17 -81.1730      18 -81.1245      19 -82.4688      20 -82.7910
      21 -82.8157      22 -82.4305      23 -82.2505      24 -82.1126      25 -81.8787
      26 -82.4135      27 -82.5396      28 -81.8870      29 -81.8822      30 -82.1899
      31 -82.4404      32 -84.7607      33 -82.2438      34 -84.7114      35 -82.5590
      36 -82.3966      37 -82.1322      38 -82.8597      39 -82.8103      40 -82.5055
      41 -82.8340      42 -82.6109      43 -84.7717      44 -82.5117      45 -84.6821
      46 -82.5037      47 -82.5820      48 -82.5948      49 -82.7126      50 -83.7071
      51 -82.6186      52 -81.2329      53 -81.1731      54 -81.1244      55 -82.4687
      56 -82.7910      57 -82.8161      58 -82.4302      59 -82.2505      60 -82.1125
      61 -81.8784      62 -82.4134      63 -82.5394      64 -81.8872      65 -81.8820
      66 -82.1900      67 -82.4404      68 -84.7607      69 -82.2437      70 -84.7116
      71 -82.5590      72 -82.3965      73 -82.1322      74 -82.8596      75 -51.0771
      76 -50.5851      77 -50.5919      78 -50.4470      79 -51.0771      80 -50.5852
      81 -50.5917      82 -50.4471      83 -91.5060      84 -91.5058      85 -81.5272
      86 -81.5271      87 -65.1188      88 -65.1189      89 -80.0183      90 -79.9933
      91 -80.0184      92 -79.9933      93-101.4323      94-101.0573      95-101.5161
      96-101.1409      97-101.4322      98-101.0572      99-101.5160     100-101.1410
```

With these settings the largest force in the small cell was 0.520 eV/Å, so its atoms were relaxed again, which left 0.009 eV/Å on a 4×3×3 mesh. All the work on the small cell took 56 min of wall time on 60 CPU cores. The perfect supercell's energy is −1215.3589 eV, or −12.1536 eV per atom, against −607.6372/50 = −12.1527 from the small cell on that mesh. Defects are compared with the perfect supercell, and the second sampling shows how much of that difference cancels. The ions' moments start parallel. A Hubbard term is added, with U − J = 2.5 eV on the d shell of Mn (fitted so that the shell has HSE06's moment), in the crystal and in every phase that holds that element.

A defect's formation energy is

E_f = E_defect − E_perfect + E_corr − Σ n_i μ_i + q (E_v + E_F),

where n_i atoms of element i are added from a reservoir at the chemical potential μ_i, q is the defect's charge, E_v is the top of the valence band, E_F is the Fermi level above it, and E_corr removes what the charge owes to the cell's finite size. The sections that follow find each term.

### The band edges and the screening

These are the small cell's levels, in eV, at the k-points that hold the valence band's top and the conduction band's bottom.

```
 spin component 1
 k-point    10 :       0.5000    0.0000    0.3333
  band No.  band energies     occupation
    190      -0.3744      1.00000
    191      -0.3413      1.00000
    192      -0.3188      1.00000
    193      -0.2339      1.00000
    194       1.9712      0.00000
    195       2.1229      0.00000
    196       2.6915      0.00000

 spin component 1
 k-point    16 :       0.0000   -0.3333    0.3333
  band No.  band energies     occupation
    191      -0.3604      1.00000
    192      -0.2883      1.00000
    193      -0.2496      1.00000
    194       1.9621      0.00000
    195       2.1352      0.00000
    196       2.6807      0.00000
    197       2.8733      0.00000
```

In the small cell the valence band's top is at −0.234 eV and the conduction band's bottom at 1.962 eV, from the cell's mean electrostatic potential. That is a gap of 2.20 eV with the Hubbard term, against 2.55 eV with the fuller PAW datasets and cutoff of the crystal's own relaxation and no such term, where the spins were also parallel.

The edges aren't shifted to a hybrid functional's here, so E_v = −0.234 eV and the gap of 2.20 eV are those of r²SCAN+rVV10+U. The calculation of the optical properties, which has its error bar, gave this polymorph an HSE06 gap of 3.80 eV, 1.60 eV wider than the one used here. So a level's distance from an edge may be off by about that much, and the free carriers are probably overcounted.

A charged defect is screened by both the electrons and the relaxed ions, so its correction needs the static permittivity.

The tensor is the one that DFT gave for this polymorph's dielectric response, and its principal values are 8.2, 8.8 and 10.8.

| Static permittivity | x | y | z |
|---|---|---|---|
| x | 9.41 | 0.18 | −1.29 |
| y | 0.18 | 8.78 | −0.03 |
| z | −1.29 | −0.03 | 9.61 |

### The chemical potentials

The potentials must add up to the crystal's energy, and mustn't be so high that another phase would grow instead. From the competing phases that the structure search had relaxed in its learned potential, those that bound this region were picked, with the pure elements, and calculated with the supercells' settings. Each takes the form that that potential puts lowest at 0 K, or a nearly equal one, so molecular elements are solids or lone molecules with no thermal energy. A U suits ions and not metals, so the pure metals that have one, and their alloys, may be far too high, the more so if they ran without moments. That shifts their Δμ and every value against the pure elements, but cancels under any condition that those phases don't bound. A phase whose cell had already been relaxed in DFT, for the crystal's stability, keeps that cell, and only its atoms move. A large or difficult phase's cell was relaxed in the machine-learned potential that the table names, and only its atoms in DFT.

VASP's last line for each phase is this, with the cell that it's for.

```
Na8Mn4F20       1 F= -.23229399E+03 E0= -.23229399E+03  d E =-.549646E-32  mag=    16.0000
F8Na2Mn2        1 F= -.91698371E+02 E0= -.91698371E+02  d E =-.301296E-13  mag=     8.0000
F6Mn2           1 F= -.66555181E+02 E0= -.66555181E+02  d E =-.155274E-11  mag=     8.0001
F4              1 F= -.11426469E+02 E0= -.11426469E+02  d E =-.148604E-58
Pb1Mn1F6        1 F= -.10727504E+03 E0= -.10727504E+03  d E =-.289368E-54  mag=     3.0000
Mn1Si1F6        1 F= -.65744421E+02 E0= -.65744421E+02  d E =-.506696E-35  mag=     5.0000
Pb1Mn2F8        1 F= -.13591252E+03 E0= -.13591252E+03  d E =-.143320E-24  mag=     8.0000
Mn29            1 F= -.36570177E+03 E0= -.36565948E+03  d E =-.845841E-01  mag=   114.0604
C2F8            1 F= -.61669788E+02 E0= -.61669788E+02  d E =-.191609E-47
F8Pb4           1 F= -.27728126E+03 E0= -.27728126E+03  d E =-.505325E-13
F16Se4          1 F= -.13776822E+03 E0= -.13776822E+03  d E =-.819024E-43
F18Na6Pt3       1 F= -.28649133E+03 E0= -.28649133E+03  d E =-.130970E-14
F6Pt1Pb1        1 F= -.14013576E+03 E0= -.14013576E+03  d E =-.235025E-14
Na8             1 F= -.26238242E+02 E0= -.26223713E+02  d E =-.290588E-01
Se3             1 F= -.42476266E+02 E0= -.42476266E+02  d E =-.316101E-14
Pb1             1 F= -.55903210E+02 E0= -.55900029E+02  d E =-.636284E-02
Si2             1 F= -.17405182E+02 E0= -.17405182E+02  d E =-.170225E-09
Pb4F12          1 F= -.29483280E+03 E0= -.29483280E+03  d E =-.302236E-38
Pb12F32         1 F= -.86754296E+03 E0= -.86754296E+03  d E =-.261259E-40
Se4F24          1 F= -.17319391E+03 E0= -.17319391E+03  d E =-.467088E-20
Na4Pb2F12       1 F= -.20539269E+03 E0= -.20539269E+03  d E =-.107755E-35
Na4Se4F20       1 F= -.18769509E+03 E0= -.18769509E+03  d E =-.147655E-42
F24Se4Pb4       1 F= -.41579922E+03 E0= -.41579922E+03  d E =-.403653E-25
Si1Pb1F6        1 F= -.10691319E+03 E0= -.10691319E+03  d E =-.440359E-13
Pb12F28         1 F= -.84962052E+03 E0= -.84962052E+03  d E =-.176763E-22
Pb8F20          1 F= -.57254451E+03 E0= -.57254451E+03  d E =-.468248E-30
C4              1 F= -.39458875E+02 E0= -.39458381E+02  d E =-.988066E-03
Pt1             1 F= -.51352331E+02 E0= -.51348745E+02  d E =-.717106E-02
```

A phase's energy is its E0 over its atoms, and its formation energy is that less the pure elements' in the same proportions. For the crystal that is −12.1527 − (0.0800 × (−3.2780) + 0.0200 × (−12.6089) + 0.0200 × (−8.7026) + 0.0400 × (−51.3487) + 0.0800 × (−55.9000) + 0.0200 × (−9.8646) + 0.0200 × (−14.1588) + 0.7200 × (−2.8566)) = −2.401 eV per atom.

| Phase | Space group | Energy (eV/atom) | Formation energy (eV/atom) | In the learned potential | Source | Wall time |
|---|---|---|---|---|---|---|
| Na₂MnF₅ | P2_1/c | −7.2592 | −3.078 | −2.906 | DFT | 24 min on 60 CPU cores, with the cell's relaxation |
| NaMnF₄ | P2_1/c | −7.6415 | −3.089 | −2.860 | DFT | 5 min on 16 CPU cores, with the cell held |
| MnF₃ | C2/c | −8.3194 | −3.025 | −2.676 | DFT | 7 min on 16 CPU cores, with the cell held |
| F | C2/c | −2.8566 | 0.000 | 0.000 | DFT | 4 min on 16 CPU cores, with the cell's relaxation |
| MnPbF₆ | R-3m | −13.4094 | −2.703 | −2.406 | DFT | 3 min on 16 CPU cores, with the cell's relaxation |
| MnSiF₆ | R-3 | −8.2181 | −3.412 | −3.289 | DFT | 8 min on 16 CPU cores, with the cell's relaxation |
| Mn₂PbF₈ | C2 | −12.3557 | −2.904 | −2.599 | DFT | 25 min on 16 CPU cores, with the cell's relaxation |
| Mn | I-43m | −12.6089 | 0.000 | 0.000 | DFT | 138 min on 60 CPU cores, with the cell's relaxation |
| CF₄ | C2/c | −6.1670 | −1.909 | −1.965 | DFT | 3 min on 16 CPU cores, with the cell held |
| PbF₂ | Pnma | −23.1068 | −2.569 | −2.305 | DFT | 3 min on 16 CPU cores, with the cell held |
| SeF₄ | P2_12_12_1 | −6.8884 | −1.771 | −1.703 | DFT | 4 min on 60 CPU cores, with the cell held |
| Na₂PtF₆ | P321 | −10.6108 | −2.273 | −2.203 | DFT | 3 min on 60 CPU cores, with the cell held |
| PtPbF₆ | R-3m | −17.5170 | −1.968 | −1.787 | DFT | 1 min on 16 CPU cores, with the cell held |
| Na | I-43d | −3.2780 | 0.000 | 0.000 | DFT | 17 min on 16 CPU cores, with the cell's relaxation |
| Se | P3_221 | −14.1588 | 0.000 | 0.000 | DFT | 3 min on 16 CPU cores, with the cell's relaxation |
| Pb | Fm-3m | −55.9000 | 0.000 | 0.000 | DFT | 1 min on 16 CPU cores, with the cell's relaxation |
| Si | Fd-3m | −8.7026 | 0.000 | 0.000 | DFT | 53 s on 16 CPU cores, with the cell's relaxation |
| PbF₃ | C2/m | −18.4270 | −2.310 | −2.077 | DFT | 8 min on 60 CPU cores, with the cell's relaxation |
| Pb₃F₈ | Pc | −19.7169 | −2.394 | −2.156 | DFT, in PET-MAD's cell | 9 min on 60 CPU cores, with the cell held |
| SeF₆ | Pnma | −6.1855 | −1.714 | −1.689 | DFT | 24 min on 60 CPU cores, with the cell's relaxation |
| Na₂PbF₆ | P4_2/mnm | −11.4107 | −2.567 | −2.465 | DFT | 7 min on 60 CPU cores, with the cell's relaxation |
| NaSeF₅ | Pnma | −6.7034 | −2.172 | −2.092 | DFT | 11 min on 60 CPU cores, with the cell's relaxation |
| PbSeF₆ | P2_1/c | −12.9937 | −2.094 | −1.933 | DFT | 9 min on 60 CPU cores, with the cell held |
| SiPbF₆ | R-3m | −13.3641 | −3.146 | −3.067 | DFT | 2 min on 16 CPU cores, with the cell's relaxation |
| Pb₃F₇ | P-1 | −21.2405 | −2.471 | −2.226 | DFT, in PET-MAD's cell | 13 min on 60 CPU cores, with the cell held |
| Pb₂F₅ | Cmcm | −20.4480 | −2.436 | −2.191 | DFT | 10 min on 60 CPU cores, with the cell's relaxation |
| C | P6_3/mmc | −9.8646 | 0.000 | 0.000 | DFT | 2 min on 16 CPU cores, with the cell's relaxation |
| Pt | Fm-3m | −51.3487 | 0.000 | 0.000 | DFT | 26 s on 16 CPU cores, with the cell held |
| Na₄MnSiPt₂Pb₄CSeF₃₆ | P1 | −12.1527 | −2.401 |  | DFT |  |

A choice has to be made, and the one made here is to raise every other phase by those 37 meV per atom. The crystal then just touches that mixture, and the potentials can move only as far as the mixture's own can. This describes a metastable crystal that is kept from splitting, and a potential can exceed its pure element's by that much.

Writing Δμ for a potential less the pure element's, the crystal requires 0.0800 Δμ(Na) + 0.0200 Δμ(Mn) + 0.0200 Δμ(Si) + 0.0400 Δμ(Pt) + 0.0800 Δμ(Pb) + 0.0200 Δμ(C) + 0.0200 Δμ(Se) + 0.7200 Δμ(F) = −2.401 eV. The region's corners are these, in eV.

| Δμ(Na) | Δμ(Mn) | Δμ(Si) | Δμ(Pt) | Δμ(Pb) | Δμ(C) | Δμ(Se) | Δμ(F) | Phases that it touches |
|---|---|---|---|---|---|---|---|---|

So the neighbouring phases leave the potentials no room, and there is only one condition, fixed by those rival phases.

### Choosing each defect's site

The small cell has 50 distinct sites, and the widest corners of the atoms' Voronoi cells give 8 distinct voids. Its vectors are (7.589, 0.035, −0.006), (3.436, 9.297, 0.020) and (2.908, 0.123, 9.873) Å.

| Site | Fractional coordinates | In the small cell | Nearest atom (Å) |
|---|---|---|---|
| Na1 | 0.488 0.227 0.261 | 1 |  |
| Na2 | 0.663 0.132 0.675 | 1 |  |
| Na3 | 0.397 0.856 0.353 | 1 |  |
| Na4 | 0.025 0.494 0.511 | 1 |  |
| Mn1 | 0.856 0.886 0.400 | 1 |  |
| Si1 | 0.549 0.488 0.475 | 1 |  |
| Pt1 | 0.492 0.036 0.000 | 1 |  |
| Pt2 | 0.186 0.106 0.614 | 1 |  |
| Pb1 | 0.570 0.783 0.716 | 1 |  |
| Pb2 | 0.970 0.208 0.301 | 1 |  |
| Pb3 | 0.197 0.531 0.775 | 1 |  |
| Pb4 | 0.009 0.928 0.990 | 1 |  |
| C1 | 0.686 0.460 0.956 | 1 |  |
| Se1 | 0.060 0.557 0.163 | 1 |  |
| F1 | 0.702 0.933 0.849 | 1 |  |
| F2 | 0.591 0.368 0.356 | 1 |  |
| F3 | 0.301 0.143 0.156 | 1 |  |
| F4 | 0.510 0.602 0.603 | 1 |  |
| F5 | 0.606 0.444 0.861 | 1 |  |
| F6 | 0.635 0.840 0.459 | 1 |  |
| F7 | 0.876 0.393 0.917 | 1 |  |
| F8 | 0.078 0.933 0.342 | 1 |  |
| F9 | 0.940 0.164 0.567 | 1 |  |
| F10 | 0.228 0.656 0.127 | 1 |  |
| F11 | 0.432 0.046 0.663 | 1 |  |
| F12 | 0.240 0.438 0.043 | 1 |  |
| F13 | 0.187 0.424 0.286 | 1 |  |
| F14 | 0.263 0.728 0.827 | 1 |  |
| F15 | 0.912 0.618 0.709 | 1 |  |
| F16 | 0.966 0.122 0.110 | 1 |  |
| F17 | 0.303 0.526 0.515 | 1 |  |
| F18 | 0.661 0.116 0.051 | 1 |  |
| F19 | 0.337 0.942 0.944 | 1 |  |
| F20 | 0.792 0.452 0.448 | 1 |  |
| F21 | 0.996 0.701 0.406 | 1 |  |
| F22 | 0.555 0.355 0.595 | 1 |  |
| F23 | 0.438 0.198 0.875 | 1 |  |
| F24 | 0.857 0.865 0.228 | 1 |  |
| F25 | 0.044 0.098 0.803 | 1 |  |
| F26 | 0.549 0.876 0.127 | 1 |  |
| F27 | 0.535 0.621 0.362 | 1 |  |
| F28 | 0.142 0.308 0.638 | 1 |  |
| F29 | 0.717 0.078 0.389 | 1 |  |
| F30 | 0.612 0.403 0.072 | 1 |  |
| F31 | 0.838 0.908 0.575 | 1 |  |
| F32 | 0.646 0.599 0.973 | 1 |  |
| F33 | 0.310 0.114 0.421 | 1 |  |
| F34 | 0.923 0.430 0.159 | 1 |  |
| F35 | 0.241 0.902 0.590 | 1 |  |
| F36 | 0.972 0.647 0.012 | 1 |  |
| void 1 | 0.008 0.806 0.732 | 1 | 2.27 |
| void 2 | 0.820 0.384 0.659 | 1 | 2.24 |
| void 3 | 0.129 0.269 0.002 | 1 | 2.24 |
| void 4 | 0.106 0.737 0.599 | 1 | 2.2 |
| void 5 | 0.751 0.691 0.207 | 1 | 2.19 |
| void 6 | 0.133 0.209 0.932 | 1 | 2.19 |
| void 7 | 0.729 0.209 0.848 | 1 | 2.19 |
| void 8 | 0.014 0.893 0.774 | 1 | 2.18 |

Every vacancy, interstitial and antisite was first relaxed, shaken and neutral, in the potential PET-MAD, with the far atoms held, and the lowest site of each kind went on to DFT. Cations and anions were put on one another's sites only where their electronegativities are close. Such a potential knows no charge states, so a charged defect may prefer another site. The table gives the energy that it returned for each, in eV, with a star where the relaxation hadn't ended. The perfect supercell's was −521.760.

| Defect | Sites | Chosen |
|---|---|---|
| Na vacancy | Na1 −515.501; Na2 −515.197; Na3 −515.028; Na4 −515.348 | Na1 |
| Na interstitial | void 1 −527.112; void 2 −526.560; void 3 −527.060; void 4 −527.214; void 5 −526.916*; void 6 −527.060; void 7 −526.547; void 8 −527.100 | void 4 |
| Na-on-Mn antisite | Mn1 −509.649 | Mn1 |
| Na-on-Si antisite | Si1 −507.088 | Si1 |
| Na-on-Pt antisite | Pt1 −516.327*; Pt2 −516.378* | Pt2 |
| Na-on-Pb antisite | Pb1 −519.021; Pb2 −519.110; Pb3 −519.010; Pb4 −518.959 | Pb2 |
| Na-on-C antisite | C1 −509.919* | C1 |
| Na-on-Se antisite | Se1 −518.629* | Se1 |
| Mn vacancy | Mn1 −502.068* | Mn1 |
| Mn interstitial | void 1 −532.015*; void 2 −529.764; void 3 −530.743; void 4 −532.928*; void 5 −532.169*; void 6 −530.214; void 7 −530.115*; void 8 −531.762 | void 4 |
| Mn-on-Na antisite | Na1 −525.985; Na2 −526.715; Na3 −527.204; Na4 −527.703 | Na4 |
| Mn-on-Si antisite | Si1 −519.415 | Si1 |
| Mn-on-Pt antisite | Pt1 −528.219; Pt2 −528.196 | Pt1 |
| Mn-on-Pb antisite | Pb1 −524.675; Pb2 −525.809*; Pb3 −524.641; Pb4 −525.857* | Pb4 |
| Mn-on-C antisite | C1 −522.359* | C1 |
| Mn-on-Se antisite | Se1 −529.368 | Se1 |
| Si vacancy | Si1 −500.811* | Si1 |
| Si interstitial | void 1 −528.684*; void 2 −526.521*; void 3 −528.797*; void 4 −528.991; void 5 −528.595*; void 6 −528.213; void 7 −526.751*; void 8 −529.398* | void 8 |
| Si-on-Na antisite | Na1 −523.322; Na2 −524.792*; Na3 −526.621*; Na4 −527.854 | Na4 |
| Si-on-Mn antisite | Mn1 −524.107 | Mn1 |
| Si-on-Pt antisite | Pt1 −530.439; Pt2 −530.468 | Pt2 |
| Si-on-Pb antisite | Pb1 −524.750*; Pb2 −526.530; Pb3 −523.083*; Pb4 −525.317* | Pb2 |
| Si-on-C antisite | C1 −524.784 | C1 |
| Si-on-Se antisite | Se1 −531.562 | Se1 |
| Pt vacancy | Pt1 −509.363*; Pt2 −509.576* | Pt2 |
| Pt interstitial | void 1 −527.010; void 2 −523.686; void 3 −524.670*; void 4 −526.995; void 5 −524.940; void 6 −524.693*; void 7 −524.679; void 8 −526.983 | void 1 |
| Pt-on-Na antisite | Na1 −520.841; Na2 −520.640; Na3 −520.971; Na4 −521.041 | Na4 |
| Pt-on-Mn antisite | Mn1 −515.285 | Mn1 |
| Pt-on-Si antisite | Si1 −512.714 | Si1 |
| Pt-on-Pb antisite | Pb1 −518.770*; Pb2 −519.075; Pb3 −519.557; Pb4 −518.974 | Pb3 |
| Pt-on-C antisite | C1 −514.685* | C1 |
| Pt-on-Se antisite | Se1 −522.908 | Se1 |
| Pb vacancy | Pb1 −511.942; Pb2 −512.143*; Pb3 −511.990; Pb4 −511.614 | Pb2 |
| Pb interstitial | void 1 −527.930*; void 2 −526.868; void 3 −527.634; void 4 −527.970*; void 5 −527.086*; void 6 −527.633; void 7 −526.862*; void 8 −527.934* | void 4 |
| Pb-on-Na antisite | Na1 −523.087; Na2 −523.044; Na3 −523.460; Na4 −522.938 | Na3 |
| Pb-on-Mn antisite | Mn1 −514.780 | Mn1 |
| Pb-on-Si antisite | Si1 −512.292 | Si1 |
| Pb-on-Pt antisite | Pt1 −521.730; Pt2 −521.558 | Pt1 |
| Pb-on-C antisite | C1 −515.686* | C1 |
| Pb-on-Se antisite | Se1 −522.942 | Se1 |
| C vacancy | C1 −505.850* | C1 |
| C interstitial | void 1 −527.365; void 2 −525.011*; void 3 −527.673*; void 4 −527.012; void 5 −526.319; void 6 −526.750; void 7 −525.527*; void 8 −527.346 | void 3 |
| C-on-Na antisite | Na1 −521.267; Na2 −520.899*; Na3 −521.710*; Na4 −522.304 | Na4 |
| C-on-Mn antisite | Mn1 −518.307* | Mn1 |
| C-on-Si antisite | Si1 −515.441* | Si1 |
| C-on-Pt antisite | Pt1 −525.073*; Pt2 −524.920* | Pt1 |
| C-on-Pb antisite | Pb1 −519.930*; Pb2 −520.390; Pb3 −521.515; Pb4 −520.054 | Pb3 |
| C-on-Se antisite | Se1 −527.640* | Se1 |
| Se vacancy | Se1 −511.159* | Se1 |
| Se interstitial | void 1 −524.081; void 2 −522.177*; void 3 −523.094*; void 4 −524.060*; void 5 −522.991*; void 6 −524.556; void 7 −522.443; void 8 −524.047* | void 6 |
| Se-on-Na antisite | Na1 −516.712; Na2 −517.766; Na3 −518.062; Na4 −518.381 | Na4 |
| Se-on-Mn antisite | Mn1 −512.760 | Mn1 |
| Se-on-Si antisite | Si1 −510.271 | Si1 |
| Se-on-Pt antisite | Pt1 −519.582; Pt2 −519.404 | Pt1 |
| Se-on-Pb antisite | Pb1 −516.884; Pb2 −517.333; Pb3 −517.204; Pb4 −516.649* | Pb2 |
| Se-on-C antisite | C1 −514.775 | C1 |
| F vacancy | F1 −515.619; F2 −516.507; F3 −515.715*; F4 −516.647; F5 −514.911*; F6 −516.628; F7 −514.910; F8 −516.427*; F9 −515.871*; F10 −516.923; F11 −515.583; F12 −516.042*; F13 −516.628; F14 −517.375; F15 −516.915; F16 −517.262; F17 −516.395; F18 −515.965; F19 −517.225*; F20 −516.633; F21 −516.440; F22 −516.524; F23 −515.839; F24 −516.666; F25 −515.789; F26 −515.964; F27 −516.292; F28 −515.632; F29 −516.643; F30 −516.707*; F31 −516.660*; F32 −514.780; F33 −515.568; F34 −517.180; F35 −515.965; F36 −516.861 | F14 |
| F interstitial | void 1 −524.893; void 2 −524.595; void 3 −524.118*; void 4 −524.900; void 5 −524.621; void 6 −524.014*; void 7 −524.442; void 8 −524.921 | void 8 |

Together these 198 relaxations took 12 min of wall time on 60 CPU cores.

### How a charged supercell is read

A charged supercell has a neutralising background, and its charge meets its own images. The correction is that of Kumagai and Oba: the energy of a point charge's lattice in the permittivity above is taken away, and so is q times the constant by which the potential at the far atoms differs from that point charge's. The scatter about that constant, to which strain, shifted layers and any carrier held far from the defect also add, goes into the error bar. One thing is added to their method. A host atom whose potential misses the far atoms' median by over 1.5 V, and five times their median miss, has usually changed its charge or its bonds. So it and its nearest neighbours aren't counted among the far atoms.

Each defect's orbitals are measured from the perfect supercell's highest filled level, −0.242 eV, after aligning the two cells' mean potentials. Those well inside its gap, which ends at 2.20 eV on this scale, are listed, with the last filled and first empty ones. That highest level isn't E_v, since the supercell's one k-point misses the true band edges. In the same functional those lie at 0.01 and 2.20 eV on this scale. Atoms are numbered as in each supercell.

An orbital spans 1/Σw² atoms, where w are its shares in the atoms' spheres. The perfect supercell's highest filled and lowest empty orbitals span 13.7 and 4.3. A carrier counts as gone to a band if its orbital spans over 40% as many atoms as that band's, and lies no more than 0.35 eV into the gap from it. If the orbital closely resembles the band's own, twice that depth is allowed. An orbital that spans at most 12 atoms, and is centred within 3.2 Å of the defect, always counts as the defect's own. So does one that is mostly on a single ion, or whose band's edge is itself a level of single ions.

### The defects, one by one

Each energy's error bar adds these in quadrature, in this order: its change with the second sampling of k, the charge times the scatter of the far atoms' potentials, and the energy that the optimiser still expected to gain, or that of the last three steps where a large force was left. The sum goes up to the next 0.01 eV, unless it's within 0.003 eV of the one below, and is never under 0.01 eV. In VASP's lines F is the free energy and E0 the energy without smearing, which is the one used, and the count of steps starts again whenever the program did. Each defect's first charges were guessed from its ions' nominal charges or valence electrons, and go up to three steps towards neutral or just past it. The cheaper defects at least got a further charge where the last was stable and wouldn't repel another carrier, or lost a carrier to a band, and some a second start where two charges had relaxed to different structures. Where a cation can lose or gain a lone pair, a charge two away from the nominal one was also started that way, though its carriers may have ended elsewhere, as its orbitals show. A transition level's error bar is found in the same way, from the difference of its two states' changes with k and from their other parts, over the change of charge.

The nominal charges, +1 for Na, +4 for Mn, +4 for Si, +4 for Pt, +2 for Pb, +4 for C, +4 for Se and −1 for F, balance the formula and choose the charges and dopants that are tried. They needn't be the ions' real ones.

#### The Se vacancy, on site Se1

##### Charge −1

VASP printed this energy after each step of the relaxation, in eV, and then these last iterations.

```
   1 F= -.11868743E+04 E0= -.11868743E+04  d E =-.229589E-07  mag=     7.0000
   1 F= -.11904769E+04 E0= -.11904768E+04  d E =-.119048E+04  mag=     7.0000
   2 F= -.11913542E+04 E0= -.11913540E+04  d E =-.119135E+04  mag=     7.0000
   3 F= -.11917031E+04 E0= -.11917012E+04  d E =-.119170E+04  mag=     7.0000
   4 F= -.11917403E+04 E0= -.11917380E+04  d E =-.119174E+04  mag=     7.0000
   5 F= -.11918665E+04 E0= -.11918631E+04  d E =-.119187E+04  mag=     7.0000
   6 F= -.11921342E+04 E0= -.11921342E+04  d E =-.119213E+04  mag=     7.0000
   7 F= -.11919406E+04 E0= -.11919406E+04  d E =-.119194E+04  mag=     7.0000
   8 F= -.11924171E+04 E0= -.11924171E+04  d E =-.119242E+04  mag=     7.0000
   9 F= -.11927732E+04 E0= -.11927732E+04  d E =-.119277E+04  mag=     7.0000
  10 F= -.11929559E+04 E0= -.11929559E+04  d E =-.119296E+04  mag=     7.0000
  11 F= -.11930949E+04 E0= -.11930946E+04  d E =-.119309E+04  mag=     7.0000
  12 F= -.11931129E+04 E0= -.11931101E+04  d E =-.119311E+04  mag=     7.0000
  13 F= -.11930945E+04 E0= -.11930925E+04  d E =-.119309E+04  mag=     7.0000
  14 F= -.11927316E+04 E0= -.11927293E+04  d E =-.119273E+04  mag=     7.0000
  15 F= -.11931716E+04 E0= -.11931690E+04  d E =-.119317E+04  mag=     7.0000
  16 F= -.11934423E+04 E0= -.11934422E+04  d E =-.119344E+04  mag=     7.0001
  17 F= -.11932368E+04 E0= -.11932368E+04  d E =-.119324E+04  mag=     7.0000
  18 F= -.11936245E+04 E0= -.11936245E+04  d E =-.119362E+04  mag=     7.0000
  19 F= -.11937619E+04 E0= -.11937619E+04  d E =-.119376E+04  mag=     7.0000
  20 F= -.11938668E+04 E0= -.11938668E+04  d E =-.119387E+04  mag=     7.0000
  21 F= -.11939153E+04 E0= -.11939153E+04  d E =-.119392E+04  mag=     7.0000
  22 F= -.11939759E+04 E0= -.11939759E+04  d E =-.119398E+04  mag=     7.0000
  23 F= -.11939930E+04 E0= -.11939930E+04  d E =-.119399E+04  mag=     7.0000
  24 F= -.11940491E+04 E0= -.11940491E+04  d E =-.119405E+04  mag=     7.0000
  25 F= -.11940611E+04 E0= -.11940611E+04  d E =-.119406E+04  mag=     7.0000
  26 F= -.11940778E+04 E0= -.11940778E+04  d E =-.119408E+04  mag=     7.0000
  27 F= -.11940840E+04 E0= -.11940840E+04  d E =-.119408E+04  mag=     7.0000
  28 F= -.11940942E+04 E0= -.11940942E+04  d E =-.119409E+04  mag=     7.0000
  29 F= -.11940857E+04 E0= -.11940857E+04  d E =-.119409E+04  mag=     7.0000
  30 F= -.11941039E+04 E0= -.11941039E+04  d E =-.119410E+04  mag=     7.0000
  31 F= -.11941035E+04 E0= -.11941035E+04  d E =-.119410E+04  mag=     7.0000
  32 F= -.11941123E+04 E0= -.11941123E+04  d E =-.119411E+04  mag=     7.0000
  33 F= -.11941098E+04 E0= -.11941098E+04  d E =-.119411E+04  mag=     7.0000
  34 F= -.11941190E+04 E0= -.11941190E+04  d E =-.119412E+04  mag=     7.0000
  35 F= -.11941111E+04 E0= -.11941111E+04  d E =-.119411E+04  mag=     7.0000
  36 F= -.11941256E+04 E0= -.11941256E+04  d E =-.119413E+04  mag=     7.0000
  37 F= -.11941221E+04 E0= -.11941221E+04  d E =-.119412E+04  mag=     7.0000
  38 F= -.11941315E+04 E0= -.11941315E+04  d E =-.119413E+04  mag=     7.0000
  39 F= -.11939942E+04 E0= -.11939942E+04  d E =-.119399E+04  mag=     7.0000
  40 F= -.11941341E+04 E0= -.11941341E+04  d E =-.119413E+04  mag=     7.0000
  41 F= -.11941360E+04 E0= -.11941360E+04  d E =-.119414E+04  mag=     7.0000
  42 F= -.11941437E+04 E0= -.11941437E+04  d E =-.119414E+04  mag=     7.0000
  43 F= -.11941269E+04 E0= -.11941269E+04  d E =-.119413E+04  mag=     7.0000
  44 F= -.11941494E+04 E0= -.11941494E+04  d E =-.119415E+04  mag=     7.0000
  45 F= -.11941535E+04 E0= -.11941535E+04  d E =-.119415E+04  mag=     7.0000
  46 F= -.11941575E+04 E0= -.11941575E+04  d E =-.119416E+04  mag=     7.0000
  47 F= -.11941530E+04 E0= -.11941530E+04  d E =-.119415E+04  mag=     7.0000
  48 F= -.11941612E+04 E0= -.11941612E+04  d E =-.119416E+04  mag=     7.0000
  49 F= -.11939613E+04 E0= -.11939613E+04  d E =-.119396E+04  mag=     7.0000
  50 F= -.11941661E+04 E0= -.11941661E+04  d E =-.119417E+04  mag=     7.0000
  51 F= -.11941557E+04 E0= -.11941557E+04  d E =-.119416E+04  mag=     7.0000
  52 F= -.11941701E+04 E0= -.11941701E+04  d E =-.119417E+04  mag=     7.0000
  53 F= -.11941745E+04 E0= -.11941745E+04  d E =-.119417E+04  mag=     7.0000
  54 F= -.11941786E+04 E0= -.11941786E+04  d E =-.119418E+04  mag=     7.0000
  55 F= -.11941766E+04 E0= -.11941766E+04  d E =-.119418E+04  mag=     7.0000
  56 F= -.11941815E+04 E0= -.11941815E+04  d E =-.119418E+04  mag=     7.0000
  57 F= -.11941595E+04 E0= -.11941595E+04  d E =-.119416E+04  mag=     7.0000
  58 F= -.11941811E+04 E0= -.11941811E+04  d E =-.119418E+04  mag=     7.0000
   1 F= -.11941823E+04 E0= -.11941823E+04  d E =-.969804E-30  mag=     7.0000

       N       E                     dE             d eps       ncg     rms          rms(c)
DAV:   1    -0.119418233091E+04   -0.11942E+04   -0.13644E-04   792   0.279E-02    0.132E-02
DAV:   2    -0.119418233084E+04    0.64290E-07   -0.25213E-05   792   0.165E-02    0.130E-02
DAV:   3    -0.119418233168E+04   -0.83669E-06   -0.91821E-06   792   0.885E-03
   1 F= -.11941823E+04 E0= -.11941823E+04  d E =-.969804E-30  mag=     7.0000

  free  energy   TOTEN  =     -1194.18233168 eV
  energy  without entropy=    -1194.18233168  energy(sigma->0) =    -1194.18233168
```

It has 3 holes more than the nominal charges would give. It started from the perfect crystal's positions, with the bonds round one or two ions bent to hold the extra charge, slightly shaken. In 60 steps F fell by 7.31 eV, E0 ended at −1194.1823 eV, and the largest force ended at 0.063 eV/Å. The cell's moment is 7.00 μB, against 6.00 without the defect. The relaxation and the second sampling of k took 150 min of wall time on 16 CPU cores.

Its atoms are C 1 to 2, F 3 to 74, Na 75 to 82, Si 83 to 84, Mn 85 to 86, Se 87, Pt 88 to 91 and Pb 92 to 99. These are the relaxed atoms nearest to the defect, and any others that moved far, with the moments that VASP found in their spheres.

| Atom | From the defect (Å) | Offset x, y, z (Å) | Moved (Å) | Moment (μB) |
|---|---|---|---|---|
| F72 | 1.79 | −1.49 −0.98 −0.16 | 0.25 | 0.47 |
| F14 | 1.85 | −0.13 −0.96 −1.57 | 0.83 | 0.41 |
| F15 | 2.53 | 0.79 −1.88 1.51 | 0.72 | 0.01 |
| F59 | 2.82 | 0.83 1.33 2.34 | 0.11 | 0.02 |
| F74 | 2.83 | −0.75 1.94 −1.91 | 1.21 | 0.00 |
| F12 | 3.02 | 2.10 2.13 −0.44 | 1.36 | 0.00 |
| F62 | 3.02 | −0.22 2.96 0.59 | 0.14 | 0.01 |
| Pb97 | 3.32 | −1.21 −2.87 1.17 | 0.51 | 0.01 |
| Na78 | 3.43 | 0.60 −0.69 3.30 | 0.17 | 0.00 |
| F58 | 3.57 | −1.61 −0.97 3.03 | 0.23 | 0.00 |
| Pb98 | 3.57 | −0.35 0.19 −3.55 | 0.61 | 0.01 |
| F32 | 3.66 | 3.12 −1.68 −0.90 | 0.35 | 0.00 |
| Pb99 | 3.67 | 0.79 3.25 −1.50 | 0.49 | 0.00 |
| F34 | 3.81 | −3.32 0.32 −1.83 | 0.25 | 0.00 |
| F64 | 3.91 | −2.95 2.53 −0.42 | 0.40 | 0.00 |
| F52 | 3.94 | 1.45 1.94 −3.11 | 0.56 | 0.00 |
| F5 | 4.34 | 0.67 −4.29 0.08 | 0.55 | 0.00 |
| F61 | 4.58 | 1.08 −3.55 −2.69 | 0.38 | 0.00 |
| F54 | 4.58 | −2.10 −4.01 −0.70 | 0.31 | 0.00 |
| F20 | 4.90 | −1.16 4.62 −1.15 | 0.60 | 0.00 |
| Pt88 | 5.31 | −3.00 4.09 −1.58 | 0.33 | 0.00 |
| F57 | 5.38 | 2.88 3.91 −2.32 | 0.42 | 0.00 |
| F45 | 5.58 | 4.72 −1.79 −2.39 | 0.32 | 0.00 |
| F27 | 5.74 | 0.52 4.62 −3.38 | 0.42 | 0.00 |

VASP's levels round the last filled one were these, in eV.

```
 spin component 1
 k-point     1 :       0.2300    0.2700   -0.3750
  band No.  band energies     occupation
    379      -0.6333      1.00000
    380      -0.5117      1.00000
    381      -0.4868      1.00000
    382      -0.4005      1.00000
    383      -0.3740      1.00000
    384      -0.2016      1.00000
    385       1.1870      0.00000
    386       1.6013      0.00000
    387       1.7736      0.00000
    388       1.9930      0.00000
    389       2.1332      0.00000
    390       2.3096      0.00000
 spin component 2
 k-point     1 :       0.2300    0.2700   -0.3750
  band No.  band energies     occupation
    372      -0.6334      1.00000
    373      -0.5138      1.00000
    374      -0.4983      1.00000
    375      -0.3992      1.00000
    376      -0.3740      1.00000
    377      -0.1923      1.00000
    378       1.0324      0.00000
    379       1.2639      0.00000
    380       2.2881      0.00000
    381       2.4624      0.00000
    382       2.5224      0.00000
    383       2.5820      0.00000
```

The mean potential at the atoms differs from the perfect cell's so that +0.199 eV is added to each, and the perfect cell's highest filled level, −0.242 eV, is taken away. The shares are from VASP's projections on the atoms.

| Spin | Band | Level (eV) | Filling | Atoms spanned | Largest shares |
|---|---|---|---|---|---|
| up | 384 | 0.24 | 1.00 | 6.1 | Pb97 27%, F15 23%, F54 17% |
| up | 385 | 1.63 | 0.00 | 7.7 | Pb99 29%, Mn86 15%, F74 8% |
| up | 386 | 2.04 | 0.00 | 3 | Mn86 56%, F44 10%, F10 8% |
| down | 377 | 0.25 | 1.00 | 6.7 | Pb97 26%, F15 22%, F54 16% |
| down | 378 | 1.47 | 0.00 | 2.6 | F72 47%, F14 40%, Pb98 3% |
| down | 379 | 1.70 | 0.00 | 6.5 | Pb99 34%, F74 9%, F12 9% |

VASP's potentials at the atoms were these, in eV.

```
       1 -61.9169       2 -62.1089       3 -82.7812       4 -82.9575       5 -82.7878
       6 -83.0320       7 -84.8936       8 -82.5113       9 -84.7611      10 -82.9311
      11 -83.1737      12 -81.6939      13 -83.0935      14 -81.7109      15 -80.3531
      16 -81.4357      17 -81.4488      18 -82.8644      19 -82.8321      20 -83.3404
      21 -83.1557      22 -82.9847      23 -82.2647      24 -82.6226      25 -82.4736
      26 -82.6172      27 -83.1451      28 -82.3732      29 -82.3809      30 -82.2307
      31 -82.8098      32 -85.0821      33 -82.3911      34 -84.7764      35 -82.8246
      36 -82.7045      37 -82.3982      38 -83.2398      39 -83.2001      40 -82.2922
      41 -83.2490      42 -82.6885      43 -85.0408      44 -82.8435      45 -84.9836
      46 -82.2561      47 -82.5443      48 -83.0388      49 -83.0099      50 -84.0995
      51 -82.8953      52 -82.5320      53 -81.7279      54 -80.9438      55 -82.2772
      56 -83.2322      57 -83.3831      58 -82.3334      59 -82.4074      60 -81.9693
      61 -81.8458      62 -82.9219      63 -82.8735      64 -81.7338      65 -81.7811
      66 -82.3216      67 -82.2400      68 -84.8980      69 -82.8674      70 -84.9957
      71 -83.0655      72 -81.7383      73 -82.2415      74 -82.6375      75 -50.9821
      76 -51.0287      77 -51.0043      78 -50.3963      79 -51.2867      80 -50.5453
      81 -50.6723      82 -50.5725      83 -91.9672      84 -91.4085      85 -81.5163
      86 -81.9317      87 -65.5103      88 -80.1402      89 -80.2828      90 -80.5275
      91 -80.3423      92-101.5078      93-101.8190      94-101.8579      95-101.2972
      96-101.8932      97-100.7743      98-101.6919      99-102.5081
```

The point-charge model gives +0.195 eV for the images. Beyond 5.07 Å the 62 far atoms' potentials differ from the model's by +0.236 V, with a scatter of 0.288 V. So E_corr = 0.195 − (−1)(0.236) = +0.431 eV.

E_defect − E_perfect = −1194.1823 − (−1215.3589) = 21.177 eV.

With the second sampling of k the same atoms gave this.

```
   1 F= -.11941029E+04 E0= -.11941029E+04  d E =-.125693E-12  mag=     7.0000
```

There the difference is −1194.1029 − (−1215.2737) = 21.171 eV. The error bar is √(0.006² + 0.288² + 0.002²), which is rounded to 0.29 eV.

Against the pure elements, with E_F = 0, E_f = 21.177 + (0.431) + (−14.159) + (−1)(−0.234) = 7.68 ± 0.29 eV. It becomes 7.68 + (−2.69) = 4.99 eV when fixed by the rival phases.

##### Charge −2

VASP printed this energy after each step of the relaxation, in eV, and then these last iterations.

```
   1 F= -.11865709E+04 E0= -.11865681E+04  d E =-.567141E-02  mag=     7.7050
   1 F= -.11905806E+04 E0= -.11905759E+04  d E =-.119058E+04  mag=     7.4550
   2 F= -.11916278E+04 E0= -.11916269E+04  d E =-.119163E+04  mag=     6.0579
   3 F= -.11924541E+04 E0= -.11924540E+04  d E =-.119245E+04  mag=     6.0013
   4 F= -.11922643E+04 E0= -.11922643E+04  d E =-.119226E+04  mag=     6.0000
   5 F= -.11927207E+04 E0= -.11927207E+04  d E =-.119272E+04  mag=     6.0000
   6 F= -.11929999E+04 E0= -.11929999E+04  d E =-.119300E+04  mag=     6.0000
   7 F= -.11930590E+04 E0= -.11930590E+04  d E =-.119306E+04  mag=     6.0000
   8 F= -.11931325E+04 E0= -.11931325E+04  d E =-.119313E+04  mag=     6.0000
   9 F= -.11931684E+04 E0= -.11931684E+04  d E =-.119317E+04  mag=     6.0000
  10 F= -.11932116E+04 E0= -.11932116E+04  d E =-.119321E+04  mag=     6.0000
  11 F= -.11932316E+04 E0= -.11932316E+04  d E =-.119323E+04  mag=     6.0000
  12 F= -.11932581E+04 E0= -.11932581E+04  d E =-.119326E+04  mag=     6.0000
  13 F= -.11932800E+04 E0= -.11932800E+04  d E =-.119328E+04  mag=     6.0000
  14 F= -.11932884E+04 E0= -.11932884E+04  d E =-.119329E+04  mag=     6.0000
  15 F= -.11933000E+04 E0= -.11933000E+04  d E =-.119330E+04  mag=     6.0000
  16 F= -.11933094E+04 E0= -.11933094E+04  d E =-.119331E+04  mag=     6.0000
  17 F= -.11933017E+04 E0= -.11933017E+04  d E =-.119330E+04  mag=     6.0000
  18 F= -.11933252E+04 E0= -.11933252E+04  d E =-.119333E+04  mag=     6.0000
  19 F= -.11933303E+04 E0= -.11933303E+04  d E =-.119333E+04  mag=     6.0000
  20 F= -.11933400E+04 E0= -.11933400E+04  d E =-.119334E+04  mag=     6.0000
  21 F= -.11933425E+04 E0= -.11933425E+04  d E =-.119334E+04  mag=     6.0000
  22 F= -.11933526E+04 E0= -.11933526E+04  d E =-.119335E+04  mag=     6.0000
  23 F= -.11933459E+04 E0= -.11933459E+04  d E =-.119335E+04  mag=     6.0000
  24 F= -.11933621E+04 E0= -.11933621E+04  d E =-.119336E+04  mag=     6.0000
  25 F= -.11933588E+04 E0= -.11933588E+04  d E =-.119336E+04  mag=     6.0000
   1 F= -.11933596E+04 E0= -.11933596E+04  d E =-.785042E-11  mag=     6.0000
   1 F= -.11933596E+04 E0= -.11933596E+04  d E =-.176669E-33  mag=     6.0000
   1 F= -.11933404E+04 E0= -.11933404E+04  d E =-.119334E+04  mag=     6.0000
   2 F= -.11933777E+04 E0= -.11933777E+04  d E =-.119338E+04  mag=     6.0000
   3 F= -.11933634E+04 E0= -.11933634E+04  d E =-.119336E+04  mag=     6.0000
   4 F= -.11933861E+04 E0= -.11933861E+04  d E =-.119339E+04  mag=     6.0000
   5 F= -.11933860E+04 E0= -.11933860E+04  d E =-.119339E+04  mag=     6.0000
   6 F= -.11933895E+04 E0= -.11933895E+04  d E =-.119339E+04  mag=     6.0000
   7 F= -.11923912E+04 E0= -.11923912E+04  d E =-.119239E+04  mag=     6.0000
   8 F= -.11933710E+04 E0= -.11933710E+04  d E =-.119337E+04  mag=     6.0000
   9 F= -.11933927E+04 E0= -.11933927E+04  d E =-.119339E+04  mag=     6.0000
  10 F= -.11934002E+04 E0= -.11934002E+04  d E =-.119340E+04  mag=     6.0000
  11 F= -.11934044E+04 E0= -.11934044E+04  d E =-.119340E+04  mag=     6.0000
  12 F= -.11934061E+04 E0= -.11934061E+04  d E =-.119341E+04  mag=     6.0000
  13 F= -.11934084E+04 E0= -.11934084E+04  d E =-.119341E+04  mag=     6.0000
  14 F= -.11930446E+04 E0= -.11930446E+04  d E =-.119304E+04  mag=     6.0000
  15 F= -.11933983E+04 E0= -.11933983E+04  d E =-.119340E+04  mag=     6.0000
  16 F= -.11934096E+04 E0= -.11934096E+04  d E =-.119341E+04  mag=     6.0000
  17 F= -.11934255E+04 E0= -.11934255E+04  d E =-.119343E+04  mag=     6.0000
  18 F= -.11934336E+04 E0= -.11934336E+04  d E =-.119343E+04  mag=     6.0000
  19 F= -.11934381E+04 E0= -.11934381E+04  d E =-.119344E+04  mag=     6.0000
  20 F= -.11934261E+04 E0= -.11934261E+04  d E =-.119343E+04  mag=     6.0000
  21 F= -.11934435E+04 E0= -.11934435E+04  d E =-.119344E+04  mag=     6.0000
  22 F= -.11934470E+04 E0= -.11934470E+04  d E =-.119345E+04  mag=     6.0000
  23 F= -.11934474E+04 E0= -.11934474E+04  d E =-.119345E+04  mag=     6.0000
  24 F= -.11934538E+04 E0= -.11934538E+04  d E =-.119345E+04  mag=     6.0000
  25 F= -.11934556E+04 E0= -.11934556E+04  d E =-.119346E+04  mag=     6.0000
  26 F= -.11934137E+04 E0= -.11934137E+04  d E =-.119341E+04  mag=     6.0000
  27 F= -.11934580E+04 E0= -.11934580E+04  d E =-.119346E+04  mag=     6.0000
  28 F= -.11934539E+04 E0= -.11934539E+04  d E =-.119345E+04  mag=     6.0000
  29 F= -.11934615E+04 E0= -.11934615E+04  d E =-.119346E+04  mag=     6.0000
  30 F= -.11933943E+04 E0= -.11933943E+04  d E =-.119339E+04  mag=     6.0000
  31 F= -.11934632E+04 E0= -.11934632E+04  d E =-.119346E+04  mag=     6.0000
  32 F= -.11934178E+04 E0= -.11934178E+04  d E =-.119342E+04  mag=     6.0000
  33 F= -.11934595E+04 E0= -.11934595E+04  d E =-.119346E+04  mag=     6.0000
  34 F= -.11934574E+04 E0= -.11934574E+04  d E =-.119346E+04  mag=     6.0000
   1 F= -.11934604E+04 E0= -.11934604E+04  d E =-.372945E-62  mag=     6.0000

       N       E                     dE             d eps       ncg     rms          rms(c)
DAV:   1    -0.119346043518E+04   -0.11935E+04   -0.13014E-04   804   0.274E-02    0.917E-03
DAV:   2    -0.119346043987E+04   -0.46914E-05   -0.29027E-05   804   0.183E-02    0.891E-03
DAV:   3    -0.119346044018E+04   -0.31266E-06   -0.11802E-05   804   0.981E-03
   1 F= -.11934604E+04 E0= -.11934604E+04  d E =-.372945E-62  mag=     6.0000

  free  energy   TOTEN  =     -1193.46044018 eV
  energy  without entropy=    -1193.46044018  energy(sigma->0) =    -1193.46044018
```

It has 2 holes more than the nominal charges would give. It started from the perfect crystal's positions, with the bonds round one or two ions bent to hold the extra charge, slightly shaken. In 63 steps F fell by 6.89 eV, E0 ended at −1193.4604 eV, and the largest force ended at 0.159 eV/Å. The cell's moment is 6.00 μB, against 6.00 without the defect. The last 36 of those steps, a run of their own, and the second sampling of k took 135 min of wall time on 16 CPU cores.

Its atoms are C 1 to 2, F 3 to 74, Na 75 to 82, Si 83 to 84, Mn 85 to 86, Se 87, Pt 88 to 91 and Pb 92 to 99. These are the relaxed atoms nearest to the defect, and any others that moved far, with the moments that VASP found in their spheres.

| Atom | From the defect (Å) | Offset x, y, z (Å) | Moved (Å) | Moment (μB) |
|---|---|---|---|---|
| F14 | 1.74 | 1.27 −0.13 −1.17 | 1.19 | 0.41 |
| F72 | 1.96 | −1.26 −1.34 −0.69 | 0.70 | −0.09 |
| F12 | 2.51 | 1.83 1.64 −0.53 | 0.80 | 0.47 |
| F15 | 2.53 | 0.71 −1.94 1.46 | 0.78 | −0.14 |
| F74 | 2.56 | −1.09 1.45 −1.82 | 0.76 | 0.01 |
| F59 | 2.79 | 0.77 1.34 2.32 | 0.07 | 0.02 |
| Pb98 | 2.86 | −0.31 −0.30 −2.82 | 1.01 | 0.01 |
| Pb97 | 3.15 | −1.25 −2.73 0.95 | 0.69 | −0.30 |
| F62 | 3.19 | −0.41 3.06 0.81 | 0.30 | 0.01 |
| F58 | 3.23 | −1.57 −1.02 2.64 | 0.19 | −0.04 |
| Na78 | 3.35 | 0.55 −0.61 3.25 | 0.18 | 0.00 |
| Pb99 | 3.59 | 0.40 3.21 −1.54 | 0.26 | 0.01 |
| F52 | 3.86 | 1.14 1.57 −3.33 | 0.03 | 0.00 |
| F34 | 3.90 | −3.45 0.22 −1.80 | 0.19 | 0.00 |
| F9 | 4.44 | −3.13 −1.81 −2.57 | 0.54 | 0.00 |
| F43 | 4.45 | 2.98 −1.46 −2.97 | 0.40 | 0.00 |
| F47 | 5.16 | −1.02 −3.68 3.47 | 0.51 | −0.04 |
| F35 | 5.21 | 1.45 −4.34 2.50 | 0.39 | −0.01 |
| F18 | 5.43 | 0.79 5.37 −0.17 | 0.48 | 0.00 |
| F31 | 5.51 | −0.02 4.87 2.59 | 0.36 | 0.00 |
| F7 | 5.84 | −5.04 −0.84 −2.83 | 0.44 | 0.00 |
| F27 | 6.28 | 0.26 4.95 −3.84 | 0.52 | 0.00 |

VASP's levels round the last filled one were these, in eV.

```
 spin component 1
 k-point     1 :       0.2300    0.2700   -0.3750
  band No.  band energies     occupation
    379      -0.5845      1.00000
    380      -0.5264      1.00000
    381      -0.5000      1.00000
    382      -0.4668      1.00000
    383      -0.4128      1.00000
    384      -0.3175      1.00000
    385       0.3377      0.00000
    386       1.7455      0.00000
    387       1.8327      0.00000
    388       1.9915      0.00000
    389       2.0150      0.00000
    390       2.4261      0.00000
 spin component 2
 k-point     1 :       0.2300    0.2700   -0.3750
  band No.  band energies     occupation
    373      -0.5313      1.00000
    374      -0.5139      1.00000
    375      -0.4732      1.00000
    376      -0.4193      1.00000
    377      -0.3671      1.00000
    378      -0.2721      1.00000
    379       0.9771      0.00000
    380       2.3990      0.00000
    381       2.4379      0.00000
    382       2.5670      0.00000
    383       2.7034      0.00000
    384       2.7242      0.00000
```

The mean potential at the atoms differs from the perfect cell's so that +0.163 eV is added to each, and the perfect cell's highest filled level, −0.242 eV, is taken away. The shares are from VASP's projections on the atoms.

| Spin | Band | Level (eV) | Filling | Atoms spanned | Largest shares |
|---|---|---|---|---|---|
| up | 384 | 0.09 | 1.00 | 13.5 | Pb99 17%, Pt89 12%, F74 9% |
| up | 385 | 0.74 | 0.00 | 5.4 | Pb97 36%, F54 15%, F15 14% |
| down | 378 | 0.13 | 1.00 | 16.9 | Pt89 14%, Pb97 12%, Pb99 9% |
| down | 379 | 1.38 | 0.00 | 2.4 | F12 48%, F14 43%, Pb98 3% |

VASP's potentials at the atoms were these, in eV.

```
       1 -62.1930       2 -62.1767       3 -83.1200       4 -82.9352       5 -83.3335
       6 -82.9767       7 -85.1910       8 -82.6394       9 -85.0354      10 -82.7694
      11 -82.8168      12 -81.7921      13 -82.9829      14 -81.7498      15 -81.5997
      16 -81.5622      17 -80.8895      18 -81.0374      19 -82.8797      20 -82.9240
      21 -83.1976      22 -82.7772      23 -82.3500      24 -82.5557      25 -82.4143
      26 -82.7150      27 -82.3431      28 -82.3604      29 -82.3542      30 -82.3258
      31 -82.6507      32 -85.0671      33 -82.5173      34 -85.0237      35 -82.4569
      36 -82.8336      37 -82.3676      38 -83.1810      39 -83.1350      40 -82.5208
      41 -83.2147      42 -82.6484      43 -85.0780      44 -82.7678      45 -85.0710
      46 -82.3362      47 -82.8329      48 -82.9727      49 -82.7349      50 -84.1030
      51 -82.9667      52 -81.4111      53 -81.5017      54 -81.9123      55 -82.0929
      56 -83.1303      57 -82.9363      58 -82.8533      59 -82.2929      60 -82.0139
      61 -82.1108      62 -82.4661      63 -82.9044      64 -82.0660      65 -81.9268
      66 -82.2416      67 -82.3363      68 -85.1757      69 -82.3835      70 -85.0806
      71 -83.0076      72 -81.6095      73 -82.2426      74 -81.2443      75 -51.1697
      76 -51.0150      77 -51.0384      78 -50.5370      79 -51.4236      80 -50.9306
      81 -50.6931      82 -50.5087      83 -91.9577      84 -91.5255      85 -81.6498
      86 -81.6905      87 -65.5251      88 -80.3190      89 -80.1581      90 -80.3918
      91 -80.2576      92-101.5720      93-101.3207      94-101.8867      95-101.6549
      96-101.6559      97-101.7352      98-101.1646      99-100.9822
```

The point-charge model gives +0.781 eV for the images. Beyond 5.07 Å the 61 far atoms' potentials differ from the model's by +0.097 V, with a scatter of 0.180 V. So E_corr = 0.781 − (−2)(0.097) = +0.974 eV.

E_defect − E_perfect = −1193.4604 − (−1215.3589) = 21.898 eV.

With the second sampling of k the same atoms gave this.

```
   1 F= -.11933824E+04 E0= -.11933824E+04  d E =-.219053E-11  mag=     6.0000
```

There the difference is −1193.3824 − (−1215.2737) = 21.891 eV. The error bar is √(0.007² + 0.360² + 0.009²), which is rounded to 0.36 eV.

Against the pure elements, with E_F = 0, E_f = 21.898 + (0.974) + (−14.159) + (−2)(−0.234) = 9.18 ± 0.36 eV. It becomes 9.18 + (−2.69) = 6.49 eV when fixed by the rival phases.

##### Charge −3

VASP printed this energy after each step of the relaxation, in eV, and then these last iterations.

```
   1 F= -.11856925E+04 E0= -.11856871E+04  d E =-.108043E-01  mag=     8.3907
   1 F= -.11895908E+04 E0= -.11895855E+04  d E =-.118959E+04  mag=     7.7242
   2 F= -.11911046E+04 E0= -.11911046E+04  d E =-.119110E+04  mag=     7.0000
   3 F= -.11919029E+04 E0= -.11919029E+04  d E =-.119190E+04  mag=     7.0000
   4 F= -.11919993E+04 E0= -.11919993E+04  d E =-.119200E+04  mag=     7.0000
   5 F= -.11923035E+04 E0= -.11923035E+04  d E =-.119230E+04  mag=     7.0000
   6 F= -.11924318E+04 E0= -.11924318E+04  d E =-.119243E+04  mag=     7.0000
   7 F= -.11926125E+04 E0= -.11926125E+04  d E =-.119261E+04  mag=     7.0000
   8 F= -.11926222E+04 E0= -.11926222E+04  d E =-.119262E+04  mag=     7.0000
   9 F= -.11927832E+04 E0= -.11927832E+04  d E =-.119278E+04  mag=     7.0000
  10 F= -.11928300E+04 E0= -.11928300E+04  d E =-.119283E+04  mag=     7.0000
  11 F= -.11929132E+04 E0= -.11929132E+04  d E =-.119291E+04  mag=     7.0000
  12 F= -.11929777E+04 E0= -.11929777E+04  d E =-.119298E+04  mag=     7.0000
  13 F= -.11931219E+04 E0= -.11931219E+04  d E =-.119312E+04  mag=     7.0000
  14 F= -.11931794E+04 E0= -.11931794E+04  d E =-.119318E+04  mag=     7.0000
  15 F= -.11932231E+04 E0= -.11932231E+04  d E =-.119322E+04  mag=     7.0000
  16 F= -.11932925E+04 E0= -.11932925E+04  d E =-.119329E+04  mag=     7.0000
  17 F= -.11933181E+04 E0= -.11933181E+04  d E =-.119332E+04  mag=     7.0000
  18 F= -.11933393E+04 E0= -.11933393E+04  d E =-.119334E+04  mag=     7.0000
  19 F= -.11933562E+04 E0= -.11933562E+04  d E =-.119336E+04  mag=     7.0000
  20 F= -.11933710E+04 E0= -.11933710E+04  d E =-.119337E+04  mag=     7.0000
  21 F= -.11933784E+04 E0= -.11933784E+04  d E =-.119338E+04  mag=     7.0000
  22 F= -.11933921E+04 E0= -.11933921E+04  d E =-.119339E+04  mag=     7.0000
  23 F= -.11933795E+04 E0= -.11933795E+04  d E =-.119338E+04  mag=     7.0000
  24 F= -.11934063E+04 E0= -.11934063E+04  d E =-.119341E+04  mag=     7.0000
  25 F= -.11934088E+04 E0= -.11934088E+04  d E =-.119341E+04  mag=     7.0000
  26 F= -.11934183E+04 E0= -.11934183E+04  d E =-.119342E+04  mag=     7.0000
  27 F= -.11934203E+04 E0= -.11934203E+04  d E =-.119342E+04  mag=     7.0000
  28 F= -.11934235E+04 E0= -.11934235E+04  d E =-.119342E+04  mag=     7.0000
  29 F= -.11906020E+04 E0= -.11906020E+04  d E =-.119060E+04  mag=     7.0000
  30 F= -.11933669E+04 E0= -.11933669E+04  d E =-.119337E+04  mag=     7.0000
  31 F= -.11934270E+04 E0= -.11934270E+04  d E =-.119343E+04  mag=     7.0000
  32 F= -.11934299E+04 E0= -.11934299E+04  d E =-.119343E+04  mag=     7.0000
   1 F= -.11934302E+04 E0= -.11934302E+04  d E =-.117285E-13  mag=     7.0000

       N       E                     dE             d eps       ncg     rms          rms(c)
DAV:   1    -0.119343019728E+04   -0.11934E+04   -0.72858E-06   816   0.536E-03    0.616E-03
DAV:   2    -0.119343019745E+04   -0.17219E-06   -0.21299E-06   804   0.441E-03    0.552E-03
DAV:   3    -0.119343019764E+04   -0.19032E-06   -0.92324E-07   804   0.221E-03
   1 F= -.11934302E+04 E0= -.11934302E+04  d E =-.117285E-13  mag=     7.0000

  free  energy   TOTEN  =     -1193.43019764 eV
  energy  without entropy=    -1193.43019764  energy(sigma->0) =    -1193.43019764
```

It has 1 hole more than the nominal charges would give. It started from the perfect crystal's positions, with the bonds round one or two ions bent to hold the extra charge, slightly shaken. In 34 steps F fell by 7.74 eV, E0 ended at −1193.4302 eV, and the largest force ended at 0.356 eV/Å. The cell's moment is 7.00 μB, against 6.00 without the defect. The relaxation and the second sampling of k took 189 min of wall time on 16 CPU cores.

Its atoms are C 1 to 2, F 3 to 74, Na 75 to 82, Si 83 to 84, Mn 85 to 86, Se 87, Pt 88 to 91 and Pb 92 to 99. These are the relaxed atoms nearest to the defect, and any others that moved far, with the moments that VASP found in their spheres.

| Atom | From the defect (Å) | Offset x, y, z (Å) | Moved (Å) | Moment (μB) |
|---|---|---|---|---|
| F14 | 1.85 | 1.42 −0.15 −1.17 | 1.27 | 0.40 |
| F72 | 1.95 | −1.13 −1.32 −0.88 | 0.93 | 0.00 |
| F15 | 2.47 | 0.70 −1.86 1.46 | 0.70 | 0.00 |
| F12 | 2.53 | 1.83 1.67 −0.50 | 0.83 | 0.46 |
| F74 | 2.57 | −1.04 1.39 −1.90 | 0.74 | 0.02 |
| Pb98 | 2.79 | −0.18 −0.42 −2.76 | 1.07 | 0.02 |
| F59 | 2.81 | 0.76 1.34 2.34 | 0.05 | 0.02 |
| Pb97 | 3.14 | −1.33 −2.68 0.92 | 0.72 | 0.00 |
| F62 | 3.17 | −0.40 3.04 0.79 | 0.28 | 0.01 |
| F58 | 3.33 | −1.65 −0.90 2.75 | 0.16 | 0.00 |
| Na78 | 3.34 | 0.51 −0.62 3.24 | 0.19 | 0.00 |
| Pb99 | 3.58 | 0.40 3.19 −1.58 | 0.25 | 0.01 |
| F52 | 3.86 | 1.27 1.66 −3.25 | 0.19 | 0.01 |
| Mn86 | 3.92 | 0.32 3.05 2.44 | 0.10 | 2.91 |
| F65 | 4.07 | −3.31 0.73 2.25 | 0.34 | 0.00 |
| F5 | 4.22 | 0.39 −4.20 0.09 | 0.40 | 0.00 |
| F9 | 4.41 | −3.06 −1.79 −2.63 | 0.49 | 0.00 |
| F43 | 4.53 | 3.06 −1.45 −3.01 | 0.42 | 0.00 |
| F40 | 4.64 | −3.85 −1.59 2.04 | 0.31 | 0.00 |
| F54 | 4.71 | −2.16 −4.11 −0.83 | 0.35 | 0.00 |
| F35 | 5.19 | 1.42 −4.26 2.59 | 0.33 | 0.00 |
| F17 | 5.27 | −2.75 0.36 −4.48 | 0.51 | 0.00 |
| F47 | 5.27 | −1.04 −3.65 3.66 | 0.32 | 0.00 |
| F18 | 5.41 | 0.91 5.32 −0.29 | 0.30 | 0.00 |

VASP's levels round the last filled one were these, in eV.

```
 spin component 1
 k-point     1 :       0.2300    0.2700   -0.3750
  band No.  band energies     occupation
    380      -0.5417      1.00000
    381      -0.4604      1.00000
    382      -0.4564      1.00000
    383      -0.4095      1.00000
    384      -0.2463      1.00000
    385      -0.1192      1.00000
    386       1.7138      0.00000
    387       1.8560      0.00000
    388       1.9669      0.00000
    389       2.0109      0.00000
    390       2.3533      0.00000
    391       2.5261      0.00000
 spin component 2
 k-point     1 :       0.2300    0.2700   -0.3750
  band No.  band energies     occupation
    373      -0.5419      1.00000
    374      -0.4627      1.00000
    375      -0.4575      1.00000
    376      -0.4147      1.00000
    377      -0.2415      1.00000
    378      -0.1293      1.00000
    379       0.8314      0.00000
    380       2.3251      0.00000
    381       2.5047      0.00000
    382       2.5224      0.00000
    383       2.5776      0.00000
    384       2.8051      0.00000
```

The mean potential at the atoms differs from the perfect cell's so that +0.135 eV is added to each, and the perfect cell's highest filled level, −0.242 eV, is taken away. The shares are from VASP's projections on the atoms.

| Spin | Band | Level (eV) | Filling | Atoms spanned | Largest shares |
|---|---|---|---|---|---|
| up | 384 | 0.13 | 1.00 | 15.5 | Pb99 17%, F18 8%, F74 8% |
| up | 385 | 0.26 | 1.00 | 11.5 | Pb97 20%, F15 12%, F54 11% |
| up | 386 | 2.09 | 0.00 | 2.2 | Mn86 66%, F44 11%, F10 10% |
| down | 377 | 0.13 | 1.00 | 15.8 | Pb99 17%, F18 8%, Pt89 8% |
| down | 378 | 0.25 | 1.00 | 11.1 | Pb97 20%, F15 13%, F54 12% |
| down | 379 | 1.21 | 0.00 | 2.5 | F12 48%, F14 41%, Pb98 3% |

VASP's potentials at the atoms were these, in eV.

```
       1 -62.2734       2 -62.3075       3 -82.9568       4 -83.0459       5 -82.9720
       6 -83.0733       7 -85.2460       8 -82.6077       9 -85.0904      10 -82.8534
      11 -82.9446      12 -81.8251      13 -82.9824      14 -81.7746      15 -80.4018
      16 -81.4350      17 -80.7477      18 -81.0427      19 -82.9362      20 -82.8749
      21 -83.1331      22 -82.8391      23 -82.3578      24 -82.6935      25 -82.5306
      26 -82.7517      27 -82.3694      28 -82.5280      29 -82.4767      30 -82.3870
      31 -82.7075      32 -85.1837      33 -82.4641      34 -85.0859      35 -82.3950
      36 -82.9064      37 -82.5128      38 -83.2901      39 -83.2653      40 -82.2963
      41 -83.3353      42 -82.5150      43 -85.2044      44 -82.7951      45 -85.2058
      46 -82.3128      47 -82.5237      48 -83.0984      49 -82.8273      50 -84.1991
      51 -83.0478      52 -81.3272      53 -81.5117      54 -80.9516      55 -81.9271
      56 -83.2253      57 -82.9736      58 -82.3286      59 -82.3394      60 -81.8986
      61 -82.1573      62 -82.4826      63 -82.9900      64 -82.0722      65 -81.7914
      66 -82.3723      67 -82.3467      68 -85.2622      69 -82.4646      70 -85.1901
      71 -83.1384      72 -81.0482      73 -82.2637      74 -81.1684      75 -51.0218
      76 -51.1484      77 -51.1576      78 -50.4212      79 -51.5203      80 -50.9562
      81 -50.7705      82 -50.4563      83 -92.0652      84 -91.3494      85 -81.6394
      86 -81.7253      87 -65.6249      88 -80.2501      89 -80.0817      90 -80.5147
      91 -80.3679      92-101.4574      93-101.3875      94-101.9350      95-101.3762
      96-101.6226      97-100.7254      98-101.0157      99-100.9193
```

The point-charge model gives +1.756 eV for the images. Beyond 5.07 Å the 62 far atoms' potentials differ from the model's by +0.052 V, with a scatter of 0.223 V. So E_corr = 1.756 − (−3)(0.052) = +1.913 eV.

E_defect − E_perfect = −1193.4302 − (−1215.3589) = 21.929 eV.

With the second sampling of k the same atoms gave this.

```
   1 F= -.11933426E+04 E0= -.11933426E+04  d E =-.150551E-53  mag=     7.0000
```

There the difference is −1193.3426 − (−1215.2737) = 21.931 eV. The error bar is √(0.002² + 0.668² + 0.012²), which is rounded to 0.67 eV.

Against the pure elements, with E_F = 0, E_f = 21.929 + (1.913) + (−14.159) + (−3)(−0.234) = 10.38 ± 0.67 eV. It becomes 10.38 + (−2.69) = 7.70 eV when fixed by the rival phases.

##### Charge −4

VASP printed this energy after each step of the relaxation, in eV, and then these last iterations.

```
   1 F= -.11844246E+04 E0= -.11844188E+04  d E =-.116671E-01  mag=     5.0580
   1 F= -.11842305E+04 E0= -.11842233E+04  d E =-.118423E+04  mag=     5.2403
   2 F= -.11889644E+04 E0= -.11889589E+04  d E =-.118896E+04  mag=     5.8322
   3 F= -.11901911E+04 E0= -.11901875E+04  d E =-.119019E+04  mag=     6.0000
   1 F= -.11901991E+04 E0= -.11901961E+04  d E =-.608602E-02  mag=     6.0000
   1 F= -.11901898E+04 E0= -.11901862E+04  d E =-.713788E-02  mag=     7.7973
   1 F= -.11900271E+04 E0= -.11900205E+04  d E =-.119003E+04  mag=     7.2825
   2 F= -.11905467E+04 E0= -.11905437E+04  d E =-.119055E+04  mag=     7.8090
   3 F= -.11903689E+04 E0= -.11903659E+04  d E =-.119037E+04  mag=     7.7301
   4 F= -.11910112E+04 E0= -.11910079E+04  d E =-.119101E+04  mag=     7.7060
   5 F= -.11908914E+04 E0= -.11908914E+04  d E =-.119089E+04  mag=     8.0000
   6 F= -.11912277E+04 E0= -.11912257E+04  d E =-.119123E+04  mag=     7.8511
   7 F= -.11913126E+04 E0= -.11913126E+04  d E =-.119131E+04  mag=     8.0000
   8 F= -.11913822E+04 E0= -.11913822E+04  d E =-.119138E+04  mag=     8.0000
   9 F= -.11914578E+04 E0= -.11914578E+04  d E =-.119146E+04  mag=     8.0000
  10 F= -.11915255E+04 E0= -.11915255E+04  d E =-.119153E+04  mag=     8.0000
  11 F= -.11916121E+04 E0= -.11916121E+04  d E =-.119161E+04  mag=     8.0000
  12 F= -.11917942E+04 E0= -.11917942E+04  d E =-.119179E+04  mag=     8.0000
  13 F= -.11918413E+04 E0= -.11918413E+04  d E =-.119184E+04  mag=     8.0000
  14 F= -.11917666E+04 E0= -.11917660E+04  d E =-.119177E+04  mag=     7.9696
  15 F= -.11919637E+04 E0= -.11919637E+04  d E =-.119196E+04  mag=     8.0000
  16 F= -.11919942E+04 E0= -.11919942E+04  d E =-.119199E+04  mag=     8.0000
  17 F= -.11920396E+04 E0= -.11920396E+04  d E =-.119204E+04  mag=     8.0000
  18 F= -.11920721E+04 E0= -.11920721E+04  d E =-.119207E+04  mag=     8.0000
  19 F= -.11921089E+04 E0= -.11921089E+04  d E =-.119211E+04  mag=     8.0000
  20 F= -.11921207E+04 E0= -.11921207E+04  d E =-.119212E+04  mag=     8.0000
  21 F= -.11921359E+04 E0= -.11921359E+04  d E =-.119214E+04  mag=     8.0000
  22 F= -.11921476E+04 E0= -.11921476E+04  d E =-.119215E+04  mag=     8.0000
  23 F= -.11920535E+04 E0= -.11920535E+04  d E =-.119205E+04  mag=     8.0000
  24 F= -.11921641E+04 E0= -.11921641E+04  d E =-.119216E+04  mag=     8.0000
  25 F= -.11921664E+04 E0= -.11921664E+04  d E =-.119217E+04  mag=     8.0000
  26 F= -.11921868E+04 E0= -.11921868E+04  d E =-.119219E+04  mag=     8.0000
  27 F= -.11921982E+04 E0= -.11921982E+04  d E =-.119220E+04  mag=     8.0000
  28 F= -.11922097E+04 E0= -.11922097E+04  d E =-.119221E+04  mag=     8.0000
  29 F= -.11922191E+04 E0= -.11922191E+04  d E =-.119222E+04  mag=     8.0000
  30 F= -.11922261E+04 E0= -.11922261E+04  d E =-.119223E+04  mag=     8.0000
  31 F= -.11921881E+04 E0= -.11921881E+04  d E =-.119219E+04  mag=     8.0000
  32 F= -.11922313E+04 E0= -.11922313E+04  d E =-.119223E+04  mag=     8.0000
  33 F= -.11922209E+04 E0= -.11922209E+04  d E =-.119222E+04  mag=     8.0000
  34 F= -.11922385E+04 E0= -.11922385E+04  d E =-.119224E+04  mag=     8.0000
  35 F= -.11922476E+04 E0= -.11922476E+04  d E =-.119225E+04  mag=     8.0000
  36 F= -.11922519E+04 E0= -.11922519E+04  d E =-.119225E+04  mag=     8.0000
  37 F= -.11922371E+04 E0= -.11922371E+04  d E =-.119224E+04  mag=     8.0000
  38 F= -.11922582E+04 E0= -.11922582E+04  d E =-.119226E+04  mag=     8.0000
  39 F= -.11922560E+04 E0= -.11922560E+04  d E =-.119226E+04  mag=     8.0000
  40 F= -.11922647E+04 E0= -.11922647E+04  d E =-.119226E+04  mag=     8.0000
  41 F= -.11922305E+04 E0= -.11922305E+04  d E =-.119223E+04  mag=     8.0000
  42 F= -.11922715E+04 E0= -.11922715E+04  d E =-.119227E+04  mag=     8.0000
  43 F= -.11922784E+04 E0= -.11922784E+04  d E =-.119228E+04  mag=     8.0000
  44 F= -.11922892E+04 E0= -.11922892E+04  d E =-.119229E+04  mag=     8.0000
  45 F= -.11922988E+04 E0= -.11922988E+04  d E =-.119230E+04  mag=     8.0000
  46 F= -.11922658E+04 E0= -.11922658E+04  d E =-.119227E+04  mag=     8.0000
  47 F= -.11923075E+04 E0= -.11923075E+04  d E =-.119231E+04  mag=     8.0000
  48 F= -.11923003E+04 E0= -.11923003E+04  d E =-.119230E+04  mag=     8.0000
  49 F= -.11923179E+04 E0= -.11923179E+04  d E =-.119232E+04  mag=     8.0000
  50 F= -.11923225E+04 E0= -.11923225E+04  d E =-.119232E+04  mag=     8.0000
  51 F= -.11923283E+04 E0= -.11923283E+04  d E =-.119233E+04  mag=     8.0000
  52 F= -.11923323E+04 E0= -.11923323E+04  d E =-.119233E+04  mag=     8.0000
  53 F= -.11923407E+04 E0= -.11923407E+04  d E =-.119234E+04  mag=     8.0000
  54 F= -.11923387E+04 E0= -.11923387E+04  d E =-.119234E+04  mag=     8.0000
  55 F= -.11923444E+04 E0= -.11923444E+04  d E =-.119234E+04  mag=     8.0000
  56 F= -.11922713E+04 E0= -.11922713E+04  d E =-.119227E+04  mag=     8.0000
  57 F= -.11923493E+04 E0= -.11923493E+04  d E =-.119235E+04  mag=     8.0000
  58 F= -.11922983E+04 E0= -.11922983E+04  d E =-.119230E+04  mag=     8.0000
  59 F= -.11923508E+04 E0= -.11923508E+04  d E =-.119235E+04  mag=     8.0000
   1 F= -.11923516E+04 E0= -.11923516E+04  d E =-.396646E-17  mag=     8.0000

       N       E                     dE             d eps       ncg     rms          rms(c)
DAV:   1    -0.119235156218E+04   -0.11924E+04   -0.43003E-05   900   0.137E-02    0.153E-02
DAV:   2    -0.119235156189E+04    0.28408E-06   -0.62282E-06   900   0.811E-03    0.145E-02
DAV:   3    -0.119235156220E+04   -0.31324E-06   -0.21621E-06   855   0.390E-03
   1 F= -.11923516E+04 E0= -.11923516E+04  d E =-.396646E-17  mag=     8.0000

  free  energy   TOTEN  =     -1192.35156220 eV
  energy  without entropy=    -1192.35156220  energy(sigma->0) =    -1192.35156220
```

At this charge every ion could keep its nominal one. It started from the perfect crystal's positions, slightly shaken. In 66 steps F fell by 7.93 eV, E0 ended at −1192.3516 eV, and the largest force ended at 0.320 eV/Å. The cell's moment is 8.00 μB, against 6.00 without the defect. The last 61 of those steps, a run of their own, and the second sampling of k took 127 min of wall time on 60 CPU cores.

Its atoms are C 1 to 2, F 3 to 74, Na 75 to 82, Si 83 to 84, Mn 85 to 86, Se 87, Pt 88 to 91 and Pb 92 to 99. These are the relaxed atoms nearest to the defect, and any others that moved far, with the moments that VASP found in their spheres.

| Atom | From the defect (Å) | Offset x, y, z (Å) | Moved (Å) | Moment (μB) |
|---|---|---|---|---|
| F14 | 1.87 | 1.38 −0.20 −1.24 | 1.18 | 0.41 |
| F72 | 2.10 | −1.18 −1.44 −0.96 | 1.00 | 0.00 |
| F74 | 2.41 | −0.99 1.35 −1.73 | 0.61 | 0.01 |
| F15 | 2.44 | 0.65 −1.85 1.46 | 0.72 | 0.00 |
| F12 | 2.52 | 1.88 1.59 −0.54 | 0.77 | 0.45 |
| F59 | 2.83 | 0.83 1.34 2.35 | 0.08 | 0.02 |
| Pb98 | 2.85 | −0.29 −0.42 −2.81 | 1.04 | 0.02 |
| F62 | 3.15 | −0.32 3.02 0.80 | 0.25 | 0.01 |
| Pb97 | 3.23 | −1.38 −2.77 0.90 | 0.64 | 0.00 |
| F58 | 3.32 | −1.70 −0.93 2.70 | 0.21 | 0.00 |
| Na78 | 3.33 | 0.45 −0.61 3.24 | 0.21 | 0.00 |
| Pb99 | 3.54 | 0.44 3.16 −1.55 | 0.31 | 0.01 |
| F34 | 3.72 | −3.31 0.14 −1.70 | 0.37 | 0.00 |
| F52 | 3.88 | 1.22 1.66 −3.29 | 0.14 | 0.01 |
| F5 | 4.14 | 0.41 −4.12 0.06 | 0.32 | 0.00 |
| F65 | 4.16 | −3.32 0.76 2.38 | 0.48 | 0.00 |
| F70 | 4.48 | 3.99 0.09 −2.03 | 0.34 | 0.00 |
| F43 | 4.53 | 3.02 −1.61 −2.97 | 0.56 | 0.00 |
| C2 | 4.58 | 3.91 −1.24 −2.05 | 0.34 | 0.00 |
| F9 | 4.63 | −3.31 −1.84 −2.66 | 0.74 | 0.00 |
| F54 | 4.72 | −2.17 −4.10 −0.87 | 0.36 | 0.00 |
| F40 | 4.76 | −3.97 −1.52 2.13 | 0.47 | 0.00 |
| F68 | 4.81 | −4.50 −1.47 −0.88 | 0.31 | 0.00 |
| F42 | 5.18 | −2.40 0.27 4.58 | 0.43 | 0.00 |
| Mn85 | 7.21 | −3.03 −6.17 2.15 | 0.20 | 3.80 |

VASP's levels round the last filled one were these, in eV.

```
 spin component 1
 k-point     1 :       0.2300    0.2700   -0.3750
  band No.  band energies     occupation
    381      -0.5304      1.00000
    382      -0.4907      1.00000
    383      -0.3539      1.00000
    384      -0.2808      1.00000
    385      -0.0440      1.00000
    386       0.4631      1.00000
    387       1.6381      0.00000
    388       1.8916      0.00000
    389       2.3055      0.00000
    390       2.5270      0.00000
    391       2.5441      0.00000
    392       2.6445      0.00000
 spin component 2
 k-point     1 :       0.2300    0.2700   -0.3750
  band No.  band energies     occupation
    373      -0.5789      1.00000
    374      -0.5295      1.00000
    375      -0.4845      1.00000
    376      -0.3633      1.00000
    377      -0.2791      1.00000
    378      -0.0198      1.00000
    379       0.8107      0.00000
    380       2.2799      0.00000
    381       2.5276      0.00000
    382       2.5497      0.00000
    383       2.6426      0.00000
    384       2.6821      0.00000
```

The mean potential at the atoms differs from the perfect cell's so that +0.078 eV is added to each, and the perfect cell's highest filled level, −0.242 eV, is taken away. The shares are from VASP's projections on the atoms.

| Spin | Band | Level (eV) | Filling | Atoms spanned | Largest shares |
|---|---|---|---|---|---|
| up | 385 | 0.28 | 1.00 | 10.8 | Pb97 20%, F54 14%, F15 13% |
| up | 386 | 0.78 | 1.00 | 3.4 | Mn85 50%, F26 14%, F33 12% |
| up | 387 | 1.96 | 0.00 | 2.2 | Mn86 66%, F44 11%, F10 10% |
| down | 378 | 0.30 | 1.00 | 9.1 | Pb97 21%, F54 17%, F15 13% |
| down | 379 | 1.13 | 0.00 | 2.5 | F12 47%, F14 42%, Pb98 4% |

But the nominal charges don't describe this state. The highest filled orbital is led by Mn85, where an electron's potential energy has changed by +2.4 eV, so that ion has been reduced.

VASP's potentials at the atoms were these, in eV.

```
       1 -62.3988       2 -62.4487       3 -83.0090       4 -83.0631       5 -83.0372
       6 -82.8325       7 -85.3885       8 -81.8146       9 -85.2046      10 -82.8770
      11 -82.8940      12 -81.8211      13 -83.0724      14 -81.7817      15 -80.3592
      16 -81.2229      17 -80.8609      18 -81.0861      19 -82.9260      20 -82.8640
      21 -82.9150      22 -82.7994      23 -81.6545      24 -82.6880      25 -82.6401
      26 -81.3740      27 -82.4803      28 -82.5134      29 -82.4501      30 -82.5325
      31 -82.7985      32 -85.3342      33 -81.2237      34 -85.2080      35 -82.5885
      36 -82.8088      37 -82.3492      38 -83.2872      39 -83.2949      40 -82.3560
      41 -83.3729      42 -82.7166      43 -85.3172      44 -82.8905      45 -85.3283
      46 -81.3892      47 -82.6708      48 -83.1039      49 -82.8233      50 -84.0486
      51 -82.7885      52 -81.3801      53 -81.5743      54 -80.8247      55 -82.1070
      56 -83.1853      57 -83.0712      58 -82.4401      59 -82.4486      60 -82.0277
      61 -82.2215      62 -82.6302      63 -82.7591      64 -82.1216      65 -81.9481
      66 -82.3541      67 -81.6661      68 -85.4033      69 -82.5468      70 -85.3201
      71 -83.0527      72 -80.9561      73 -82.4844      74 -81.2504      75 -51.1548
      76 -51.2477      77 -51.0345      78 -50.5205      79 -51.4589      80 -50.9002
      81 -50.7139      82 -50.6032      83 -92.0427      84 -91.4932      85 -79.2356
      86 -81.8125      87 -65.5871      88 -80.2485      89 -80.2476      90 -80.5660
      91 -80.2742      92-101.2311      93-101.4598      94-101.7450      95-101.1083
      96-101.7472      97-100.7235      98-101.0529      99-100.9936
```

Mn85, 7.2 Å away, lies 2.7 V from the far atoms' median, and its moment has gone from 2.92 to 3.80 μB, so it holds a carrier. So the alignment leaves out F8, F23, F26, F33, Mn85, F46 and F67.

The point-charge model gives +3.122 eV for the images. Beyond 5.07 Å the 55 remaining far atoms' potentials differ from the model's by +0.030 V, with a scatter of 0.219 V. So E_corr = 3.122 − (−4)(0.030) = +3.241 eV.

E_defect − E_perfect = −1192.3516 − (−1215.3589) = 23.007 eV.

With the second sampling of k the same atoms gave this.

```
   1 F= -.11922671E+04 E0= -.11922671E+04  d E =-.112823E-13  mag=     8.0000
```

There the difference is −1192.2671 − (−1215.2737) = 23.007 eV. The error bar is √(0.001² + 0.876² + 0.005²), which is rounded to 0.88 eV.

Against the pure elements, with E_F = 0, E_f = 23.007 + (3.241) + (−14.159) + (−4)(−0.234) = 13.03 ± 0.88 eV. It becomes 13.03 + (−2.69) = 10.34 eV when fixed by the rival phases.

##### Its transition levels

Its lowest states cross where E_F = (10.38 − (7.68))/2 = 1.35 eV, from −1 to −3.

#### The Se interstitial, from void 6

##### Charge +4

VASP printed this energy after each step of the relaxation, in eV, and then these last iterations.

```
   1 F= -.12289612E+04 E0= -.12289554E+04  d E =-.114317E-01  mag=     2.8234
   1 F= -.12296893E+04 E0= -.12296865E+04  d E =-.122969E+04  mag=     3.9970
   2 F= -.12294080E+04 E0= -.12294076E+04  d E =-.122941E+04  mag=     4.0000
   3 F= -.12302015E+04 E0= -.12302010E+04  d E =-.123020E+04  mag=     4.0000
   4 F= -.12302701E+04 E0= -.12302699E+04  d E =-.123027E+04  mag=     4.0000
   5 F= -.12304249E+04 E0= -.12304247E+04  d E =-.123042E+04  mag=     4.0000
   6 F= -.12304639E+04 E0= -.12304637E+04  d E =-.123046E+04  mag=     4.0000
   7 F= -.12305346E+04 E0= -.12305345E+04  d E =-.123053E+04  mag=     4.0000
   8 F= -.12305405E+04 E0= -.12305388E+04  d E =-.123054E+04  mag=     4.1195
   9 F= -.12306111E+04 E0= -.12306093E+04  d E =-.123061E+04  mag=     4.1219
  10 F= -.12299309E+04 E0= -.12299293E+04  d E =-.122993E+04  mag=     4.0000
  11 F= -.12306216E+04 E0= -.12306208E+04  d E =-.123062E+04  mag=     4.0001
  12 F= -.12306048E+04 E0= -.12306040E+04  d E =-.123060E+04  mag=     4.0000
  13 F= -.12307461E+04 E0= -.12307447E+04  d E =-.123075E+04  mag=     4.0000
  14 F= -.12307913E+04 E0= -.12307894E+04  d E =-.123079E+04  mag=     4.0000
  15 F= -.12308201E+04 E0= -.12308184E+04  d E =-.123082E+04  mag=     4.0000
  16 F= -.12308563E+04 E0= -.12308537E+04  d E =-.123086E+04  mag=     4.0000
  17 F= -.12309341E+04 E0= -.12309314E+04  d E =-.123093E+04  mag=     4.0000
  18 F= -.12275449E+04 E0= -.12275443E+04  d E =-.122754E+04  mag=     4.0327
  19 F= -.12308350E+04 E0= -.12308322E+04  d E =-.123084E+04  mag=     4.0930
   1 F= -.12308736E+04 E0= -.12308703E+04  d E =-.654356E-02  mag=     4.0673
   1 F= -.12309562E+04 E0= -.12309521E+04  d E =-.820212E-02  mag=     4.0000
   1 F= -.12309556E+04 E0= -.12309538E+04  d E =-.350031E-02  mag=     4.0000
   1 F= -.12310058E+04 E0= -.12310031E+04  d E =-.123101E+04  mag=     4.0000
   2 F= -.12293632E+04 E0= -.12293606E+04  d E =-.122936E+04  mag=     4.0000
   3 F= -.12310626E+04 E0= -.12310603E+04  d E =-.123106E+04  mag=     4.0000
   4 F= -.12310568E+04 E0= -.12310540E+04  d E =-.123106E+04  mag=     4.0000
   5 F= -.12313003E+04 E0= -.12312983E+04  d E =-.123130E+04  mag=     4.0000
   6 F= -.12312665E+04 E0= -.12312640E+04  d E =-.123127E+04  mag=     4.0062
   7 F= -.12314906E+04 E0= -.12314874E+04  d E =-.123149E+04  mag=     4.0001
   8 F= -.12314641E+04 E0= -.12314621E+04  d E =-.123146E+04  mag=     4.0042
   9 F= -.12315477E+04 E0= -.12315451E+04  d E =-.123155E+04  mag=     4.0004
  10 F= -.12315964E+04 E0= -.12315941E+04  d E =-.123160E+04  mag=     4.0227
  11 F= -.12315447E+04 E0= -.12315423E+04  d E =-.123154E+04  mag=     4.0991
  12 F= -.12316367E+04 E0= -.12316338E+04  d E =-.123164E+04  mag=     4.1173
  13 F= -.12316354E+04 E0= -.12316325E+04  d E =-.123164E+04  mag=     4.1353
  14 F= -.12316212E+04 E0= -.12316185E+04  d E =-.123162E+04  mag=     4.0981
  15 F= -.12316277E+04 E0= -.12316238E+04  d E =-.123163E+04  mag=     4.2463
  16 F= -.12310932E+04 E0= -.12310875E+04  d E =-.123109E+04  mag=     4.7152
  17 F= -.12316437E+04 E0= -.12316388E+04  d E =-.123164E+04  mag=     4.4982
  18 F= -.12316867E+04 E0= -.12316815E+04  d E =-.123169E+04  mag=     4.6776
  19 F= -.12316765E+04 E0= -.12316709E+04  d E =-.123168E+04  mag=     4.9802
  20 F= -.12304091E+04 E0= -.12304090E+04  d E =-.123041E+04  mag=     5.9976
  21 F= -.12315990E+04 E0= -.12315982E+04  d E =-.123160E+04  mag=     5.9997
  22 F= -.12317287E+04 E0= -.12317259E+04  d E =-.123173E+04  mag=     6.0000
  23 F= -.12317905E+04 E0= -.12317904E+04  d E =-.123179E+04  mag=     6.0000
  24 F= -.12318941E+04 E0= -.12318941E+04  d E =-.123189E+04  mag=     6.0000
  25 F= -.12319449E+04 E0= -.12319449E+04  d E =-.123194E+04  mag=     6.0000
  26 F= -.12319696E+04 E0= -.12319696E+04  d E =-.123197E+04  mag=     6.0000
  27 F= -.12319877E+04 E0= -.12319877E+04  d E =-.123199E+04  mag=     6.0000
  28 F= -.12320024E+04 E0= -.12320024E+04  d E =-.123200E+04  mag=     6.0000
  29 F= -.12320157E+04 E0= -.12320157E+04  d E =-.123202E+04  mag=     6.0000
  30 F= -.12320155E+04 E0= -.12320155E+04  d E =-.123202E+04  mag=     6.0000
  31 F= -.12320310E+04 E0= -.12320310E+04  d E =-.123203E+04  mag=     6.0000
  32 F= -.12320372E+04 E0= -.12320372E+04  d E =-.123204E+04  mag=     6.0000
  33 F= -.12320416E+04 E0= -.12320416E+04  d E =-.123204E+04  mag=     6.0000
  34 F= -.12320436E+04 E0= -.12320436E+04  d E =-.123204E+04  mag=     6.0000
  35 F= -.12320458E+04 E0= -.12320458E+04  d E =-.123205E+04  mag=     6.0000
  36 F= -.12320486E+04 E0= -.12320486E+04  d E =-.123205E+04  mag=     6.0000
  37 F= -.12320375E+04 E0= -.12320375E+04  d E =-.123204E+04  mag=     6.0000
  38 F= -.12320500E+04 E0= -.12320500E+04  d E =-.123205E+04  mag=     6.0000
  39 F= -.12318562E+04 E0= -.12318562E+04  d E =-.123186E+04  mag=     6.0000
  40 F= -.12320524E+04 E0= -.12320524E+04  d E =-.123205E+04  mag=     6.0000
  41 F= -.12319573E+04 E0= -.12319573E+04  d E =-.123196E+04  mag=     6.0000
  42 F= -.12320496E+04 E0= -.12320496E+04  d E =-.123205E+04  mag=     6.0000
  43 F= -.12320297E+04 E0= -.12320297E+04  d E =-.123203E+04  mag=     6.0000
   1 F= -.12320307E+04 E0= -.12320307E+04  d E =-.580083E-19  mag=     6.0000
   1 F= -.12320532E+04 E0= -.12320532E+04  d E =-.157795E-17  mag=     6.0000

       N       E                     dE             d eps       ncg     rms          rms(c)
DAV:   1    -0.123205319567E+04   -0.12321E+04   -0.64830E-04   896   0.594E-02    0.348E-02
DAV:   2    -0.123205320299E+04   -0.73164E-05   -0.12151E-04   856   0.362E-02    0.329E-02
DAV:   3    -0.123205320849E+04   -0.55026E-05   -0.49260E-05   824   0.196E-02
   1 F= -.12320532E+04 E0= -.12320532E+04  d E =-.157795E-17  mag=     6.0000

  free  energy   TOTEN  =     -1232.05320849 eV
  energy  without entropy=    -1232.05320849  energy(sigma->0) =    -1232.05320849
```

At this charge every ion could keep its nominal one. It started from PET-MAD's structure, slightly shaken. In 68 steps F fell by 3.09 eV, E0 ended at −1232.0532 eV, and the largest force ended at 0.091 eV/Å. The cell's moment is 6.00 μB, against 6.00 without the defect. The last 46 of those steps, a run of their own, and the second sampling of k took 230 min of wall time on 16 CPU cores.

Its atoms are C 1 to 2, F 3 to 74, Na 75 to 82, Si 83 to 84, Mn 85 to 86, Se 87 to 89, Pt 90 to 93 and Pb 94 to 101. These are the relaxed atoms nearest to the defect, and any others that moved far, with the moments that VASP found in their spheres.

| Atom | From the defect (Å) | Offset x, y, z (Å) | Moved (Å) | Moment (μB) |
|---|---|---|---|---|
| Se89 (the defect's) | 0.00 | 0.00 0.00 0.00 |  | 0.00 |
| F36 | 1.77 | 0.18 1.15 1.33 | 1.62 | 0.00 |
| F25 | 1.83 | 1.34 0.91 −0.87 | 1.05 | 0.00 |
| F18 | 1.98 | −1.32 −0.75 1.27 | 0.56 | 0.00 |
| Pt92 | 2.36 | 1.52 −1.64 0.75 | 0.37 | 0.00 |
| F27 | 2.76 | −2.03 −1.28 −1.36 | 0.35 | 0.00 |
| F45 | 2.83 | −1.74 2.22 −0.18 | 0.47 | 0.00 |
| F13 | 2.84 | 0.23 −1.10 −2.61 | 0.47 | 0.00 |
| F57 | 2.96 | 0.06 −2.93 0.40 | 0.57 | 0.00 |
| F41 | 3.10 | 1.08 −1.26 2.62 | 0.85 | 0.00 |
| F39 | 3.21 | 2.22 −2.08 −1.02 | 0.67 | 0.00 |
| F30 | 3.22 | −1.42 1.03 −2.70 | 0.57 | 0.00 |
| F56 | 3.24 | 3.04 −0.45 1.03 | 0.66 | 0.00 |
| F50 | 3.55 | 2.12 2.62 1.12 | 0.77 | 0.00 |
| Pt91 | 3.67 | −1.60 −0.85 −3.20 | 0.32 | 0.00 |
| Pb101 | 3.88 | −2.51 −2.93 0.41 | 0.53 | 0.00 |
| C2 | 3.97 | −2.89 2.70 0.33 | 0.32 | 0.00 |
| Pb96 | 3.99 | 0.69 3.54 −1.69 | 0.57 | 0.00 |
| F28 | 4.35 | 2.77 −3.02 1.46 | 0.83 | 0.00 |
| F7 | 4.51 | 4.04 1.91 −0.62 | 0.47 | 0.00 |
| Se88 | 4.53 | 1.47 3.55 2.40 | 0.66 | 0.00 |
| F38 | 4.58 | 0.61 4.43 1.01 | 0.65 | 0.00 |
| F43 | 4.65 | −3.85 2.53 −0.57 | 0.32 | 0.00 |
| F51 | 4.78 | 2.30 2.31 3.50 | 0.61 | 0.00 |

These pairs are much closer than any of their kind in the perfect crystal: Pt–Se at 2.36 Å.

VASP's levels round the last filled one were these, in eV.

```
 spin component 1
 k-point     1 :       0.2300    0.2700   -0.3750
  band No.  band energies     occupation
    382      -0.2124      1.00000
    383      -0.0910      1.00000
    384      -0.0541      1.00000
    385       0.0899      1.00000
    386       0.1563      1.00000
    387       0.1749      1.00000
    388       0.8431      0.00000
    389       1.6989      0.00000
    390       2.0965      0.00000
    391       2.2846      0.00000
    392       2.3398      0.00000
    393       2.4747      0.00000
 spin component 2
 k-point     1 :       0.2300    0.2700   -0.3750
  band No.  band energies     occupation
    376      -0.2169      1.00000
    377      -0.0913      1.00000
    378      -0.0566      1.00000
    379       0.0883      1.00000
    380       0.1561      1.00000
    381       0.1728      1.00000
    382       0.8128      0.00000
    383       2.4207      0.00000
    384       2.8454      0.00000
    385       2.9460      0.00000
    386       2.9966      0.00000
    387       3.0367      0.00000
```

The mean potential at the atoms differs from the perfect cell's so that −0.062 eV is added to each, and the perfect cell's highest filled level, −0.242 eV, is taken away. The shares are from VASP's projections on the atoms.

| Spin | Band | Level (eV) | Filling | Atoms spanned | Largest shares |
|---|---|---|---|---|---|
| up | 384 | 0.13 | 1.00 | 3.6 | Pt93 50%, F71 9%, F63 8% |
| up | 385 | 0.27 | 1.00 | 3.4 | Pt93 50%, F37 15%, F66 8% |
| up | 386 | 0.34 | 1.00 | 2.9 | Pt93 56%, F37 14%, F66 9% |
| up | 387 | 0.36 | 1.00 | 3.4 | Pt90 50%, F64 12%, F61 12% |
| up | 388 | 1.02 | 0.00 | 5.3 | Pb99 40%, F54 9%, F72 8% |
| up | 389 | 1.88 | 0.00 | 2.2 | Mn85 66%, F8 12%, F46 7% |
| down | 378 | 0.12 | 1.00 | 3.5 | Pt93 51%, F71 9%, F63 8% |
| down | 379 | 0.27 | 1.00 | 3.4 | Pt93 51%, F37 16%, F66 8% |
| down | 380 | 0.34 | 1.00 | 3 | Pt93 55%, F37 13%, F66 9% |
| down | 381 | 0.35 | 1.00 | 3.5 | Pt90 49%, F61 12%, F64 12% |
| down | 382 | 0.99 | 0.00 | 5.2 | Pb99 40%, F54 9%, F72 8% |

VASP's potentials at the atoms were these, in eV.

```
       1 -61.2746       2 -61.3511       3 -82.9126       4 -82.0692       5 -83.0641
       6 -82.2544       7 -84.1841       8 -82.5505       9 -84.2882      10 -82.1991
      11 -82.6346      12 -83.5001      13 -82.7815      14 -83.7494      15 -83.0292
      16 -81.2030      17 -80.7249      18 -82.3517      19 -82.0282      20 -82.0519
      21 -82.2201      22 -81.9648      23 -82.5148      24 -81.5973      25 -82.9303
      26 -82.2382      27 -82.9294      28 -81.3606      29 -81.4120      30 -81.8949
      31 -82.4116      32 -84.3317      33 -82.1684      34 -84.2219      35 -83.5190
      36 -84.0059      37 -81.4339      38 -83.0175      39 -82.6677      40 -82.8667
      41 -82.6564      42 -82.4677      43 -84.3300      44 -82.1387      45 -84.4033
      46 -83.2079      47 -83.7676      48 -84.3808      49 -82.3891      50 -84.1069
      51 -83.0469      52 -80.9732      53 -80.9134      54 -82.3369      55 -82.3063
      56 -82.2970      57 -82.4137      58 -83.1204      59 -82.0585      60 -82.1304
      61 -81.4822      62 -82.0847      63 -82.1149      64 -81.4751      65 -81.8070
      66 -81.7633      67 -82.8786      68 -84.2184      69 -81.9345      70 -84.2128
      71 -81.9936      72 -82.4403      73 -81.8579      74 -82.5569      75 -50.6162
      76 -50.3374      77 -50.1049      78 -50.0696      79 -50.6998      80 -50.4006
      81 -50.2534      82 -50.2938      83 -91.0342      84 -91.5291      85 -81.6251
      86 -81.2184      87 -65.2794      88 -65.7733      89 -64.3459      90 -79.7083
      91 -80.3059      92 -79.8843      93 -79.5353      94-101.0858      95-101.3271
      96-101.1326      97-100.9853      98-100.9394      99-102.6903     100-100.8920
     101-101.0732
```

F48, 5.9 Å away, lies 2.1 V from the far atoms' median. So the alignment leaves out F48. Pb99, 7.0 Å away, lies 2.0 V from the far atoms' median. So the alignment leaves out F5, F35, F40, F46, F47, F54, F58, F67, F72 and Pb99. F54, 6.1 Å away, lies 1.5 V from the far atoms' median. So the alignment leaves out Pb97.

The point-charge model gives +3.122 eV for the images. Beyond 5.07 Å the 53 remaining far atoms' potentials differ from the model's by +0.009 V, with a scatter of 0.331 V. So E_corr = 3.122 − (+4)(0.009) = +3.085 eV.

E_defect − E_perfect = −1232.0532 − (−1215.3589) = −16.694 eV.

With the second sampling of k the same atoms gave this.

```
   1 F= -.12319715E+04 E0= -.12319715E+04  d E =-.191123E-49  mag=     6.0000
```

There the difference is −1231.9715 − (−1215.2737) = −16.698 eV. The error bar is √(0.003² + 1.324² + 0.003²), which is rounded to 1.33 eV.

Against the pure elements, with E_F = 0, E_f = −16.694 + (3.085) − (−14.159) + (+4)(−0.234) = −0.39 ± 1.33 eV. It becomes −0.39 − (−2.69) = 2.30 eV when fixed by the rival phases.

##### Charge +3

VASP printed this energy after each step of the relaxation, in eV, and then these last iterations.

```
   1 F= -.12291026E+04 E0= -.12290995E+04  d E =-.619942E-02  mag=     3.0474
   1 F= -.12298322E+04 E0= -.12298272E+04  d E =-.122983E+04  mag=     4.3369
   2 F= -.12301961E+04 E0= -.12301919E+04  d E =-.123020E+04  mag=     4.6261
   3 F= -.12303924E+04 E0= -.12303911E+04  d E =-.123039E+04  mag=     4.9100
   4 F= -.12305428E+04 E0= -.12305414E+04  d E =-.123054E+04  mag=     4.9667
   5 F= -.12305693E+04 E0= -.12305678E+04  d E =-.123057E+04  mag=     4.8076
   6 F= -.12306410E+04 E0= -.12306398E+04  d E =-.123064E+04  mag=     4.9729
   7 F= -.12306769E+04 E0= -.12306756E+04  d E =-.123068E+04  mag=     4.9999
   8 F= -.12307447E+04 E0= -.12307435E+04  d E =-.123074E+04  mag=     4.9997
   9 F= -.12308154E+04 E0= -.12308145E+04  d E =-.123082E+04  mag=     5.0019
  10 F= -.12308914E+04 E0= -.12308910E+04  d E =-.123089E+04  mag=     5.0000
  11 F= -.12307809E+04 E0= -.12307807E+04  d E =-.123078E+04  mag=     4.9994
  12 F= -.12309913E+04 E0= -.12309912E+04  d E =-.123099E+04  mag=     4.9996
  13 F= -.12309797E+04 E0= -.12309796E+04  d E =-.123098E+04  mag=     4.9996
  14 F= -.12310277E+04 E0= -.12310276E+04  d E =-.123103E+04  mag=     4.9987
  15 F= -.12310261E+04 E0= -.12310261E+04  d E =-.123103E+04  mag=     4.9990
  16 F= -.12310515E+04 E0= -.12310515E+04  d E =-.123105E+04  mag=     4.9996
  17 F= -.12310539E+04 E0= -.12310538E+04  d E =-.123105E+04  mag=     5.0002
  18 F= -.12310601E+04 E0= -.12310601E+04  d E =-.123106E+04  mag=     5.0001
  19 F= -.12310601E+04 E0= -.12310600E+04  d E =-.123106E+04  mag=     4.9997
  20 F= -.12310633E+04 E0= -.12310633E+04  d E =-.123106E+04  mag=     4.9999
  21 F= -.12310627E+04 E0= -.12310627E+04  d E =-.123106E+04  mag=     4.9994
  22 F= -.12310667E+04 E0= -.12310667E+04  d E =-.123107E+04  mag=     5.0001
  23 F= -.12310663E+04 E0= -.12310663E+04  d E =-.123107E+04  mag=     4.9992
  24 F= -.12310692E+04 E0= -.12310692E+04  d E =-.123107E+04  mag=     5.0000
  25 F= -.12310693E+04 E0= -.12310693E+04  d E =-.123107E+04  mag=     5.0005
  26 F= -.12310711E+04 E0= -.12310711E+04  d E =-.123107E+04  mag=     5.0000
  27 F= -.12310693E+04 E0= -.12310693E+04  d E =-.123107E+04  mag=     5.0004
  28 F= -.12310722E+04 E0= -.12310722E+04  d E =-.123107E+04  mag=     4.9998
  29 F= -.12310686E+04 E0= -.12310685E+04  d E =-.123107E+04  mag=     5.0000
   1 F= -.12310726E+04 E0= -.12310726E+04  d E =-.395547E-04  mag=     5.0001

       N       E                     dE             d eps       ncg     rms          rms(c)
...
DAV:   6    -0.123107586454E+04   -0.48809E-02   -0.87050E-02  1872   0.621E-01    0.619E-01
DAV:   7    -0.123107447400E+04    0.13905E-02   -0.87007E-03  1840   0.200E-01    0.444E-01
DAV:   8    -0.123107313503E+04    0.13390E-02   -0.10130E-02  1680   0.288E-01    0.328E-01
DAV:   9    -0.123107299438E+04    0.14065E-03   -0.31151E-03  1560   0.136E-01    0.275E-01
DAV:  10    -0.123107263408E+04    0.36030E-03   -0.84198E-04  1136   0.108E-01    0.858E-02
DAV:  11    -0.123107264034E+04   -0.62524E-05   -0.10702E-03  1456   0.107E-01
   1 F= -.12310726E+04 E0= -.12310726E+04  d E =-.395547E-04  mag=     5.0001

  free  energy   TOTEN  =     -1231.07264034 eV
  energy  without entropy=    -1231.07260078  energy(sigma->0) =    -1231.07262056
```

It started from PET-MAD's structure, with the bonds round one or two ions bent to hold the extra charge, slightly shaken. In 31 steps F fell by 1.97 eV, E0 ended at −1231.0726 eV, and the largest force ended at 0.063 eV/Å. The cell's moment is 5.00 μB, against 6.00 without the defect. The relaxation and the second sampling of k took 103 min of wall time on 16 CPU cores.

Its atoms are C 1 to 2, F 3 to 74, Na 75 to 82, Si 83 to 84, Mn 85 to 86, Se 87 to 89, Pt 90 to 93 and Pb 94 to 101. These are the relaxed atoms nearest to the defect, and any others that moved far, with the moments that VASP found in their spheres.

| Atom | From the defect (Å) | Offset x, y, z (Å) | Moved (Å) | Moment (μB) |
|---|---|---|---|---|
| Se89 (the defect's) | 0.00 | 0.00 0.00 0.00 |  | 0.00 |
| F25 | 1.83 | 1.08 0.47 −1.40 | 1.03 | 0.00 |
| F18 | 1.90 | −1.27 −0.80 1.17 | 0.57 | 0.00 |
| F27 | 1.97 | −1.14 −0.99 −1.26 | 0.88 | 0.00 |
| Pt92 | 2.35 | 1.51 −1.70 0.58 | 0.26 | −0.01 |
| F36 | 2.68 | −0.58 1.75 1.94 | 0.37 | 0.00 |
| F50 | 2.69 | 1.54 2.02 0.89 | 0.22 | 0.00 |
| F45 | 2.81 | −2.09 1.80 −0.50 | 0.32 | 0.00 |
| F41 | 3.06 | 1.22 −1.31 2.48 | 0.81 | 0.00 |
| F57 | 3.07 | 0.08 −3.04 0.40 | 0.65 | 0.00 |
| F56 | 3.18 | 3.05 −0.54 0.71 | 0.62 | 0.00 |
| F39 | 3.24 | 2.07 −2.18 −1.21 | 0.70 | 0.00 |
| F30 | 3.44 | −0.82 0.98 −3.19 | 0.28 | 0.00 |
| F13 | 3.60 | 0.63 −1.44 −3.23 | 0.54 | 0.00 |
| Pb96 | 3.86 | 0.64 3.30 −1.89 | 0.47 | 0.00 |
| Pb101 | 4.00 | −2.41 −3.17 0.34 | 0.51 | 0.00 |
| F28 | 4.33 | 2.77 −3.13 1.12 | 1.02 | −0.03 |
| Na79 | 4.51 | 3.37 0.01 2.99 | 0.31 | 0.00 |
| F47 | 4.62 | −3.10 −0.44 −3.39 | 0.38 | −0.01 |
| F43 | 4.85 | −4.16 2.37 −0.81 | 0.32 | 0.00 |
| F16 | 5.55 | 1.94 5.08 −1.12 | 0.33 | −0.05 |
| F54 | 5.86 | 5.49 −0.74 1.91 | 0.58 | −0.05 |

These pairs are much closer than any of their kind in the perfect crystal: Pt–Se at 2.35 Å.

VASP's levels round the last filled one were these, in eV.

```
 spin component 1
 k-point     1 :       0.2300    0.2700   -0.3750
  band No.  band energies     occupation
    382      -0.4311      1.00000
    383      -0.4111      1.00000
    384      -0.3400      1.00000
    385      -0.2743      1.00000
    386      -0.2185      1.00000
    387      -0.2008      0.99962
    388      -0.1057      0.00039
    389       1.6139      0.00000
    390       2.2600      0.00000
    391       2.2757      0.00000
    392       2.3754      0.00000
    393       2.3999      0.00000
 spin component 2
 k-point     1 :       0.2300    0.2700   -0.3750
  band No.  band energies     occupation
    377      -0.5018      1.00000
    378      -0.4658      1.00000
    379      -0.4249      1.00000
    380      -0.3493      1.00000
    381      -0.3198      1.00000
    382      -0.2234      1.00000
    383       1.6123      0.00000
    384       2.5358      0.00000
    385       2.6135      0.00000
    386       2.7346      0.00000
    387       2.7885      0.00000
    388       2.8924      0.00000
```

The mean potential at the atoms differs from the perfect cell's so that −0.113 eV is added to each, and the perfect cell's highest filled level, −0.242 eV, is taken away. The shares are from VASP's projections on the atoms.

| Spin | Band | Level (eV) | Filling | Atoms spanned | Largest shares |
|---|---|---|---|---|---|
| up | 387 | −0.07 | 1.00 | 9.9 | Pt90 24%, Pt91 16%, F64 6% |
| up | 388 | 0.02 | 0.00 | 11.2 | Pt90 22%, Pt93 14%, Pb97 7% |
| up | 389 | 1.74 | 0.00 | 4.7 | Se89 34%, Pt91 28%, F27 9% |
| down | 382 | −0.09 | 1.00 | 4.9 | Pt91 41%, F73 10%, F13 8% |
| down | 383 | 1.74 | 0.00 | 4.7 | Se89 34%, Pt91 28%, F27 9% |

The defect, or an ion beside it, has taken one or more electrons from the host, each of which leaves a hole. The orbital that holds the hole, or part of it, spans 11.2 atoms and lies near the valence band's edge, so the hole has gone to the band. From this start the defect doesn't localise that carrier, so this isn't counted as a charge state of its own. The carrier is taken as free, which leaves out any weaker binding.

##### Charge +2

VASP printed this energy after each step of the relaxation, in eV, and then these last iterations.

```
   1 F= -.12285057E+04 E0= -.12285015E+04  d E =-.834928E-02  mag=     5.9953
   1 F= -.12300475E+04 E0= -.12300466E+04  d E =-.189277E-02  mag=     6.0000
   1 F= -.12301360E+04 E0= -.12301303E+04  d E =-.113633E-01  mag=     6.4536
   1 F= -.12304217E+04 E0= -.12304184E+04  d E =-.671621E-02  mag=     5.9939
   1 F= -.12305214E+04 E0= -.12305180E+04  d E =-.671358E-02  mag=     6.0002
   1 F= -.12306019E+04 E0= -.12305997E+04  d E =-.437464E-02  mag=     6.0000
   1 F= -.12306027E+04 E0= -.12306004E+04  d E =-.459980E-02  mag=     6.0000
   1 F= -.12306251E+04 E0= -.12306249E+04  d E =-.123063E+04  mag=     6.0001
   2 F= -.12306871E+04 E0= -.12306871E+04  d E =-.123069E+04  mag=     6.0000
   3 F= -.12307381E+04 E0= -.12307381E+04  d E =-.123074E+04  mag=     6.0000
   4 F= -.12308002E+04 E0= -.12308002E+04  d E =-.123080E+04  mag=     6.0000
   5 F= -.12308710E+04 E0= -.12308710E+04  d E =-.123087E+04  mag=     6.0000
   6 F= -.12309308E+04 E0= -.12309308E+04  d E =-.123093E+04  mag=     6.0000
   7 F= -.12309956E+04 E0= -.12309956E+04  d E =-.123100E+04  mag=     6.0000
   8 F= -.12310399E+04 E0= -.12310399E+04  d E =-.123104E+04  mag=     6.0000
   9 F= -.12310507E+04 E0= -.12310507E+04  d E =-.123105E+04  mag=     6.0000
  10 F= -.12310761E+04 E0= -.12310761E+04  d E =-.123108E+04  mag=     6.0000
  11 F= -.12310908E+04 E0= -.12310908E+04  d E =-.123109E+04  mag=     6.0000
  12 F= -.12311003E+04 E0= -.12311003E+04  d E =-.123110E+04  mag=     6.0000
  13 F= -.12311054E+04 E0= -.12311054E+04  d E =-.123111E+04  mag=     6.0000
  14 F= -.12311113E+04 E0= -.12311113E+04  d E =-.123111E+04  mag=     6.0000
  15 F= -.12308293E+04 E0= -.12308293E+04  d E =-.123083E+04  mag=     6.0000
  16 F= -.12311095E+04 E0= -.12311095E+04  d E =-.123111E+04  mag=     6.0000
  17 F= -.12310939E+04 E0= -.12310939E+04  d E =-.123109E+04  mag=     6.0000
  18 F= -.12311147E+04 E0= -.12311147E+04  d E =-.123111E+04  mag=     6.0000
  19 F= -.12311167E+04 E0= -.12311167E+04  d E =-.123112E+04  mag=     6.0000
  20 F= -.12311209E+04 E0= -.12311209E+04  d E =-.123112E+04  mag=     6.0000
  21 F= -.12311150E+04 E0= -.12311150E+04  d E =-.123111E+04  mag=     6.0000
  22 F= -.12311237E+04 E0= -.12311237E+04  d E =-.123112E+04  mag=     6.0000
  23 F= -.12310613E+04 E0= -.12310613E+04  d E =-.123106E+04  mag=     6.0000
  24 F= -.12311246E+04 E0= -.12311246E+04  d E =-.123112E+04  mag=     6.0000
  25 F= -.12311101E+04 E0= -.12311101E+04  d E =-.123111E+04  mag=     6.0000
  26 F= -.12311228E+04 E0= -.12311228E+04  d E =-.123112E+04  mag=     6.0000
  27 F= -.12311190E+04 E0= -.12311190E+04  d E =-.123112E+04  mag=     6.0000
   1 F= -.12311198E+04 E0= -.12311198E+04  d E =-.378849E-28  mag=     6.0000

       N       E                     dE             d eps       ncg     rms          rms(c)
DAV:   1    -0.123111982578E+04   -0.12311E+04   -0.76628E-05   900   0.196E-02    0.220E-02
DAV:   2    -0.123111982367E+04    0.21069E-05   -0.14472E-05   900   0.119E-02    0.196E-02
DAV:   3    -0.123111982365E+04    0.24229E-07   -0.49150E-06   900   0.570E-03
   1 F= -.12311198E+04 E0= -.12311198E+04  d E =-.378849E-28  mag=     6.0000

  free  energy   TOTEN  =     -1231.11982365 eV
  energy  without entropy=    -1231.11982365  energy(sigma->0) =    -1231.11982365
```

It has 2 electrons more than the nominal charges would give. It started from PET-MAD's structure, with the bonds round one or two ions bent to hold the extra charge, slightly shaken. In 35 steps F fell by 2.61 eV, E0 ended at −1231.1198 eV, and the largest force ended at 0.221 eV/Å. The cell's moment is 6.00 μB, against 6.00 without the defect. The last 29 of those steps, a run of their own, and the second sampling of k took 56 min of wall time on 60 CPU cores.

Its atoms are C 1 to 2, F 3 to 74, Na 75 to 82, Si 83 to 84, Mn 85 to 86, Se 87 to 89, Pt 90 to 93 and Pb 94 to 101. These are the relaxed atoms nearest to the defect, and any others that moved far, with the moments that VASP found in their spheres.

| Atom | From the defect (Å) | Offset x, y, z (Å) | Moved (Å) | Moment (μB) |
|---|---|---|---|---|
| Se89 (the defect's) | 0.00 | 0.00 0.00 0.00 |  | 0.00 |
| F25 | 1.83 | 1.11 0.46 −1.38 | 1.01 | 0.00 |
| F18 | 1.90 | −1.28 −0.76 1.18 | 0.57 | 0.00 |
| F27 | 1.98 | −1.16 −1.00 −1.25 | 0.87 | 0.00 |
| Pt92 | 2.35 | 1.47 −1.72 0.61 | 0.30 | 0.00 |
| F50 | 2.67 | 1.51 2.01 0.91 | 0.21 | 0.00 |
| F36 | 2.70 | −0.61 1.78 1.94 | 0.35 | 0.00 |
| F45 | 2.83 | −2.13 1.80 −0.48 | 0.33 | 0.00 |
| F41 | 3.05 | 1.18 −1.29 2.50 | 0.80 | 0.00 |
| F57 | 3.06 | 0.02 −3.04 0.42 | 0.66 | 0.00 |
| F56 | 3.16 | 3.02 −0.57 0.75 | 0.61 | 0.00 |
| F39 | 3.24 | 2.05 −2.22 −1.17 | 0.68 | 0.00 |
| F30 | 3.41 | −0.84 0.99 −3.15 | 0.26 | 0.00 |
| F13 | 3.58 | 0.64 −1.43 −3.22 | 0.55 | 0.00 |
| Pb96 | 3.86 | 0.60 3.31 −1.90 | 0.47 | 0.00 |
| Pb101 | 4.03 | −2.51 −3.13 0.31 | 0.51 | 0.00 |
| F28 | 4.31 | 2.68 −3.15 1.21 | 0.90 | 0.00 |
| Na79 | 4.53 | 3.36 −0.03 3.04 | 0.32 | 0.00 |
| F47 | 4.61 | −3.11 −0.45 −3.37 | 0.38 | 0.00 |
| F43 | 4.89 | −4.17 2.43 −0.79 | 0.37 | 0.00 |
| F54 | 5.82 | 5.44 −0.68 1.94 | 0.63 | 0.00 |
| F67 | 6.85 | 4.84 −1.27 4.69 | 0.31 | 0.00 |

These pairs are much closer than any of their kind in the perfect crystal: Pt–Se at 2.35 Å.

VASP's levels round the last filled one were these, in eV.

```
 spin component 1
 k-point     1 :       0.2300    0.2700   -0.3750
  band No.  band energies     occupation
    383      -0.2160      1.00000
    384      -0.1660      1.00000
    385      -0.0744      1.00000
    386      -0.0277      1.00000
    387       0.0286      1.00000
    388       0.1757      1.00000
    389       1.5566      0.00000
    390       2.1960      0.00000
    391       2.2974      0.00000
    392       2.3082      0.00000
    393       2.4429      0.00000
    394       2.5438      0.00000
 spin component 2
 k-point     1 :       0.2300    0.2700   -0.3750
  band No.  band energies     occupation
    377      -0.2235      1.00000
    378      -0.1705      1.00000
    379      -0.0769      1.00000
    380      -0.0294      1.00000
    381       0.0276      1.00000
    382       0.1745      1.00000
    383       1.5581      0.00000
    384       2.5141      0.00000
    385       2.5803      0.00000
    386       2.8958      0.00000
    387       3.0492      0.00000
    388       3.0956      0.00000
```

The mean potential at the atoms differs from the perfect cell's so that −0.151 eV is added to each, and the perfect cell's highest filled level, −0.242 eV, is taken away. The shares are from VASP's projections on the atoms.

| Spin | Band | Level (eV) | Filling | Atoms spanned | Largest shares |
|---|---|---|---|---|---|
| up | 387 | 0.12 | 1.00 | 3.2 | Pt90 52%, F61 13%, F64 12% |
| up | 388 | 0.27 | 1.00 | 2.7 | Pt90 57%, F61 14%, F64 13% |
| up | 389 | 1.65 | 0.00 | 4.6 | Se89 37%, Pt91 24%, F27 10% |
| down | 381 | 0.12 | 1.00 | 3.2 | Pt90 53%, F61 13%, F64 12% |
| down | 382 | 0.27 | 1.00 | 2.7 | Pt90 57%, F61 14%, F64 13% |
| down | 383 | 1.65 | 0.00 | 4.6 | Se89 37%, Pt91 24%, F27 10% |

VASP's potentials at the atoms were these, in eV.

```
       1 -61.3825       2 -61.5489       3 -82.6405       4 -82.2809       5 -82.4648
       6 -82.3979       7 -84.3435       8 -82.1829       9 -84.3016      10 -82.2804
      11 -82.8581      12 -82.3210      13 -82.4367      14 -83.4578      15 -82.6839
      16 -81.0643      17 -80.8116      18 -83.0933      19 -82.2220      20 -82.0928
      21 -82.1944      22 -82.3805      23 -81.8807      24 -81.7951      25 -83.4429
      26 -82.0441      27 -85.0107      28 -81.8127      29 -81.6405      30 -82.2517
      31 -82.3235      32 -84.4965      33 -81.9683      34 -84.3256      35 -83.1134
      36 -82.2956      37 -81.6879      38 -82.7464      39 -82.8860      40 -82.1768
      41 -82.9693      42 -82.2412      43 -84.5130      44 -82.2921      45 -84.5543
      46 -82.1881      47 -82.1870      48 -82.8202      49 -82.4532      50 -83.7275
      51 -82.4903      52 -81.0783      53 -81.1039      54 -81.0255      55 -82.1268
      56 -82.4973      57 -82.5759      58 -82.1335      59 -82.0401      60 -81.7974
      61 -81.4794      62 -82.2465      63 -82.2212      64 -81.5386      65 -81.4974
      66 -82.0750      67 -82.1331      68 -84.2886      69 -81.9627      70 -84.4145
      71 -82.1637      72 -82.2771      73 -82.2768      74 -82.6230      75 -50.7681
      76 -50.4269      77 -50.4401      78 -50.1230      79 -50.6563      80 -50.2198
      81 -50.2270      82 -50.1551      83 -91.2705      84 -91.1198      85 -81.1824
      86 -81.3056      87 -64.8870      88 -65.0809      89 -64.9098      90 -79.5720
      91 -80.2795      92 -80.4274      93 -79.7393      94-101.0401      95-101.3704
      96-101.3312      97-100.9489      98-101.1395      99-100.7335     100-100.9950
     101-101.2500
```

The point-charge model gives +0.781 eV for the images. Beyond 5.07 Å the 62 far atoms' potentials differ from the model's by −0.128 V, with a scatter of 0.155 V. So E_corr = 0.781 − (+2)(−0.128) = +1.037 eV.

E_defect − E_perfect = −1231.1198 − (−1215.3589) = −15.761 eV.

With the second sampling of k the same atoms gave this.

```
   1 F= -.12310402E+04 E0= -.12310402E+04  d E =-.891422E-13  mag=     6.0000
```

There the difference is −1231.0402 − (−1215.2737) = −15.766 eV. The error bar is √(0.006² + 0.309² + 0.011²), which is rounded to 0.31 eV.

Against the pure elements, with E_F = 0, E_f = −15.761 + (1.037) − (−14.159) + (+2)(−0.234) = −1.03 ± 0.31 eV. It becomes −1.03 − (−2.69) = 1.66 eV when fixed by the rival phases.

##### Its transition levels

Of these states, that at +2 is lowest for every Fermi level in the gap.

#### The Se-on-Na antisite, on site Na4

##### Charge +3

VASP printed this energy after each step of the relaxation, in eV, and then these last iterations.

```
   1 F= -.12192186E+04 E0= -.12192143E+04  d E =-.863266E-02  mag=     3.9315
   1 F= -.12207026E+04 E0= -.12207000E+04  d E =-.122070E+04  mag=     4.0000
   2 F= -.12217701E+04 E0= -.12217652E+04  d E =-.122177E+04  mag=     5.3820
   3 F= -.12212113E+04 E0= -.12212113E+04  d E =-.122121E+04  mag=     6.0000
   4 F= -.12223039E+04 E0= -.12223039E+04  d E =-.122230E+04  mag=     6.0000
   5 F= -.12229190E+04 E0= -.12229190E+04  d E =-.122292E+04  mag=     6.0000
   6 F= -.12233621E+04 E0= -.12233621E+04  d E =-.122336E+04  mag=     6.0000
   7 F= -.12235725E+04 E0= -.12235725E+04  d E =-.122357E+04  mag=     6.0000
   8 F= -.12237379E+04 E0= -.12237379E+04  d E =-.122374E+04  mag=     6.0000
   9 F= -.12238203E+04 E0= -.12238203E+04  d E =-.122382E+04  mag=     6.0000
  10 F= -.12238894E+04 E0= -.12238894E+04  d E =-.122389E+04  mag=     6.0000
  11 F= -.12239765E+04 E0= -.12239765E+04  d E =-.122398E+04  mag=     6.0000
  12 F= -.12240467E+04 E0= -.12240467E+04  d E =-.122405E+04  mag=     6.0000
  13 F= -.12240888E+04 E0= -.12240888E+04  d E =-.122409E+04  mag=     6.0000
  14 F= -.12241183E+04 E0= -.12241183E+04  d E =-.122412E+04  mag=     6.0000
  15 F= -.12241267E+04 E0= -.12241267E+04  d E =-.122413E+04  mag=     6.0000
  16 F= -.12241460E+04 E0= -.12241460E+04  d E =-.122415E+04  mag=     6.0000
  17 F= -.12241689E+04 E0= -.12241689E+04  d E =-.122417E+04  mag=     6.0000
  18 F= -.12241812E+04 E0= -.12241812E+04  d E =-.122418E+04  mag=     6.0000
  19 F= -.12241927E+04 E0= -.12241927E+04  d E =-.122419E+04  mag=     6.0000
  20 F= -.12242028E+04 E0= -.12242028E+04  d E =-.122420E+04  mag=     6.0000
  21 F= -.12241683E+04 E0= -.12241683E+04  d E =-.122417E+04  mag=     6.0000
  22 F= -.12242126E+04 E0= -.12242126E+04  d E =-.122421E+04  mag=     6.0000
  23 F= -.12241545E+04 E0= -.12241545E+04  d E =-.122415E+04  mag=     6.0000
   1 F= -.12242135E+04 E0= -.12242135E+04  d E =-.216891E-15  mag=     6.0000

       N       E                     dE             d eps       ncg     rms          rms(c)
DAV:   1    -0.122421353070E+04   -0.12242E+04   -0.38197E-04   832   0.524E-02    0.159E-02
DAV:   2    -0.122421354414E+04   -0.13445E-04   -0.96289E-05   884   0.328E-02    0.167E-02
DAV:   3    -0.122421354684E+04   -0.26983E-05   -0.41459E-05   856   0.182E-02
   1 F= -.12242135E+04 E0= -.12242135E+04  d E =-.216891E-15  mag=     6.0000

  free  energy   TOTEN  =     -1224.21354684 eV
  energy  without entropy=    -1224.21354684  energy(sigma->0) =    -1224.21354684
```

At this charge every ion could keep its nominal one. It started from the perfect crystal's positions, slightly shaken. In 25 steps F fell by 4.99 eV, E0 ended at −1224.2135 eV, and the largest force ended at 0.156 eV/Å. The cell's moment is 6.00 μB, against 6.00 without the defect. The relaxation and the second sampling of k took 174 min of wall time on 16 CPU cores.

Its atoms are C 1 to 2, F 3 to 74, Na 75 to 81, Si 82 to 83, Mn 84 to 85, Se 86 to 88, Pt 89 to 92 and Pb 93 to 100. These are the relaxed atoms nearest to the defect, and any others that moved far, with the moments that VASP found in their spheres.

| Atom | From the defect (Å) | Offset x, y, z (Å) | Moved (Å) | Moment (μB) |
|---|---|---|---|---|
| Se86 (the defect's) | 0.00 | 0.00 0.00 0.00 | 0.12 | 0.00 |
| F19 | 1.74 | 1.67 0.44 0.24 | 0.63 | 0.00 |
| F53 | 1.83 | −0.25 0.91 1.57 | 0.50 | 0.00 |
| F15 | 1.88 | 0.56 −0.74 −1.63 | 0.76 | 0.00 |
| F59 | 1.90 | −0.06 1.62 −0.98 | 0.39 | 0.00 |
| F30 | 2.05 | 0.65 −1.62 1.06 | 0.13 | 0.00 |
| F58 | 2.37 | −2.16 −0.31 −0.93 | 0.25 | 0.00 |
| F47 | 3.41 | −1.65 −2.96 0.33 | 0.15 | 0.00 |
| F42 | 3.51 | −3.27 1.04 0.71 | 0.12 | 0.00 |
| Pt90 | 3.65 | 0.12 −3.55 0.83 | 0.10 | 0.00 |
| Mn85 | 3.75 | −0.40 3.57 −1.06 | 0.18 | 2.90 |
| F69 | 3.75 | 0.11 3.70 0.64 | 0.17 | 0.02 |
| Se87 | 3.76 | −0.57 0.74 −3.64 | 0.21 | 0.00 |
| F35 | 3.80 | 0.56 −3.60 −1.08 | 0.09 | 0.00 |
| F29 | 3.97 | 3.53 1.07 −1.46 | 0.35 | 0.00 |
| Pb95 | 3.97 | 2.65 0.11 2.96 | 0.72 | 0.00 |
| Pb97 | 4.17 | −2.31 2.77 2.09 | 0.45 | 0.00 |
| F12 | 4.56 | 0.82 1.80 −4.11 | 0.40 | 0.00 |
| F16 | 5.40 | 3.86 1.94 3.24 | 0.52 | 0.00 |
| F20 | 6.25 | 2.06 −3.14 −4.99 | 0.53 | 0.00 |
| F61 | 6.33 | −4.75 −2.55 3.31 | 0.39 | 0.00 |
| F64 | 6.41 | −3.20 3.83 −4.02 | 0.44 | 0.00 |
| F18 | 6.73 | 4.32 −3.48 −3.80 | 0.45 | 0.00 |

VASP's levels round the last filled one were these, in eV.

```
 spin component 1
 k-point     1 :       0.2300    0.2700   -0.3750
  band No.  band energies     occupation
    379      -0.1212      1.00000
    380      -0.0760      1.00000
    381      -0.0591      1.00000
    382      -0.0009      1.00000
    383       0.0314      1.00000
    384       0.0771      1.00000
    385       1.1946      0.00000
    386       2.0452      0.00000
    387       2.2327      0.00000
    388       2.4136      0.00000
    389       2.4683      0.00000
    390       2.8424      0.00000
 spin component 2
 k-point     1 :       0.2300    0.2700   -0.3750
  band No.  band energies     occupation
    373      -0.1217      1.00000
    374      -0.0782      1.00000
    375      -0.0598      1.00000
    376      -0.0039      1.00000
    377       0.0276      1.00000
    378       0.0760      1.00000
    379       2.3770      0.00000
    380       2.7661      0.00000
    381       2.8010      0.00000
    382       2.8487      0.00000
    383       2.9110      0.00000
    384       2.9871      0.00000
```

The mean potential at the atoms differs from the perfect cell's so that 0.000 eV is added to each, and the perfect cell's highest filled level, −0.242 eV, is taken away. The shares are from VASP's projections on the atoms.

| Spin | Band | Level (eV) | Filling | Atoms spanned | Largest shares |
|---|---|---|---|---|---|
| up | 379 | 0.12 | 1.00 | 2.8 | Pt91 57%, F28 15%, F25 9% |
| up | 380 | 0.17 | 1.00 | 5.5 | Pt89 37%, Pt92 16%, F61 8% |
| up | 381 | 0.18 | 1.00 | 3 | Pt91 54%, F28 15%, F25 10% |
| up | 382 | 0.24 | 1.00 | 4.1 | Pt92 48%, F37 7%, F11 6% |
| up | 383 | 0.27 | 1.00 | 5.5 | Pt92 38%, Pt89 13%, F63 7% |
| up | 384 | 0.32 | 1.00 | 3.9 | Pt92 48%, F37 10%, F66 6% |
| up | 385 | 1.44 | 0.00 | 2.3 | Mn85 64%, F31 14%, Se86 4% |
| down | 373 | 0.12 | 1.00 | 2.8 | Pt91 57%, F28 15%, F25 9% |
| down | 374 | 0.16 | 1.00 | 5.6 | Pt89 36%, Pt92 18%, F61 8% |
| down | 375 | 0.18 | 1.00 | 2.9 | Pt91 55%, F28 15%, F25 10% |
| down | 376 | 0.24 | 1.00 | 4.1 | Pt92 47%, F37 7%, F11 6% |
| down | 377 | 0.27 | 1.00 | 5.4 | Pt92 39%, Pt89 13%, F63 7% |
| down | 378 | 0.32 | 1.00 | 3.9 | Pt92 48%, F37 10%, F66 7% |
| down | 379 | 2.62 | 0.00 | 3.9 | Pt90 46%, F73 12%, Se86 10% |

VASP's potentials at the atoms were these, in eV.

```
       1 -61.5317       2 -61.4016       3 -82.6821       4 -82.9238       5 -82.5293
       6 -82.9057       7 -84.6259       8 -82.1338       9 -84.4258      10 -82.4453
      11 -82.2704      12 -82.8039      13 -82.7157      14 -84.2134      15 -83.2646
      16 -81.2060      17 -80.9509      18 -81.2648      19 -84.7672      20 -82.4575
      21 -82.3667      22 -83.5533      23 -81.9577      24 -83.0524      25 -81.8606
      26 -82.0410      27 -82.3982      28 -81.5867      29 -82.7045      30 -84.0086
      31 -82.9903      32 -84.3541      33 -81.9301      34 -84.4046      35 -82.3752
      36 -82.0459      37 -81.6851      38 -82.5879      39 -82.3727      40 -82.1435
      41 -82.6922      42 -82.3023      43 -84.3609      44 -82.4888      45 -84.3430
      46 -82.1960      47 -82.5824      48 -82.4365      49 -82.3460      50 -83.6919
      51 -82.7356      52 -81.0576      53 -83.4047      54 -80.9850      55 -82.3991
      56 -82.4614      57 -82.5771      58 -82.5614      59 -84.4554      60 -81.9106
      61 -81.6892      62 -82.4534      63 -82.1196      64 -81.8247      65 -81.6038
      66 -81.8935      67 -82.1489      68 -84.4341      69 -82.3060      70 -84.3391
      71 -82.2542      72 -82.7204      73 -82.5827      74 -84.4029      75 -50.9987
      76 -50.4363      77 -50.3664      78 -50.6223      79 -50.1921      80 -50.3299
      81 -50.0864      82 -92.1582      83 -91.2490      84 -81.2172      85 -81.7874
      86 -66.1480      87 -65.6189      88 -64.9217      89 -79.7357      90 -80.2003
      91 -79.7252      92 -79.6026      93-101.0950      94-100.9092      95-101.7263
      96-100.7681      97-101.1652      98-100.8150      99-101.1810     100-101.1141
```

F74, 5.3 Å away, lies 1.7 V from the far atoms' median. So the alignment leaves out F74.

The point-charge model gives +1.756 eV for the images. Beyond 5.07 Å the 58 remaining far atoms' potentials differ from the model's by +0.018 V, with a scatter of 0.247 V. So E_corr = 1.756 − (+3)(0.018) = +1.703 eV.

E_defect − E_perfect = −1224.2135 − (−1215.3589) = −8.855 eV.

With the second sampling of k the same atoms gave this.

```
   1 F= -.12241347E+04 E0= -.12241347E+04  d E =-.180359E-22  mag=     6.0000
```

There the difference is −1224.1347 − (−1215.2737) = −8.861 eV. The error bar is √(0.006² + 0.741² + 0.011²), which is rounded to 0.74 eV.

Against the pure elements, with E_F = 0, E_f = −8.855 + (1.703) + (−3.278) − (−14.159) + (+3)(−0.234) = 3.03 ± 0.74 eV. It becomes 3.03 + (−4.61) − (−2.69) = 1.10 eV when fixed by the rival phases.

##### Charge +2

VASP printed this energy after each step of the relaxation, in eV, and then these last iterations.

```
   1 F= -.12181080E+04 E0= -.12181034E+04  d E =-.924450E-02  mag=     4.9993
   1 F= -.12198595E+04 E0= -.12198538E+04  d E =-.121986E+04  mag=     4.5628
   2 F= -.12213284E+04 E0= -.12213284E+04  d E =-.122133E+04  mag=     4.5796
   3 F= -.12213034E+04 E0= -.12213034E+04  d E =-.122130E+04  mag=     4.9993
   4 F= -.12216486E+04 E0= -.12216486E+04  d E =-.122165E+04  mag=     4.9993
   5 F= -.12217831E+04 E0= -.12217831E+04  d E =-.122178E+04  mag=     4.9999
   6 F= -.12220942E+04 E0= -.12220942E+04  d E =-.122209E+04  mag=     4.9998
   7 F= -.12221878E+04 E0= -.12221878E+04  d E =-.122219E+04  mag=     5.0006
   8 F= -.12223775E+04 E0= -.12223775E+04  d E =-.122238E+04  mag=     5.0005
   9 F= -.12224138E+04 E0= -.12224138E+04  d E =-.122241E+04  mag=     4.9992
  10 F= -.12224873E+04 E0= -.12224873E+04  d E =-.122249E+04  mag=     4.9998
  11 F= -.12225167E+04 E0= -.12225167E+04  d E =-.122252E+04  mag=     4.9993
  12 F= -.12225493E+04 E0= -.12225493E+04  d E =-.122255E+04  mag=     5.0001
  13 F= -.12225717E+04 E0= -.12225717E+04  d E =-.122257E+04  mag=     4.9996
  14 F= -.12225901E+04 E0= -.12225901E+04  d E =-.122259E+04  mag=     4.9996
  15 F= -.12226087E+04 E0= -.12226087E+04  d E =-.122261E+04  mag=     5.0005
  16 F= -.12226202E+04 E0= -.12226202E+04  d E =-.122262E+04  mag=     4.9992
  17 F= -.12226273E+04 E0= -.12226273E+04  d E =-.122263E+04  mag=     5.0002
  18 F= -.12226333E+04 E0= -.12226333E+04  d E =-.122263E+04  mag=     4.9999
  19 F= -.12226410E+04 E0= -.12226410E+04  d E =-.122264E+04  mag=     5.0000
  20 F= -.12226467E+04 E0= -.12226467E+04  d E =-.122265E+04  mag=     5.0002
  21 F= -.12226506E+04 E0= -.12226506E+04  d E =-.122265E+04  mag=     4.9999
  22 F= -.12226520E+04 E0= -.12226520E+04  d E =-.122265E+04  mag=     4.9997
  23 F= -.12226537E+04 E0= -.12226537E+04  d E =-.122265E+04  mag=     4.9998
  24 F= -.12226558E+04 E0= -.12226558E+04  d E =-.122266E+04  mag=     5.0000
  25 F= -.12226580E+04 E0= -.12226580E+04  d E =-.122266E+04  mag=     5.0001
   1 F= -.12226598E+04 E0= -.12226598E+04  d E =-.697202E-17  mag=     5.0000

       N       E                     dE             d eps       ncg     rms          rms(c)
...
DAV:   5    -0.122266388600E+04   -0.94390E-02   -0.10807E-01  1720   0.720E-01    0.494E-01
DAV:   6    -0.122266179544E+04    0.20906E-02   -0.13969E-02  1932   0.289E-01    0.292E-01
DAV:   7    -0.122266111632E+04    0.67912E-03   -0.27452E-03  1696   0.144E-01    0.200E-01
DAV:   8    -0.122266033643E+04    0.77989E-03   -0.11515E-03  1448   0.153E-01    0.896E-02
DAV:   9    -0.122265991124E+04    0.42520E-03   -0.99032E-04  1344   0.144E-01    0.461E-02
DAV:  10    -0.122265984881E+04    0.62429E-04   -0.10681E-03  1408   0.105E-01
   1 F= -.12226598E+04 E0= -.12226598E+04  d E =-.697202E-17  mag=     5.0000

  free  energy   TOTEN  =     -1222.65984881 eV
  energy  without entropy=    -1222.65984881  energy(sigma->0) =    -1222.65984881
```

It has 1 electron more than the nominal charges would give. It started from the perfect crystal's positions, with the bonds round one or two ions bent to hold the extra charge, slightly shaken. In 27 steps F fell by 4.55 eV, E0 ended at −1222.6599 eV, and the largest force ended at 0.059 eV/Å. The cell's moment is 5.00 μB, against 6.00 without the defect. The relaxation and the second sampling of k took 84 min of wall time on 16 CPU cores.

Its atoms are C 1 to 2, F 3 to 74, Na 75 to 81, Si 82 to 83, Mn 84 to 85, Se 86 to 88, Pt 89 to 92 and Pb 93 to 100. These are the relaxed atoms nearest to the defect, and any others that moved far, with the moments that VASP found in their spheres.

| Atom | From the defect (Å) | Offset x, y, z (Å) | Moved (Å) | Moment (μB) |
|---|---|---|---|---|
| Se86 (the defect's) | 0.00 | 0.00 0.00 0.00 | 0.19 | −0.55 |
| F53 | 1.84 | −0.03 0.92 1.59 | 0.39 | −0.05 |
| F59 | 1.91 | 0.00 1.65 −0.96 | 0.28 | −0.03 |
| F15 | 1.96 | 0.17 −0.83 −1.77 | 0.55 | −0.03 |
| F30 | 2.07 | 0.52 −1.66 1.12 | 0.10 | −0.01 |
| F19 | 2.53 | 2.42 0.65 0.35 | 0.61 | −0.06 |
| F58 | 2.58 | −2.42 −0.26 −0.88 | 0.30 | −0.04 |
| F47 | 3.47 | −1.78 −2.96 0.41 | 0.12 | 0.00 |
| F4 | 3.52 | 3.07 −1.13 −1.29 | 0.32 | 0.00 |
| Pt90 | 3.69 | −0.01 −3.58 0.90 | 0.06 | −0.01 |
| Se87 | 3.74 | −0.76 0.71 −3.59 | 0.18 | 0.00 |
| Mn85 | 3.74 | −0.50 3.55 −1.06 | 0.13 | 2.90 |
| F35 | 3.78 | 0.43 −3.61 −1.01 | 0.09 | 0.00 |
| F69 | 3.79 | −0.04 3.73 0.65 | 0.13 | 0.02 |
| Pb95 | 3.80 | 2.46 0.10 2.89 | 0.64 | 0.00 |
| Pb97 | 4.21 | −2.44 2.72 2.09 | 0.40 | 0.00 |
| F12 | 4.46 | 0.67 1.72 −4.06 | 0.33 | 0.00 |
| F6 | 4.89 | 4.73 0.92 0.85 | 0.60 | 0.00 |
| F32 | 5.16 | 2.81 −0.61 −4.28 | 0.31 | 0.00 |
| F16 | 5.20 | 3.64 1.97 3.16 | 0.41 | 0.00 |
| F20 | 6.06 | 1.94 −3.14 −4.81 | 0.44 | 0.00 |
| F7 | 6.21 | 5.14 −0.68 3.42 | 0.30 | 0.00 |
| F64 | 6.42 | −3.37 3.80 −3.93 | 0.41 | 0.00 |
| F61 | 6.43 | −4.83 −2.51 3.44 | 0.32 | 0.00 |

VASP's levels round the last filled one were these, in eV.

```
 spin component 1
 k-point     1 :       0.2300    0.2700   -0.3750
  band No.  band energies     occupation
    379      -0.1696      1.00000
    380      -0.1620      1.00000
    381      -0.1212      1.00000
    382      -0.0289      1.00000
    383       0.0040      1.00000
    384       0.0622      1.00000
    385       1.1331      0.00000
    386       1.7055      0.00000
    387       1.9498      0.00000
    388       2.2772      0.00000
    389       2.4157      0.00000
    390       2.4952      0.00000
 spin component 2
 k-point     1 :       0.2300    0.2700   -0.3750
  band No.  band energies     occupation
    374      -0.1635      1.00000
    375      -0.1222      1.00000
    376      -0.0304      1.00000
    377      -0.0105      1.00000
    378       0.0002      1.00000
    379       0.0615      1.00000
    380       2.2427      0.00000
    381       2.6921      0.00000
    382       2.6986      0.00000
    383       2.7780      0.00000
    384       2.8660      0.00000
    385       2.9130      0.00000
```

The mean potential at the atoms differs from the perfect cell's so that −0.037 eV is added to each, and the perfect cell's highest filled level, −0.242 eV, is taken away. The shares are from VASP's projections on the atoms.

| Spin | Band | Level (eV) | Filling | Atoms spanned | Largest shares |
|---|---|---|---|---|---|
| up | 382 | 0.18 | 1.00 | 3.2 | Pt92 53%, F37 10%, F66 8% |
| up | 383 | 0.21 | 1.00 | 4.5 | Pt92 44%, F11 8%, F71 7% |
| up | 384 | 0.27 | 1.00 | 3.7 | Pt92 49%, F37 10%, F49 7% |
| up | 385 | 1.34 | 0.00 | 2.4 | Mn85 62%, F31 14%, Se86 7% |
| up | 386 | 1.91 | 0.00 | 3 | Se86 56%, Pt90 9%, F19 6% |
| down | 376 | 0.17 | 1.00 | 3.2 | Pt92 54%, F37 10%, F66 8% |
| down | 377 | 0.19 | 1.00 | 6.5 | Se86 32%, Pt92 20%, F19 6% |
| down | 378 | 0.20 | 1.00 | 7.6 | Pt92 29%, Se86 17%, F11 5% |
| down | 379 | 0.27 | 1.00 | 3.8 | Pt92 49%, F37 10%, F49 7% |
| down | 380 | 2.45 | 0.00 | 4.3 | Pt90 43%, Mn85 12%, Se86 12% |

VASP's potentials at the atoms were these, in eV.

```
       1 -61.6003       2 -61.5887       3 -82.7214       4 -82.1714       5 -82.6244
       6 -82.3204       7 -84.6470       8 -82.1450       9 -84.5024      10 -82.5297
      11 -82.2575      12 -82.8172      13 -82.8990      14 -84.2300      15 -82.8640
      16 -81.1986      17 -81.0036      18 -81.1106      19 -82.6206      20 -82.5330
      21 -82.4834      22 -82.4657      23 -81.9313      24 -82.2035      25 -81.8682
      26 -82.0591      27 -82.5565      28 -81.6381      29 -81.7010      30 -83.9835
      31 -83.0057      32 -84.5277      33 -81.9376      34 -84.4841      35 -82.5395
      36 -82.0490      37 -81.7653      38 -82.5005      39 -82.4578      40 -82.2069
      41 -82.6834      42 -82.4513      43 -84.5654      44 -82.5992      45 -84.4925
      46 -82.2062      47 -82.6990      48 -82.3253      49 -82.2869      50 -83.5422
      51 -82.5246      52 -81.1986      53 -83.4819      54 -81.0068      55 -82.3567
      56 -82.5686      57 -82.6889      58 -82.2763      59 -84.4012      60 -81.9870
      61 -81.7851      62 -82.5752      63 -82.1782      64 -81.9478      65 -81.6710
      66 -81.9032      67 -82.1877      68 -84.5102      69 -82.3864      70 -84.5251
      71 -82.2680      72 -82.7901      73 -82.7266      74 -84.3924      75 -51.0051
      76 -50.4264      77 -50.3342      78 -50.6745      79 -50.3085      80 -50.4560
      81 -50.0621      82 -91.3763      83 -91.2729      84 -81.2076      85 -81.8635
      86 -64.8044      87 -65.6609      88 -64.8323      89 -79.8374      90 -80.3267
      91 -79.7987      92 -79.6342      93-100.9818      94-100.8408      95-101.5778
      96-100.9014      97-101.3814      98-100.8657      99-101.2956     100-101.1352
```

F74, 5.4 Å away, lies 1.7 V from the far atoms' median. So the alignment leaves out F74.

The point-charge model gives +0.781 eV for the images. Beyond 5.07 Å the 57 remaining far atoms' potentials differ from the model's by −0.048 V, with a scatter of 0.167 V. So E_corr = 0.781 − (+2)(−0.048) = +0.877 eV.

E_defect − E_perfect = −1222.6599 − (−1215.3589) = −7.301 eV.

With the second sampling of k the same atoms gave this.

```
   1 F= -.12225786E+04 E0= -.12225786E+04  d E =-.929413E-19  mag=     4.9999
```

There the difference is −1222.5786 − (−1215.2737) = −7.305 eV. The error bar is √(0.004² + 0.334² + 0.002²), which is rounded to 0.34 eV.

Against the pure elements, with E_F = 0, E_f = −7.301 + (0.877) + (−3.278) − (−14.159) + (+2)(−0.234) = 3.99 ± 0.34 eV. It becomes 3.99 + (−4.61) − (−2.69) = 2.06 eV when fixed by the rival phases.

##### Charge +1

VASP printed this energy after each step of the relaxation, in eV, and then these last iterations.

```
   1 F= -.12181630E+04 E0= -.12181623E+04  d E =-.143169E-02  mag=     8.0000
   1 F= -.12198323E+04 E0= -.12198323E+04  d E =-.121983E+04  mag=     8.0000
   2 F= -.12198021E+04 E0= -.12198021E+04  d E =-.121980E+04  mag=     8.0000
   3 F= -.12202309E+04 E0= -.12202309E+04  d E =-.122023E+04  mag=     8.0000
   4 F= -.12204515E+04 E0= -.12204515E+04  d E =-.122045E+04  mag=     8.0000
   5 F= -.12206202E+04 E0= -.12206202E+04  d E =-.122062E+04  mag=     8.0000
   6 F= -.12212524E+04 E0= -.12212524E+04  d E =-.122125E+04  mag=     8.0000
   7 F= -.12208790E+04 E0= -.12208790E+04  d E =-.122088E+04  mag=     8.0000
   8 F= -.12213968E+04 E0= -.12213968E+04  d E =-.122140E+04  mag=     8.0000
   9 F= -.12215628E+04 E0= -.12215628E+04  d E =-.122156E+04  mag=     8.0000
  10 F= -.12216990E+04 E0= -.12216990E+04  d E =-.122170E+04  mag=     8.0000
  11 F= -.12218408E+04 E0= -.12218408E+04  d E =-.122184E+04  mag=     8.0000
  12 F= -.12218931E+04 E0= -.12218931E+04  d E =-.122189E+04  mag=     8.0000
  13 F= -.12219258E+04 E0= -.12219258E+04  d E =-.122193E+04  mag=     8.0000
  14 F= -.12219698E+04 E0= -.12219698E+04  d E =-.122197E+04  mag=     8.0000
  15 F= -.12219967E+04 E0= -.12219967E+04  d E =-.122200E+04  mag=     8.0000
  16 F= -.12220259E+04 E0= -.12220259E+04  d E =-.122203E+04  mag=     8.0000
  17 F= -.12220580E+04 E0= -.12220580E+04  d E =-.122206E+04  mag=     8.0000
  18 F= -.12220949E+04 E0= -.12220949E+04  d E =-.122209E+04  mag=     8.0000
  19 F= -.12221213E+04 E0= -.12221213E+04  d E =-.122212E+04  mag=     8.0000
  20 F= -.12221474E+04 E0= -.12221474E+04  d E =-.122215E+04  mag=     8.0000
  21 F= -.12221669E+04 E0= -.12221669E+04  d E =-.122217E+04  mag=     8.0000
  22 F= -.12221925E+04 E0= -.12221925E+04  d E =-.122219E+04  mag=     8.0000
  23 F= -.12222177E+04 E0= -.12222177E+04  d E =-.122222E+04  mag=     8.0000
  24 F= -.12222383E+04 E0= -.12222383E+04  d E =-.122224E+04  mag=     8.0000
  25 F= -.12221919E+04 E0= -.12221919E+04  d E =-.122219E+04  mag=     8.0000
  26 F= -.12222577E+04 E0= -.12222577E+04  d E =-.122226E+04  mag=     8.0000
  27 F= -.12222353E+04 E0= -.12222353E+04  d E =-.122224E+04  mag=     8.0000
  28 F= -.12222758E+04 E0= -.12222758E+04  d E =-.122228E+04  mag=     8.0000
  29 F= -.12222820E+04 E0= -.12222820E+04  d E =-.122228E+04  mag=     8.0000
  30 F= -.12222990E+04 E0= -.12222990E+04  d E =-.122230E+04  mag=     8.0000
  31 F= -.12222755E+04 E0= -.12222755E+04  d E =-.122228E+04  mag=     8.0000
  32 F= -.12223113E+04 E0= -.12223113E+04  d E =-.122231E+04  mag=     8.0000
  33 F= -.12223117E+04 E0= -.12223117E+04  d E =-.122231E+04  mag=     8.0000
  34 F= -.12223016E+04 E0= -.12223016E+04  d E =-.122230E+04  mag=     8.0000
  35 F= -.12223152E+04 E0= -.12223152E+04  d E =-.122232E+04  mag=     8.0000
  36 F= -.12223041E+04 E0= -.12223041E+04  d E =-.122230E+04  mag=     8.0000
  37 F= -.12223232E+04 E0= -.12223232E+04  d E =-.122232E+04  mag=     8.0000
  38 F= -.12223265E+04 E0= -.12223265E+04  d E =-.122233E+04  mag=     8.0000
  39 F= -.12223296E+04 E0= -.12223296E+04  d E =-.122233E+04  mag=     8.0000
  40 F= -.12222268E+04 E0= -.12222268E+04  d E =-.122223E+04  mag=     8.0000
  41 F= -.12223320E+04 E0= -.12223320E+04  d E =-.122233E+04  mag=     8.0000
  42 F= -.12222991E+04 E0= -.12222991E+04  d E =-.122230E+04  mag=     8.0000
  43 F= -.12223332E+04 E0= -.12223332E+04  d E =-.122233E+04  mag=     8.0000
  44 F= -.12223314E+04 E0= -.12223314E+04  d E =-.122233E+04  mag=     8.0000
  45 F= -.12223337E+04 E0= -.12223337E+04  d E =-.122233E+04  mag=     8.0000
  46 F= -.12209080E+04 E0= -.12209080E+04  d E =-.122091E+04  mag=     8.0000
   1 F= -.12223361E+04 E0= -.12223361E+04  d E =-.135853E-19  mag=     8.0000

       N       E                     dE             d eps       ncg     rms          rms(c)
DAV:   1    -0.122233613764E+04   -0.12223E+04   -0.43147E-04   880   0.519E-02    0.152E-02
DAV:   2    -0.122233613524E+04    0.24008E-05   -0.70424E-05   872   0.287E-02    0.154E-02
DAV:   3    -0.122233613719E+04   -0.19487E-05   -0.29027E-05   872   0.157E-02
   1 F= -.12223361E+04 E0= -.12223361E+04  d E =-.135853E-19  mag=     8.0000

  free  energy   TOTEN  =     -1222.33613719 eV
  energy  without entropy=    -1222.33613719  energy(sigma->0) =    -1222.33613719
```

It has 2 electrons more than the nominal charges would give. It started from the perfect crystal's positions, with the bonds round one or two ions bent to hold the extra charge, slightly shaken. In 48 steps F fell by 4.17 eV, E0 ended at −1222.3361 eV, and the largest force ended at 0.065 eV/Å. The cell's moment is 8.00 μB, against 6.00 without the defect. The relaxation and the second sampling of k took 164 min of wall time on 16 CPU cores.

Its atoms are C 1 to 2, F 3 to 74, Na 75 to 81, Si 82 to 83, Mn 84 to 85, Se 86 to 88, Pt 89 to 92 and Pb 93 to 100. These are the relaxed atoms nearest to the defect, and any others that moved far, with the moments that VASP found in their spheres.

| Atom | From the defect (Å) | Offset x, y, z (Å) | Moved (Å) | Moment (μB) |
|---|---|---|---|---|
| Se86 (the defect's) | 0.00 | 0.00 0.00 0.00 | 0.34 | 0.56 |
| F59 | 1.77 | −0.04 1.56 −0.85 | 0.49 | 0.05 |
| F53 | 1.83 | −0.22 0.93 1.57 | 0.59 | 0.05 |
| F15 | 1.99 | −0.02 −0.75 −1.84 | 0.38 | 0.03 |
| F30 | 2.22 | 0.42 −1.65 1.43 | 0.16 | 0.01 |
| F58 | 2.67 | −2.58 −0.08 −0.67 | 0.30 | 0.03 |
| F19 | 2.67 | 2.38 1.02 0.65 | 0.91 | 0.03 |
| F4 | 2.93 | 2.64 −0.73 −1.04 | 0.67 | 0.01 |
| F47 | 3.42 | −1.91 −2.78 0.54 | 0.15 | 0.00 |
| F35 | 3.57 | 0.31 −3.45 −0.83 | 0.06 | 0.00 |
| Pt90 | 3.65 | −0.19 −3.49 1.06 | 0.07 | 0.00 |
| Si82 | 3.68 | 3.68 0.21 −0.12 | 0.24 | 0.00 |
| Se87 | 3.71 | −0.97 0.84 −3.48 | 0.22 | 0.00 |
| Na75 | 3.71 | 1.66 −2.35 −2.35 | 0.14 | 0.00 |
| Pb95 | 3.79 | 2.25 0.17 3.04 | 0.63 | 0.00 |
| F12 | 4.39 | 0.52 1.74 −3.99 | 0.32 | 0.00 |
| F65 | 4.78 | −4.35 1.35 −1.46 | 0.33 | 0.00 |
| F6 | 4.98 | 4.78 1.05 0.89 | 0.79 | 0.00 |
| F22 | 5.13 | 5.04 −0.58 −0.72 | 0.39 | 0.00 |
| F16 | 5.20 | 3.53 1.98 3.27 | 0.52 | 0.00 |
| F7 | 6.17 | 5.04 −0.58 3.51 | 0.35 | 0.00 |
| Na81 | 6.99 | 6.99 0.26 0.16 | 0.32 | 0.00 |

VASP's levels round the last filled one were these, in eV.

```
 spin component 1
 k-point     1 :       0.2300    0.2700   -0.3750
  band No.  band energies     occupation
    381      -0.1683      1.00000
    382      -0.1313      1.00000
    383      -0.1061      1.00000
    384      -0.0766      1.00000
    385      -0.0022      1.00000
    386       0.0862      1.00000
    387       2.2256      0.00000
    388       2.3484      0.00000
    389       2.5377      0.00000
    390       2.7320      0.00000
    391       2.7714      0.00000
    392       2.9271      0.00000
 spin component 2
 k-point     1 :       0.2300    0.2700   -0.3750
  band No.  band energies     occupation
    373      -0.1960      1.00000
    374      -0.1688      1.00000
    375      -0.1354      1.00000
    376      -0.1069      1.00000
    377      -0.0094      1.00000
    378       0.0469      1.00000
    379       1.6339      0.00000
    380       2.7516      0.00000
    381       2.7595      0.00000
    382       2.9110      0.00000
    383       2.9283      0.00000
    384       3.1292      0.00000
```

The mean potential at the atoms differs from the perfect cell's so that −0.092 eV is added to each, and the perfect cell's highest filled level, −0.242 eV, is taken away. The shares are from VASP's projections on the atoms.

| Spin | Band | Level (eV) | Filling | Atoms spanned | Largest shares |
|---|---|---|---|---|---|
| up | 385 | 0.15 | 1.00 | 4.3 | Pt92 45%, F37 10%, F49 7% |
| up | 386 | 0.24 | 1.00 | 9.3 | Pt92 25%, Pb94 14%, F11 7% |
| up | 387 | 2.38 | 0.00 | 2.2 | Mn84 66%, F8 11%, F46 10% |
| down | 377 | 0.14 | 1.00 | 4.2 | Pt92 46%, F37 9%, F49 7% |
| down | 378 | 0.20 | 1.00 | 6.9 | Pt92 33%, Pb94 12%, F11 8% |
| down | 379 | 1.78 | 0.00 | 2 | Se86 69%, F53 6%, F59 6% |

VASP's potentials at the atoms were these, in eV.

```
       1 -61.6734       2 -61.7333       3 -82.6657       4 -82.1169       5 -82.6153
       6 -82.4577       7 -84.6798       8 -82.2420       9 -84.5764      10 -81.8413
      11 -82.2673      12 -82.8184      13 -83.0671      14 -84.1524      15 -82.7752
      16 -81.2019      17 -81.0986      18 -80.9746      19 -82.5584      20 -82.5808
      21 -82.6180      22 -82.4875      23 -81.9682      24 -82.3629      25 -81.9479
      26 -82.1593      27 -82.5621      28 -81.7394      29 -81.8008      30 -83.2129
      31 -81.2603      32 -84.6776      33 -82.0023      34 -84.5376      35 -82.5050
      36 -82.1138      37 -81.9221      38 -82.5759      39 -82.3869      40 -82.3498
      41 -82.5771      42 -82.6089      43 -84.6991      44 -81.9361      45 -84.6130
      46 -82.2671      47 -82.7271      48 -82.2498      49 -82.3052      50 -83.5850
      51 -82.6009      52 -81.1015      53 -83.5062      54 -81.1256      55 -82.2625
      56 -82.6364      57 -82.6087      58 -82.1782      59 -84.3915      60 -81.9978
      61 -81.7188      62 -82.0530      63 -82.2400      64 -81.7970      65 -81.6672
      66 -81.9827      67 -82.2688      68 -84.6008      69 -81.6590      70 -84.6646
      71 -82.3415      72 -82.7669      73 -82.3445      74 -84.3221      75 -50.7710
      76 -50.4189      77 -50.3816      78 -50.8249      79 -50.3854      80 -50.2931
      81 -50.2716      82 -91.4414      83 -91.3075      84 -81.2797      85 -79.5038
      86 -64.6766      87 -65.6271      88 -64.8830      89 -79.8362      90 -80.1936
      91 -79.8049      92 -79.7124      93-101.0473      94-100.6091      95-101.6156
      96-101.0500      97-101.3882      98-100.9697      99-101.3156     100-100.9481
```

F74, 5.4 Å away, lies 1.6 V from the far atoms' median. So the alignment leaves out F74.

The point-charge model gives +0.195 eV for the images. Beyond 5.07 Å the 57 remaining far atoms' potentials differ from the model's by −0.116 V, with a scatter of 0.117 V. So E_corr = 0.195 − (+1)(−0.116) = +0.311 eV.

E_defect − E_perfect = −1222.3361 − (−1215.3589) = −6.977 eV.

With the second sampling of k the same atoms gave this.

```
   1 F= -.12222565E+04 E0= -.12222565E+04  d E =-.467874E-35  mag=     8.0000
```

There the difference is −1222.2565 − (−1215.2737) = −6.983 eV. The error bar is √(0.006² + 0.117² + 0.004²), which is rounded to 0.12 eV.

Against the pure elements, with E_F = 0, E_f = −6.977 + (0.311) + (−3.278) − (−14.159) + (+1)(−0.234) = 3.98 ± 0.12 eV. It becomes 3.98 + (−4.61) − (−2.69) = 2.05 eV when fixed by the rival phases.

##### Charge 0

VASP printed this energy after each step of the relaxation, in eV, and then these last iterations.

```
   1 F= -.12194112E+04 E0= -.12194069E+04  d E =-.868693E-02  mag=     7.0000
   1 F= -.12205056E+04 E0= -.12205047E+04  d E =-.122051E+04  mag=     7.0000
   2 F= -.12203625E+04 E0= -.12203625E+04  d E =-.122036E+04  mag=     7.0000
   3 F= -.12207874E+04 E0= -.12207874E+04  d E =-.122079E+04  mag=     7.0000
   4 F= -.12207407E+04 E0= -.12207407E+04  d E =-.122074E+04  mag=     7.0000
   5 F= -.12208856E+04 E0= -.12208856E+04  d E =-.122089E+04  mag=     7.0000
   6 F= -.12209125E+04 E0= -.12209125E+04  d E =-.122091E+04  mag=     7.0000
   7 F= -.12209384E+04 E0= -.12209384E+04  d E =-.122094E+04  mag=     7.0000
   8 F= -.12209585E+04 E0= -.12209585E+04  d E =-.122096E+04  mag=     7.0000
   9 F= -.12209719E+04 E0= -.12209719E+04  d E =-.122097E+04  mag=     7.0000
  10 F= -.12209865E+04 E0= -.12209865E+04  d E =-.122099E+04  mag=     7.0000
  11 F= -.12209847E+04 E0= -.12209847E+04  d E =-.122098E+04  mag=     7.0000
  12 F= -.12209995E+04 E0= -.12209995E+04  d E =-.122100E+04  mag=     7.0000
  13 F= -.12209914E+04 E0= -.12209914E+04  d E =-.122099E+04  mag=     7.0000
  14 F= -.12210043E+04 E0= -.12210043E+04  d E =-.122100E+04  mag=     7.0000
  15 F= -.12209850E+04 E0= -.12209850E+04  d E =-.122099E+04  mag=     7.0000
   1 F= -.12209861E+04 E0= -.12209861E+04  d E =-.575065E-47  mag=     7.0000
   1 F= -.12210052E+04 E0= -.12210052E+04  d E =-.412124E-40  mag=     7.0000

       N       E                     dE             d eps       ncg     rms          rms(c)
DAV:   1    -0.122100522738E+04   -0.12210E+04   -0.27283E-04   856   0.384E-02    0.307E-02
DAV:   2    -0.122100523031E+04   -0.29331E-05   -0.35721E-05   848   0.193E-02    0.279E-02
DAV:   3    -0.122100523138E+04   -0.10655E-05   -0.11265E-05   848   0.973E-03
   1 F= -.12210052E+04 E0= -.12210052E+04  d E =-.412124E-40  mag=     7.0000

  free  energy   TOTEN  =     -1221.00523138 eV
  energy  without entropy=    -1221.00523138  energy(sigma->0) =    -1221.00523138
```

It has 3 electrons more than the nominal charges would give. It started from PET-MAD's structure, with the bonds round one or two ions bent to hold the extra charge, slightly shaken. In 18 steps F fell by 1.59 eV, E0 ended at −1221.0052 eV, and the largest force ended at 0.241 eV/Å. The cell's moment is 7.00 μB, against 6.00 without the defect. The relaxation and the second sampling of k took 182 min of wall time on 16 CPU cores.

Its atoms are C 1 to 2, F 3 to 74, Na 75 to 81, Si 82 to 83, Mn 84 to 85, Se 86 to 88, Pt 89 to 92 and Pb 93 to 100. These are the relaxed atoms nearest to the defect, and any others that moved far, with the moments that VASP found in their spheres.

| Atom | From the defect (Å) | Offset x, y, z (Å) | Moved (Å) | Moment (μB) |
|---|---|---|---|---|
| Se86 (the defect's) | 0.00 | 0.00 0.00 0.00 | 0.96 | 0.01 |
| F59 | 1.78 | 0.61 1.07 −1.29 | 0.59 | 0.01 |
| F53 | 1.84 | 1.15 0.73 1.23 | 0.42 | 0.00 |
| F58 | 2.20 | −1.58 −0.47 −1.46 | 0.47 | 0.00 |
| F30 | 2.70 | 1.46 −2.00 1.09 | 0.45 | 0.00 |
| F19 | 3.01 | 2.97 −0.04 −0.47 | 0.11 | 0.00 |
| F42 | 3.13 | −3.03 0.81 0.07 | 0.54 | 0.00 |
| Pb97 | 3.19 | −1.57 2.44 1.32 | 0.40 | 0.00 |
| F47 | 3.24 | −0.92 −3.10 0.18 | 0.41 | 0.00 |
| F15 | 3.32 | 0.99 −1.08 −2.98 | 0.17 | 0.00 |
| F44 | 3.33 | −1.44 2.79 −1.11 | 0.17 | 0.00 |
| F43 | 3.38 | −1.71 −0.81 2.80 | 0.10 | 0.00 |
| F60 | 3.42 | −3.05 −1.55 0.11 | 0.25 | 0.00 |
| F69 | 3.50 | 0.70 3.43 0.14 | 0.15 | 0.00 |
| Si83 | 3.51 | −3.31 −0.39 −1.11 | 0.32 | 0.00 |
| Pb95 | 3.86 | 3.25 −0.32 2.07 | 0.51 | 0.00 |
| F35 | 4.03 | 1.23 −3.59 −1.36 | 0.36 | 0.00 |
| F65 | 4.23 | −3.48 0.76 −2.28 | 0.49 | 0.00 |
| F55 | 4.98 | −4.92 −0.35 −0.68 | 0.36 | 0.00 |

These pairs are much closer than any of their kind in the perfect crystal: Se–Pb at 3.19 Å.

VASP's levels round the last filled one were these, in eV.

```
 spin component 1
 k-point     1 :       0.2300    0.2700   -0.3750
  band No.  band energies     occupation
    381      -0.1967      1.00000
    382      -0.1632      1.00000
    383      -0.1482      1.00000
    384      -0.1200      1.00000
    385       0.0355      1.00000
    386       0.8041      1.00000
    387       2.0606      0.00000
    388       2.2370      0.00000
    389       2.5990      0.00000
    390       2.7686      0.00000
    391       2.9115      0.00000
    392       3.0247      0.00000
 spin component 2
 k-point     1 :       0.2300    0.2700   -0.3750
  band No.  band energies     occupation
    374      -0.2218      1.00000
    375      -0.1968      1.00000
    376      -0.1608      1.00000
    377      -0.1498      1.00000
    378      -0.0995      1.00000
    379       0.7554      1.00000
    380       2.7474      0.00000
    381       2.8961      0.00000
    382       3.0173      0.00000
    383       3.0285      0.00000
    384       3.0579      0.00000
    385       3.1472      0.00000
```

The mean potential at the atoms differs from the perfect cell's so that −0.098 eV is added to each, and the perfect cell's highest filled level, −0.242 eV, is taken away. The shares are from VASP's projections on the atoms.

| Spin | Band | Level (eV) | Filling | Atoms spanned | Largest shares |
|---|---|---|---|---|---|
| up | 385 | 0.18 | 1.00 | 6 | Mn85 35%, F31 18%, Pb94 7% |
| up | 386 | 0.95 | 1.00 | 3.1 | Se86 55%, F59 8%, Pb97 6% |
| up | 387 | 2.21 | 0.00 | 2.2 | Mn84 66%, F8 11%, F46 10% |
| down | 379 | 0.90 | 1.00 | 2.7 | Se86 59%, Pb97 7%, F59 7% |
| down | 380 | 2.89 | 0.00 | 2.7 | Pt89 58%, F3 10%, F20 8% |

E_defect − E_perfect = −1221.0052 − (−1215.3589) = −5.646 eV.

With the second sampling of k the same atoms gave this.

```
   1 F= -.12209189E+04 E0= -.12209189E+04  d E =-.711277E-12  mag=     7.0000
```

There the difference is −1220.9189 − (−1215.2737) = −5.645 eV. The error bar is √(0.001² + 0.011²), which is rounded to 0.01 eV.

Against the pure elements, with E_F = 0, E_f = −5.646 + (−3.278) − (−14.159) = 5.23 ± 0.01 eV. It becomes 5.23 + (−4.61) − (−2.69) = 3.31 eV when fixed by the rival phases.

##### Its transition levels

Its lowest states cross where E_F = (3.98 − (3.03))/2 = 0.48 eV, from +3 to +1 and E_F = (5.23 − (3.98))/1 = 1.25 eV, from +1 to 0.

#### The Se-on-Mn antisite, on site Mn1

##### Charge +1

VASP printed this energy after each step of the relaxation, in eV, and then these last iterations.

```
   1 F= -.12101028E+04 E0= -.12101028E+04  d E =-.353525E-07  mag=     2.0037
   1 F= -.12111878E+04 E0= -.12111878E+04  d E =-.121119E+04  mag=     2.0001
   2 F= -.12113499E+04 E0= -.12113499E+04  d E =-.121135E+04  mag=     2.0006
   3 F= -.12114748E+04 E0= -.12114748E+04  d E =-.121147E+04  mag=     2.0005
   4 F= -.12115004E+04 E0= -.12115004E+04  d E =-.121150E+04  mag=     1.9999
   5 F= -.12115454E+04 E0= -.12115454E+04  d E =-.121155E+04  mag=     1.9998
   6 F= -.12115518E+04 E0= -.12115518E+04  d E =-.121155E+04  mag=     2.0000
   7 F= -.12115587E+04 E0= -.12115587E+04  d E =-.121156E+04  mag=     2.0001
   8 F= -.12115614E+04 E0= -.12115614E+04  d E =-.121156E+04  mag=     1.9997
   9 F= -.12115650E+04 E0= -.12115650E+04  d E =-.121156E+04  mag=     2.0003
  10 F= -.12115655E+04 E0= -.12115655E+04  d E =-.121157E+04  mag=     2.0002
  11 F= -.12115679E+04 E0= -.12115679E+04  d E =-.121157E+04  mag=     2.0000
  12 F= -.12115693E+04 E0= -.12115693E+04  d E =-.121157E+04  mag=     1.9999
  13 F= -.12115697E+04 E0= -.12115697E+04  d E =-.121157E+04  mag=     2.0001
  14 F= -.12115695E+04 E0= -.12115695E+04  d E =-.121157E+04  mag=     2.0000
  15 F= -.12115699E+04 E0= -.12115699E+04  d E =-.121157E+04  mag=     2.0000
  16 F= -.12115698E+04 E0= -.12115698E+04  d E =-.121157E+04  mag=     1.9998
   1 F= -.12115713E+04 E0= -.12115713E+04  d E =-.965407E-53  mag=     2.0000

       N       E                     dE             d eps       ncg     rms          rms(c)
...
DAV:   2    -0.121160354778E+04    0.76750E-02   -0.18759E-01  1648   0.105E+00    0.985E-01
DAV:   3    -0.121158672841E+04    0.16819E-01   -0.13630E-02  1856   0.444E-01    0.703E-01
DAV:   4    -0.121157104952E+04    0.15679E-01   -0.36601E-02  1888   0.805E-01    0.244E-01
DAV:   5    -0.121157168699E+04   -0.63746E-03   -0.15633E-02  1904   0.322E-01    0.197E-01
DAV:   6    -0.121157128287E+04    0.40412E-03   -0.30336E-03  1624   0.160E-01    0.981E-02
DAV:   7    -0.121157125671E+04    0.26160E-04   -0.37604E-04   944   0.684E-02
   1 F= -.12115713E+04 E0= -.12115713E+04  d E =-.965407E-53  mag=     2.0000

  free  energy   TOTEN  =     -1211.57125671 eV
  energy  without entropy=    -1211.57125671  energy(sigma->0) =    -1211.57125671
```

It has 1 hole more than the nominal charges would give. It started from the perfect crystal's positions, with the bonds round one or two ions bent to hold the extra charge, slightly shaken. In 18 steps F fell by 1.47 eV, E0 ended at −1211.5713 eV, and the largest force ended at 0.054 eV/Å. The cell's moment is 2.00 μB, against 6.00 without the defect. The relaxation and the second sampling of k took 47 min of wall time on 16 CPU cores.

Its atoms are C 1 to 2, F 3 to 74, Na 75 to 82, Si 83 to 84, Mn 85, Se 86 to 88, Pt 89 to 92 and Pb 93 to 100. These are the relaxed atoms nearest to the defect, and any others that moved far, with the moments that VASP found in their spheres.

| Atom | From the defect (Å) | Offset x, y, z (Å) | Moved (Å) | Moment (μB) |
|---|---|---|---|---|
| Se86 (the defect's) | 0.00 | 0.00 0.00 0.00 | 0.08 | −0.20 |
| F23 | 1.78 | 0.47 −1.72 0.02 | 0.10 | −0.09 |
| F33 | 1.80 | 0.52 0.18 1.72 | 0.14 | −0.12 |
| F8 | 1.82 | −1.65 −0.49 0.61 | 0.13 | −0.09 |
| F26 | 1.84 | −0.69 −0.22 −1.69 | 0.09 | −0.13 |
| F46 | 1.87 | 1.69 0.42 −0.66 | 0.09 | −0.13 |
| F67 | 1.87 | −0.48 1.81 −0.04 | 0.10 | −0.15 |
| F49 | 3.47 | −1.88 1.43 2.54 | 0.12 | 0.00 |
| F54 | 3.57 | 0.70 2.08 −2.81 | 0.14 | 0.00 |
| F47 | 3.60 | 1.99 2.59 1.53 | 0.09 | 0.00 |
| F48 | 3.60 | 1.07 −2.09 −2.74 | 0.09 | 0.00 |
| Na80 | 3.67 | 0.15 2.41 2.77 | 0.14 | 0.00 |
| Pb98 | 3.73 | 1.68 3.15 −1.08 | 0.18 | 0.00 |
| Na82 | 3.85 | 0.17 −3.68 1.10 | 0.09 | 0.00 |

VASP's levels round the last filled one were these, in eV.

```
 spin component 1
 k-point     1 :       0.2300    0.2700   -0.3750
  band No.  band energies     occupation
    375      -0.2578      1.00000
    376      -0.2441      1.00000
    377      -0.2107      1.00000
    378      -0.1906      1.00000
    379      -0.1848      1.00000
    380      -0.1512      1.00000
    381       0.7010      0.00000
    382       2.0794      0.00000
    383       2.2620      0.00000
    384       2.7213      0.00000
    385       2.8004      0.00000
    386       2.9379      0.00000
 spin component 2
 k-point     1 :       0.2300    0.2700   -0.3750
  band No.  band energies     occupation
    373      -0.2568      1.00000
    374      -0.2205      1.00000
    375      -0.2064      1.00000
    376      -0.1950      1.00000
    377      -0.1668      1.00000
    378      -0.1269      1.00000
    379       2.7170      0.00000
    380       2.7804      0.00000
    381       2.9337      0.00000
    382       2.9511      0.00000
    383       3.1141      0.00000
    384       3.1275      0.00000
```

The mean potential at the atoms differs from the perfect cell's so that +0.005 eV is added to each, and the perfect cell's highest filled level, −0.242 eV, is taken away. The shares are from VASP's projections on the atoms.

| Spin | Band | Level (eV) | Filling | Atoms spanned | Largest shares |
|---|---|---|---|---|---|
| up | 380 | 0.10 | 1.00 | 8.6 | Pt90 27%, Pt91 17%, F25 5% |
| up | 381 | 0.95 | 0.00 | 6.7 | Se86 25%, F67 14%, F46 12% |
| down | 378 | 0.12 | 1.00 | 17.5 | Pt91 14%, Pt90 10%, Se86 9% |
| down | 379 | 2.96 | 0.00 | 2.8 | Pt89 57%, F20 9%, F3 9% |

VASP's potentials at the atoms were these, in eV.

```
       1 -61.7718       2 -61.6699       3 -82.7302       4 -82.3654       5 -82.8236
       6 -82.4806       7 -84.7221       8 -83.7987       9 -84.6327      10 -82.4440
      11 -82.4255      12 -82.6606      13 -82.5755      14 -83.6555      15 -82.4685
      16 -81.3357      17 -81.0482      18 -81.0126      19 -82.3879      20 -82.7282
      21 -82.8880      22 -82.3560      23 -83.8545      24 -82.0342      25 -81.7844
      26 -83.6244      27 -82.4192      28 -81.8337      29 -81.8178      30 -82.1097
      31 -82.3279      32 -84.6097      33 -83.6730      34 -84.7043      35 -82.4570
      36 -82.4629      37 -82.0690      38 -82.9076      39 -82.7080      40 -82.4464
      41 -82.7075      42 -82.4792      43 -84.6311      44 -82.4484      45 -84.5608
      46 -83.5331      47 -82.5177      48 -82.4598      49 -82.6051      50 -83.7207
      51 -82.4756      52 -81.1110      53 -81.0801      54 -81.0563      55 -82.3442
      56 -82.7058      57 -82.7162      58 -82.3654      59 -82.1262      60 -82.0270
      61 -81.7833      62 -82.2632      63 -82.5494      64 -81.8167      65 -81.7744
      66 -82.0638      67 -83.4611      68 -84.7417      69 -82.0934      70 -84.5780
      71 -82.4783      72 -82.3338      73 -82.0100      74 -82.8832      75 -50.9534
      76 -50.4458      77 -50.5990      78 -50.3028      79 -51.0469      80 -50.6430
      81 -50.5354      82 -50.4937      83 -91.3933      84 -91.3981      85 -81.4008
      86 -66.2770      87 -65.0753      88 -65.0617      89 -79.9544      90 -79.8850
      91 -79.9090      92 -79.9006      93-101.4313      94-100.8969      95-101.4517
      96-101.1997      97-101.2865      98-101.0853      99-101.3836     100-101.0040
```

The point-charge model gives +0.195 eV for the images. Beyond 5.07 Å the 60 far atoms' potentials differ from the model's by −0.016 V, with a scatter of 0.054 V. So E_corr = 0.195 − (+1)(−0.016) = +0.211 eV.

E_defect − E_perfect = −1211.5713 − (−1215.3589) = 3.788 eV.

With the second sampling of k the same atoms gave this.

```
   1 F= -.12114908E+04 E0= -.12114908E+04  d E =-.149746E-12  mag=     1.9999
```

There the difference is −1211.4908 − (−1215.2737) = 3.783 eV. The error bar is √(0.005² + 0.054² + 0.001²), which is rounded to 0.06 eV.

Against the pure elements, with E_F = 0, E_f = 3.788 + (0.211) + (−12.609) − (−14.159) + (+1)(−0.234) = 5.31 ± 0.06 eV. It becomes 5.31 + (−7.56) − (−2.69) = 0.44 eV when fixed by the rival phases.

##### Charge 0

VASP printed this energy after each step of the relaxation, in eV, and then these last iterations.

```
   1 F= -.12112637E+04 E0= -.12112637E+04  d E =-.300184E-17  mag=     3.0000
   1 F= -.12113118E+04 E0= -.12113118E+04  d E =-.121131E+04  mag=     3.0000
   2 F= -.12113649E+04 E0= -.12113649E+04  d E =-.121136E+04  mag=     3.0000
   3 F= -.12113707E+04 E0= -.12113707E+04  d E =-.121137E+04  mag=     3.0000
   4 F= -.12113859E+04 E0= -.12113859E+04  d E =-.121139E+04  mag=     3.0000
   5 F= -.12113893E+04 E0= -.12113893E+04  d E =-.121139E+04  mag=     3.0000
   6 F= -.12113944E+04 E0= -.12113944E+04  d E =-.121139E+04  mag=     3.0000
   7 F= -.12113962E+04 E0= -.12113962E+04  d E =-.121140E+04  mag=     3.0000
   8 F= -.12113977E+04 E0= -.12113977E+04  d E =-.121140E+04  mag=     3.0000
   9 F= -.12113986E+04 E0= -.12113986E+04  d E =-.121140E+04  mag=     3.0000
  10 F= -.12114002E+04 E0= -.12114002E+04  d E =-.121140E+04  mag=     3.0000
  11 F= -.12114014E+04 E0= -.12114014E+04  d E =-.121140E+04  mag=     3.0000
  12 F= -.12113923E+04 E0= -.12113923E+04  d E =-.121139E+04  mag=     3.0000
  13 F= -.12114034E+04 E0= -.12114034E+04  d E =-.121140E+04  mag=     3.0000
  14 F= -.12114035E+04 E0= -.12114035E+04  d E =-.121140E+04  mag=     3.0000
  15 F= -.12114048E+04 E0= -.12114048E+04  d E =-.121140E+04  mag=     3.0000
  16 F= -.12114054E+04 E0= -.12114054E+04  d E =-.121141E+04  mag=     3.0000
  17 F= -.12114063E+04 E0= -.12114063E+04  d E =-.121141E+04  mag=     3.0000
  18 F= -.12114065E+04 E0= -.12114065E+04  d E =-.121141E+04  mag=     3.0000
   1 F= -.12114069E+04 E0= -.12114069E+04  d E =-.335113E-14  mag=     3.0000

       N       E                     dE             d eps       ncg     rms          rms(c)
...
DAV:   5    -0.121141761116E+04   -0.17098E-01   -0.23056E-01  1768   0.106E+00    0.803E-01
DAV:   6    -0.121140949409E+04    0.81171E-02   -0.45968E-02  1736   0.553E-01    0.396E-01
DAV:   7    -0.121140900486E+04    0.48923E-03   -0.11058E-02  1968   0.255E-01    0.279E-01
DAV:   8    -0.121140786868E+04    0.11362E-02   -0.20481E-03  1584   0.193E-01    0.191E-01
DAV:   9    -0.121140686138E+04    0.10073E-02   -0.33194E-03  2056   0.244E-01    0.763E-02
DAV:  10    -0.121140691815E+04   -0.56775E-04   -0.14208E-03  1512   0.967E-02
   1 F= -.12114069E+04 E0= -.12114069E+04  d E =-.335113E-14  mag=     3.0000

  free  energy   TOTEN  =     -1211.40691815 eV
  energy  without entropy=    -1211.40691815  energy(sigma->0) =    -1211.40691815
```

At this charge every ion could keep its nominal one. It started from PET-MAD's structure, slightly shaken. In 20 steps F fell by 0.14 eV, E0 ended at −1211.4069 eV, and the largest force ended at 0.117 eV/Å. The cell's moment is 3.00 μB, against 6.00 without the defect. The relaxation and the second sampling of k took 55 min of wall time on 16 CPU cores.

Its atoms are C 1 to 2, F 3 to 74, Na 75 to 82, Si 83 to 84, Mn 85, Se 86 to 88, Pt 89 to 92 and Pb 93 to 100. These are the relaxed atoms nearest to the defect, and any others that moved far, with the moments that VASP found in their spheres.

| Atom | From the defect (Å) | Offset x, y, z (Å) | Moved (Å) | Moment (μB) |
|---|---|---|---|---|
| Se86 (the defect's) | 0.00 | 0.00 0.00 0.00 | 0.08 | 0.00 |
| F8 | 1.78 | −1.67 −0.26 0.56 | 0.12 | 0.00 |
| F23 | 1.85 | 0.11 −1.84 0.08 | 0.38 | 0.00 |
| F26 | 1.85 | −0.79 −0.18 −1.66 | 0.22 | 0.00 |
| F33 | 1.93 | 0.31 0.15 1.89 | 0.26 | 0.00 |
| F67 | 1.94 | −0.49 1.87 −0.07 | 0.07 | 0.00 |
| F46 | 2.37 | 1.92 0.65 −1.22 | 0.66 | 0.00 |
| Na80 | 3.53 | 0.08 2.37 2.62 | 0.11 | 0.00 |
| F48 | 3.55 | 1.12 −2.08 −2.65 | 0.13 | 0.00 |
| F49 | 3.58 | −1.96 1.43 2.63 | 0.16 | 0.00 |
| F47 | 3.60 | 2.00 2.58 1.53 | 0.15 | 0.00 |
| Pb98 | 3.63 | 1.71 3.00 −1.09 | 0.11 | 0.00 |
| Pb93 | 3.78 | −1.57 −0.97 3.29 | 0.24 | 0.00 |
| Na77 | 3.85 | −3.80 −0.26 −0.53 | 0.07 | 0.00 |

VASP's levels round the last filled one were these, in eV.

```
 spin component 1
 k-point     1 :       0.2300    0.2700   -0.3750
  band No.  band energies     occupation
    376      -0.2839      1.00000
    377      -0.2703      1.00000
    378      -0.2314      1.00000
    379      -0.2157      1.00000
    380      -0.1877      1.00000
    381      -0.1646      1.00000
    382       2.0083      0.00000
    383       2.1784      0.00000
    384       2.7253      0.00000
    385       2.7621      0.00000
    386       2.9057      0.00000
    387       2.9399      0.00000
 spin component 2
 k-point     1 :       0.2300    0.2700   -0.3750
  band No.  band energies     occupation
    373      -0.2843      1.00000
    374      -0.2739      1.00000
    375      -0.2353      1.00000
    376      -0.2169      1.00000
    377      -0.1879      1.00000
    378      -0.1663      1.00000
    379       2.7247      0.00000
    380       2.7432      0.00000
    381       2.9026      0.00000
    382       2.9278      0.00000
    383       3.0908      0.00000
    384       3.1027      0.00000
```

The mean potential at the atoms differs from the perfect cell's so that −0.031 eV is added to each, and the perfect cell's highest filled level, −0.242 eV, is taken away. The shares are from VASP's projections on the atoms.

| Spin | Band | Level (eV) | Filling | Atoms spanned | Largest shares |
|---|---|---|---|---|---|
| up | 381 | 0.05 | 1.00 | 10.2 | Pt90 24%, Pb98 12%, Pt91 8% |
| up | 382 | 2.22 | 0.00 | 2.2 | Mn85 66%, F44 11%, F10 10% |
| down | 378 | 0.05 | 1.00 | 10.1 | Pt90 24%, Pb98 12%, Pt91 8% |
| down | 379 | 2.94 | 0.00 | 3.5 | Pt89 51%, F20 8%, F3 8% |

E_defect − E_perfect = −1211.4069 − (−1215.3589) = 3.952 eV.

With the second sampling of k the same atoms gave this.

```
   1 F= -.12113267E+04 E0= -.12113267E+04  d E =-.141097E-12  mag=     3.0001
```

There the difference is −1211.3267 − (−1215.2737) = 3.947 eV. The error bar is √(0.005² + 0.002²), which is rounded to 0.01 eV.

Against the pure elements, with E_F = 0, E_f = 3.952 + (−12.609) − (−14.159) = 5.50 ± 0.01 eV. It becomes 5.50 + (−7.56) − (−2.69) = 0.63 eV when fixed by the rival phases.

##### Charge −1

VASP printed this energy after each step of the relaxation, in eV, and then these last iterations.

```
   1 F= -.12085476E+04 E0= -.12085445E+04  d E =-.615720E-02  mag=     3.7298
   1 F= -.12095501E+04 E0= -.12095501E+04  d E =-.120955E+04  mag=     4.0000
   2 F= -.12096203E+04 E0= -.12096203E+04  d E =-.120962E+04  mag=     4.0000
   3 F= -.12099223E+04 E0= -.12099223E+04  d E =-.120992E+04  mag=     4.0000
   4 F= -.12100230E+04 E0= -.12100230E+04  d E =-.121002E+04  mag=     4.0000
   5 F= -.12100651E+04 E0= -.12100651E+04  d E =-.121007E+04  mag=     4.0000
   6 F= -.12100812E+04 E0= -.12100812E+04  d E =-.121008E+04  mag=     4.0000
   7 F= -.12100945E+04 E0= -.12100945E+04  d E =-.121009E+04  mag=     4.0000
   8 F= -.12101015E+04 E0= -.12101015E+04  d E =-.121010E+04  mag=     4.0000
   9 F= -.12101033E+04 E0= -.12101033E+04  d E =-.121010E+04  mag=     4.0000
  10 F= -.12101099E+04 E0= -.12101099E+04  d E =-.121011E+04  mag=     4.0000
  11 F= -.12101131E+04 E0= -.12101131E+04  d E =-.121011E+04  mag=     4.0000
  12 F= -.12101149E+04 E0= -.12101149E+04  d E =-.121011E+04  mag=     4.0000
  13 F= -.12101212E+04 E0= -.12101212E+04  d E =-.121012E+04  mag=     4.0000
  14 F= -.12101230E+04 E0= -.12101230E+04  d E =-.121012E+04  mag=     4.0000
  15 F= -.12100851E+04 E0= -.12100851E+04  d E =-.121009E+04  mag=     4.0000
  16 F= -.12101267E+04 E0= -.12101267E+04  d E =-.121013E+04  mag=     4.0000
  17 F= -.12101226E+04 E0= -.12101226E+04  d E =-.121012E+04  mag=     4.0000
  18 F= -.12101327E+04 E0= -.12101327E+04  d E =-.121013E+04  mag=     4.0000
  19 F= -.12101361E+04 E0= -.12101361E+04  d E =-.121014E+04  mag=     4.0000
  20 F= -.12100923E+04 E0= -.12100923E+04  d E =-.121009E+04  mag=     4.0000
  21 F= -.12101391E+04 E0= -.12101391E+04  d E =-.121014E+04  mag=     4.0000
  22 F= -.12101396E+04 E0= -.12101396E+04  d E =-.121014E+04  mag=     4.0000
  23 F= -.12101453E+04 E0= -.12101453E+04  d E =-.121015E+04  mag=     4.0000
  24 F= -.12100721E+04 E0= -.12100721E+04  d E =-.121007E+04  mag=     4.0000
  25 F= -.12101481E+04 E0= -.12101481E+04  d E =-.121015E+04  mag=     4.0000
  26 F= -.12101191E+04 E0= -.12101191E+04  d E =-.121012E+04  mag=     4.0000
  27 F= -.12101507E+04 E0= -.12101507E+04  d E =-.121015E+04  mag=     4.0000
  28 F= -.12101499E+04 E0= -.12101499E+04  d E =-.121015E+04  mag=     4.0000
  29 F= -.12101514E+04 E0= -.12101514E+04  d E =-.121015E+04  mag=     4.0000
  30 F= -.12096213E+04 E0= -.12096213E+04  d E =-.120962E+04  mag=     4.0000
  31 F= -.12101305E+04 E0= -.12101305E+04  d E =-.121013E+04  mag=     4.0000
  32 F= -.12101532E+04 E0= -.12101532E+04  d E =-.121015E+04  mag=     4.0000
   1 F= -.12101548E+04 E0= -.12101548E+04  d E =-.312712E-42  mag=     4.0000

       N       E                     dE             d eps       ncg     rms          rms(c)
DAV:   1    -0.121015476257E+04   -0.12102E+04   -0.14443E-04   864   0.300E-02    0.110E-02
DAV:   2    -0.121015476968E+04   -0.71119E-05   -0.34748E-05   864   0.200E-02    0.103E-02
DAV:   3    -0.121015477020E+04   -0.52145E-06   -0.14624E-05   816   0.108E-02
   1 F= -.12101548E+04 E0= -.12101548E+04  d E =-.312712E-42  mag=     4.0000

  free  energy   TOTEN  =     -1210.15477020 eV
  energy  without entropy=    -1210.15477020  energy(sigma->0) =    -1210.15477020
```

It has 1 electron more than the nominal charges would give. It started from the perfect crystal's positions, with the bonds round one or two ions bent to hold the extra charge, slightly shaken. In 34 steps F fell by 1.61 eV, E0 ended at −1210.1548 eV, and the largest force ended at 0.165 eV/Å. The cell's moment is 4.00 μB, against 6.00 without the defect. The relaxation and the second sampling of k took 153 min of wall time on 16 CPU cores.

Its atoms are C 1 to 2, F 3 to 74, Na 75 to 82, Si 83 to 84, Mn 85, Se 86 to 88, Pt 89 to 92 and Pb 93 to 100. These are the relaxed atoms nearest to the defect, and any others that moved far, with the moments that VASP found in their spheres.

| Atom | From the defect (Å) | Offset x, y, z (Å) | Moved (Å) | Moment (μB) |
|---|---|---|---|---|
| Se86 (the defect's) | 0.00 | 0.00 0.00 0.00 | 0.07 | 0.00 |
| F23 | 1.78 | 0.59 −1.68 0.05 | 0.21 | 0.00 |
| F33 | 1.81 | 0.51 0.17 1.73 | 0.14 | 0.00 |
| F46 | 1.92 | 1.77 0.46 −0.57 | 0.15 | 0.00 |
| F8 | 1.94 | −1.66 −0.70 0.72 | 0.31 | 0.00 |
| F26 | 2.05 | −0.71 −0.48 −1.86 | 0.32 | 0.00 |
| F67 | 2.16 | −0.40 2.12 0.05 | 0.37 | 0.00 |
| F54 | 3.47 | 0.68 2.04 −2.73 | 0.20 | 0.00 |
| F49 | 3.49 | −1.90 1.42 2.56 | 0.13 | 0.00 |
| Na80 | 3.57 | 0.08 2.37 2.66 | 0.10 | 0.00 |
| Pb98 | 3.60 | 1.60 3.08 −0.95 | 0.09 | 0.00 |
| F48 | 3.74 | 1.16 −2.18 −2.80 | 0.11 | 0.00 |
| F47 | 3.75 | 2.01 2.71 1.64 | 0.08 | 0.00 |
| Na77 | 3.77 | −3.72 −0.31 −0.48 | 0.08 | 0.00 |
| F10 | 5.80 | −5.73 0.54 −0.73 | 0.30 | 0.05 |
| Mn85 | 7.58 | −7.58 −0.06 0.02 | 0.08 | 3.81 |

VASP's levels round the last filled one were these, in eV.

```
 spin component 1
 k-point     1 :       0.2300    0.2700   -0.3750
  band No.  band energies     occupation
    377      -0.2793      1.00000
    378      -0.2722      1.00000
    379      -0.2507      1.00000
    380      -0.1837      1.00000
    381      -0.1360      1.00000
    382       0.6791      1.00000
    383       2.6988      0.00000
    384       2.7439      0.00000
    385       2.8505      0.00000
    386       2.8877      0.00000
    387       2.9726      0.00000
    388       2.9979      0.00000
 spin component 2
 k-point     1 :       0.2300    0.2700   -0.3750
  band No.  band energies     occupation
    373      -0.3083      1.00000
    374      -0.2848      1.00000
    375      -0.2737      1.00000
    376      -0.2515      1.00000
    377      -0.1946      1.00000
    378      -0.1518      1.00000
    379       2.7010      0.00000
    380       2.7717      0.00000
    381       2.8782      0.00000
    382       2.8988      0.00000
    383       2.9979      0.00000
    384       3.0871      0.00000
```

The mean potential at the atoms differs from the perfect cell's so that −0.092 eV is added to each, and the perfect cell's highest filled level, −0.242 eV, is taken away. The shares are from VASP's projections on the atoms.

| Spin | Band | Level (eV) | Filling | Atoms spanned | Largest shares |
|---|---|---|---|---|---|
| up | 382 | 0.83 | 1.00 | 2.8 | Mn85 55%, F44 15%, F10 13% |
| up | 383 | 2.85 | 0.00 | 3.2 | Pt89 54%, F3 8%, F20 8% |
| down | 378 | 0.00 | 1.00 | 14.6 | Pt90 16%, Pb94 11%, F18 9% |
| down | 379 | 2.85 | 0.00 | 3 | Pt89 55%, F3 9%, F20 9% |

The extra carrier sits on Mn85, 7.6 Å away, so this state is a polaron at a distance from the defect, and a nearer ion might bind it more strongly.

VASP's potentials at the atoms were these, in eV.

```
       1 -61.9822       2 -61.8573       3 -82.7287       4 -82.3938       5 -82.7073
       6 -82.6375       7 -84.9371       8 -82.6976       9 -84.8434      10 -81.0451
      11 -82.6100      12 -82.6459      13 -82.6547      14 -83.6622      15 -82.5219
      16 -81.3146      17 -81.1606      18 -81.0260      19 -82.4506      20 -82.8145
      21 -82.8591      22 -82.3900      23 -83.5463      24 -82.1355      25 -81.9439
      26 -81.9798      27 -82.4172      28 -81.9188      29 -81.8950      30 -82.2777
      31 -81.8439      32 -84.7854      33 -83.1965      34 -84.8858      35 -82.5496
      36 -82.3636      37 -82.2236      38 -82.9229      39 -82.7518      40 -82.3669
      41 -82.7524      42 -82.5306      43 -84.8140      44 -81.0475      45 -84.7345
      46 -82.7641      47 -82.6877      48 -82.4019      49 -82.8578      50 -83.7061
      51 -82.4380      52 -81.0021      53 -81.2020      54 -81.1183      55 -82.4171
      56 -82.7811      57 -82.6221      58 -82.3976      59 -81.4110      60 -82.0361
      61 -81.8927      62 -81.6398      63 -82.5059      64 -81.9007      65 -81.7747
      66 -82.2062      67 -81.5506      68 -84.9132      69 -81.4331      70 -84.7301
      71 -82.5894      72 -82.2909      73 -81.9255      74 -82.8034      75 -51.1215
      76 -50.5102      77 -50.4301      78 -50.3835      79 -51.0987      80 -50.6750
      81 -50.3688      82 -50.6564      83 -91.4900      84 -91.4242      85 -79.0142
      86 -65.1401      87 -65.0965      88 -65.0600      89 -80.0082      90 -79.9637
      91 -79.9692      92 -80.0489      93-101.4683      94-100.6802      95-101.5102
      96-101.1849      97-101.0476      98-101.0265      99-101.4539     100-101.0156
```

Mn85, 7.6 Å away, lies 2.5 V from the far atoms' median, and its moment has gone from 2.92 to 3.81 μB, so it holds a carrier. So the alignment leaves out F10, F31, F44, F59, F62, F69 and Mn85.

The point-charge model gives +0.195 eV for the images. Beyond 5.07 Å the 53 remaining far atoms' potentials differ from the model's by −0.089 V, with a scatter of 0.126 V. So E_corr = 0.195 − (−1)(−0.089) = +0.106 eV.

E_defect − E_perfect = −1210.1548 − (−1215.3589) = 5.204 eV.

With the second sampling of k the same atoms gave this.

```
   1 F= -.12100734E+04 E0= -.12100734E+04  d E =-.883183E-48  mag=     4.0000
```

There the difference is −1210.0734 − (−1215.2737) = 5.200 eV. The error bar is √(0.004² + 0.126² + 0.003²), which is rounded to 0.13 eV.

Against the pure elements, with E_F = 0, E_f = 5.204 + (0.106) + (−12.609) − (−14.159) + (−1)(−0.234) = 7.09 ± 0.13 eV. It becomes 7.09 + (−7.56) − (−2.69) = 2.22 eV when fixed by the rival phases.

##### Its transition levels

Its lowest states cross where E_F = (5.50 − (5.31))/1 = 0.19 eV, from +1 to 0 and E_F = (7.09 − (5.50))/1 = 1.59 eV, from 0 to −1.

#### The Se-on-Si antisite, on site Si1

##### Charge +2, started with one Se oxidised by two

VASP printed this energy after each step of the relaxation, in eV, and then these last iterations.

```
   1 F= -.12106640E+04 E0= -.12106599E+04  d E =-.829363E-02  mag=     6.0000
   1 F= -.12113655E+04 E0= -.12113616E+04  d E =-.121137E+04  mag=     6.0000
   2 F= -.12114021E+04 E0= -.12113980E+04  d E =-.121140E+04  mag=     6.0000
   3 F= -.12115229E+04 E0= -.12115190E+04  d E =-.121152E+04  mag=     6.0000
   4 F= -.12108599E+04 E0= -.12108599E+04  d E =-.121086E+04  mag=     6.0000
   5 F= -.12116091E+04 E0= -.12116081E+04  d E =-.121161E+04  mag=     6.0049
   6 F= -.12116310E+04 E0= -.12116310E+04  d E =-.121163E+04  mag=     6.0000
   7 F= -.12117236E+04 E0= -.12117236E+04  d E =-.121172E+04  mag=     6.0000
   8 F= -.12117702E+04 E0= -.12117702E+04  d E =-.121177E+04  mag=     6.0000
   9 F= -.12117903E+04 E0= -.12117903E+04  d E =-.121179E+04  mag=     6.0000
  10 F= -.12118111E+04 E0= -.12118111E+04  d E =-.121181E+04  mag=     6.0000
  11 F= -.12118260E+04 E0= -.12118260E+04  d E =-.121183E+04  mag=     6.0000
  12 F= -.12118217E+04 E0= -.12118217E+04  d E =-.121182E+04  mag=     6.0000
  13 F= -.12118422E+04 E0= -.12118422E+04  d E =-.121184E+04  mag=     6.0000
  14 F= -.12118512E+04 E0= -.12118512E+04  d E =-.121185E+04  mag=     6.0000
  15 F= -.12118611E+04 E0= -.12118611E+04  d E =-.121186E+04  mag=     6.0000
  16 F= -.12118670E+04 E0= -.12118670E+04  d E =-.121187E+04  mag=     6.0000
  17 F= -.12118625E+04 E0= -.12118625E+04  d E =-.121186E+04  mag=     6.0000
  18 F= -.12118735E+04 E0= -.12118735E+04  d E =-.121187E+04  mag=     6.0000
  19 F= -.12116815E+04 E0= -.12116815E+04  d E =-.121168E+04  mag=     6.0000
  20 F= -.12118788E+04 E0= -.12118788E+04  d E =-.121188E+04  mag=     6.0000
  21 F= -.12118355E+04 E0= -.12118355E+04  d E =-.121184E+04  mag=     6.0000
  22 F= -.12118840E+04 E0= -.12118840E+04  d E =-.121188E+04  mag=     6.0000
  23 F= -.12118653E+04 E0= -.12118653E+04  d E =-.121187E+04  mag=     6.0000
  24 F= -.12118900E+04 E0= -.12118900E+04  d E =-.121189E+04  mag=     6.0000
  25 F= -.12118949E+04 E0= -.12118949E+04  d E =-.121189E+04  mag=     6.0000
  26 F= -.12118957E+04 E0= -.12118957E+04  d E =-.121190E+04  mag=     6.0000
  27 F= -.12118777E+04 E0= -.12118777E+04  d E =-.121188E+04  mag=     6.0000
  28 F= -.12119056E+04 E0= -.12119056E+04  d E =-.121191E+04  mag=     6.0000
  29 F= -.12119101E+04 E0= -.12119101E+04  d E =-.121191E+04  mag=     6.0000
  30 F= -.12118723E+04 E0= -.12118723E+04  d E =-.121187E+04  mag=     6.0000
  31 F= -.12119145E+04 E0= -.12119145E+04  d E =-.121191E+04  mag=     6.0000
  32 F= -.12119181E+04 E0= -.12119181E+04  d E =-.121192E+04  mag=     6.0000
  33 F= -.12119247E+04 E0= -.12119247E+04  d E =-.121192E+04  mag=     6.0000
  34 F= -.12118233E+04 E0= -.12118233E+04  d E =-.121182E+04  mag=     6.0000
  35 F= -.12119282E+04 E0= -.12119282E+04  d E =-.121193E+04  mag=     6.0000
  36 F= -.12119191E+04 E0= -.12119191E+04  d E =-.121192E+04  mag=     6.0000
  37 F= -.12119342E+04 E0= -.12119342E+04  d E =-.121193E+04  mag=     6.0000
  38 F= -.12119328E+04 E0= -.12119328E+04  d E =-.121193E+04  mag=     6.0000
  39 F= -.12119411E+04 E0= -.12119411E+04  d E =-.121194E+04  mag=     6.0000
  40 F= -.12119107E+04 E0= -.12119107E+04  d E =-.121191E+04  mag=     6.0000
  41 F= -.12119426E+04 E0= -.12119426E+04  d E =-.121194E+04  mag=     6.0000
  42 F= -.12119436E+04 E0= -.12119436E+04  d E =-.121194E+04  mag=     6.0000
  43 F= -.12119491E+04 E0= -.12119491E+04  d E =-.121195E+04  mag=     6.0000
  44 F= -.12119212E+04 E0= -.12119212E+04  d E =-.121192E+04  mag=     6.0000
  45 F= -.12119464E+04 E0= -.12119464E+04  d E =-.121195E+04  mag=     6.0000
  46 F= -.12119250E+04 E0= -.12119250E+04  d E =-.121192E+04  mag=     6.0000
  47 F= -.12119431E+04 E0= -.12119431E+04  d E =-.121194E+04  mag=     6.0000
   1 F= -.12119439E+04 E0= -.12119439E+04  d E =-.203769E-26  mag=     6.0000

       N       E                     dE             d eps       ncg     rms          rms(c)
DAV:   1    -0.121194385480E+04   -0.12119E+04   -0.17329E-04   824   0.355E-02    0.100E-02
DAV:   2    -0.121194385752E+04   -0.27213E-05   -0.37383E-05   824   0.215E-02    0.948E-03
DAV:   3    -0.121194385812E+04   -0.59887E-06   -0.15156E-05   800   0.114E-02
   1 F= -.12119439E+04 E0= -.12119439E+04  d E =-.203769E-26  mag=     6.0000

  free  energy   TOTEN  =     -1211.94385812 eV
  energy  without entropy=    -1211.94385812  energy(sigma->0) =    -1211.94385812
```

It has 2 holes more than the nominal charges would give. It started from the atoms of charge 0, with that cation's neighbours drawn in. In 49 steps F fell by 1.28 eV, E0 ended at −1211.9439 eV, and the largest force ended at 0.090 eV/Å. The cell's moment is 6.00 μB, against 6.00 without the defect. The relaxation and the second sampling of k took 183 min of wall time on 16 CPU cores.

Its atoms are C 1 to 2, F 3 to 74, Na 75 to 82, Si 83, Mn 84 to 85, Se 86 to 88, Pt 89 to 92 and Pb 93 to 100. These are the relaxed atoms nearest to the defect, and any others that moved far, with the moments that VASP found in their spheres.

| Atom | From the defect (Å) | Offset x, y, z (Å) | Moved (Å) | Moment (μB) |
|---|---|---|---|---|
| Se86 (the defect's) | 0.00 | 0.00 0.00 0.00 | 0.44 | 0.00 |
| F19 | 1.70 | −1.68 0.17 0.17 | 0.56 | 0.00 |
| F29 | 1.70 | 0.02 1.09 −1.31 | 0.51 | 0.00 |
| F6 | 1.71 | 0.20 1.27 1.12 | 0.78 | 0.00 |
| F22 | 1.72 | 1.70 −0.18 −0.10 | 0.47 | 0.00 |
| F4 | 1.72 | −0.24 −1.31 −1.09 | 0.19 | 0.00 |
| F24 | 1.73 | 0.00 −1.14 1.30 | 0.42 | 0.00 |
| F36 | 3.35 | 1.80 −0.72 −2.74 | 0.25 | 0.00 |
| F8 | 3.57 | 1.96 2.99 −0.03 | 0.14 | 0.00 |
| Na77 | 3.70 | 0.04 3.54 −1.07 | 0.44 | 0.00 |
| Pb95 | 3.84 | −1.68 0.17 3.45 | 0.37 | 0.00 |
| F15 | 3.85 | −3.39 −0.95 −1.55 | 0.16 | 0.00 |
| F30 | 3.87 | −3.00 −1.76 1.68 | 0.22 | 0.00 |
| F11 | 3.87 | 2.38 −2.84 1.11 | 0.40 | 0.00 |
| F37 | 4.05 | −0.63 3.83 1.18 | 0.42 | 0.00 |
| Na78 | 4.21 | −4.14 −0.10 0.76 | 0.59 | 0.00 |
| Na82 | 4.51 | 4.48 −0.18 0.55 | 0.49 | 0.00 |
| F13 | 4.76 | −1.50 −4.08 1.95 | 0.32 | 0.00 |
| F58 | 6.02 | −5.94 −0.96 −0.22 | 0.44 | 0.00 |
| F42 | 6.47 | −6.29 0.73 1.32 | 0.60 | 0.00 |
| F55 | 6.59 | 6.48 0.68 0.99 | 0.72 | 0.00 |
| F40 | 6.96 | 6.84 −1.14 −0.60 | 0.68 | 0.00 |
| Na80 | 7.20 | 3.75 5.82 1.98 | 0.31 | 0.00 |

VASP's levels round the last filled one were these, in eV.

```
 spin component 1
 k-point     1 :       0.2300    0.2700   -0.3750
  band No.  band energies     occupation
    381      -0.1595      1.00000
    382      -0.1345      1.00000
    383      -0.1073      1.00000
    384      -0.0782      1.00000
    385      -0.0119      1.00000
    386       0.0198      1.00000
    387       0.8774      0.00000
    388       1.9954      0.00000
    389       2.0646      0.00000
    390       2.1048      0.00000
    391       2.2846      0.00000
    392       2.7410      0.00000
 spin component 2
 k-point     1 :       0.2300    0.2700   -0.3750
  band No.  band energies     occupation
    375      -0.1623      1.00000
    376      -0.1363      1.00000
    377      -0.1071      1.00000
    378      -0.0813      1.00000
    379      -0.0165      1.00000
    380       0.0165      1.00000
    381       0.8811      0.00000
    382       2.7224      0.00000
    383       2.7394      0.00000
    384       2.9281      0.00000
    385       3.1532      0.00000
    386       3.1612      0.00000
```

The mean potential at the atoms differs from the perfect cell's so that +0.066 eV is added to each, and the perfect cell's highest filled level, −0.242 eV, is taken away. The shares are from VASP's projections on the atoms.

| Spin | Band | Level (eV) | Filling | Atoms spanned | Largest shares |
|---|---|---|---|---|---|
| up | 381 | 0.15 | 1.00 | 8.5 | Pt92 26%, Pt89 14%, Pt91 12% |
| up | 382 | 0.17 | 1.00 | 7.3 | Pt91 31%, Pt92 13%, F28 9% |
| up | 383 | 0.20 | 1.00 | 4.7 | Pt90 43%, F27 8%, F73 7% |
| up | 384 | 0.23 | 1.00 | 4.6 | Pt89 42%, F64 12%, F61 12% |
| up | 385 | 0.30 | 1.00 | 4.6 | Pt90 44%, F13 7%, F47 7% |
| up | 386 | 0.33 | 1.00 | 5.5 | Pt90 40%, F47 8%, F13 7% |
| up | 387 | 1.18 | 0.00 | 6 | Se86 30%, F22 12%, F29 11% |
| down | 375 | 0.15 | 1.00 | 8.9 | Pt92 24%, Pt91 15%, Pt89 13% |
| down | 376 | 0.17 | 1.00 | 7.9 | Pt91 29%, Pt92 14%, F28 8% |
| down | 377 | 0.20 | 1.00 | 4.3 | Pt90 46%, F27 8%, F73 8% |
| down | 378 | 0.23 | 1.00 | 4.4 | Pt89 43%, F61 12%, F64 12% |
| down | 379 | 0.29 | 1.00 | 4.6 | Pt90 44%, F47 8%, F13 7% |
| down | 380 | 0.32 | 1.00 | 5.3 | Pt90 40%, F47 8%, F13 7% |
| down | 381 | 1.19 | 0.00 | 5.9 | Se86 31%, F22 12%, F29 12% |

VASP's potentials at the atoms were these, in eV.

```
       1 -61.5981       2 -61.5970       3 -82.9629       4 -85.7213       5 -82.8050
       6 -85.5376       7 -84.5750       8 -82.3953       9 -84.4464      10 -82.3966
      11 -82.5330      12 -82.2894      13 -82.2171      14 -83.4071      15 -82.3750
      16 -80.9444      17 -81.0462      18 -81.1747      19 -85.4138      20 -82.6429
      21 -82.8096      22 -85.5197      23 -82.3053      24 -85.4127      25 -81.7087
      26 -82.3501      27 -82.1324      28 -81.7306      29 -85.4283      30 -82.0446
      31 -82.3815      32 -84.6135      33 -82.3903      34 -84.5015      35 -82.3503
      36 -82.3401      37 -81.8159      38 -82.9514      39 -82.7290      40 -82.0198
      41 -83.1002      42 -82.3616      43 -84.5131      44 -82.2509      45 -84.5561
      46 -82.4152      47 -82.1359      48 -82.7815      49 -82.4942      50 -83.8318
      51 -83.0033      52 -80.9744      53 -81.1329      54 -80.8795      55 -82.4043
      56 -82.6505      57 -82.6909      58 -82.3921      59 -82.1095      60 -82.0312
      61 -81.6554      62 -82.1255      63 -82.4552      64 -81.6114      65 -81.6290
      66 -82.0827      67 -82.4101      68 -84.5964      69 -81.9808      70 -84.4547
      71 -82.5353      72 -81.9766      73 -82.0335      74 -82.5966      75 -51.1172
      76 -50.7540      77 -50.8241      78 -50.4959      79 -50.9393      80 -50.3588
      81 -50.2923      82 -50.6307      83 -91.2503      84 -81.5222      85 -81.3589
      86 -68.7361      87 -64.7874      88 -65.2032      89 -79.8836      90 -79.6886
      91 -79.9111      92 -79.8473      93-101.4670      94-101.1706      95-101.4242
      96-100.8850      97-100.9906      98-100.8246      99-101.0618     100-100.9841
```

The point-charge model gives +0.781 eV for the images. Beyond 5.07 Å the 59 far atoms' potentials differ from the model's by −0.028 V, with a scatter of 0.150 V. So E_corr = 0.781 − (+2)(−0.028) = +0.837 eV.

E_defect − E_perfect = −1211.9439 − (−1215.3589) = 3.415 eV.

With the second sampling of k the same atoms gave this.

```
   1 F= -.12118594E+04 E0= -.12118594E+04  d E =-.143742E-12  mag=     6.0000
```

There the difference is −1211.8594 − (−1215.2737) = 3.414 eV. The error bar is √(0.001² + 0.300² + 0.007²), which is rounded to 0.30 eV.

Against the pure elements, with E_F = 0, E_f = 3.415 + (0.837) + (−8.703) − (−14.159) + (+2)(−0.234) = 9.24 ± 0.30 eV. It becomes 9.24 + (−11.27) − (−2.69) = 0.66 eV when fixed by the rival phases.

##### Charge +1

VASP printed this energy after each step of the relaxation, in eV, and then these last iterations.

```
   1 F= -.12081853E+04 E0= -.12081853E+04  d E =-.111963E-59  mag=     7.0000
   1 F= -.12113756E+04 E0= -.12113756E+04  d E =-.121138E+04  mag=     6.9988
   2 F= -.12114739E+04 E0= -.12114739E+04  d E =-.121147E+04  mag=     7.0001
   3 F= -.12116095E+04 E0= -.12116095E+04  d E =-.121161E+04  mag=     7.0001
   4 F= -.12116388E+04 E0= -.12116388E+04  d E =-.121164E+04  mag=     7.0002
   5 F= -.12116876E+04 E0= -.12116876E+04  d E =-.121169E+04  mag=     6.9998
   6 F= -.12116946E+04 E0= -.12116946E+04  d E =-.121169E+04  mag=     6.9999
   7 F= -.12117028E+04 E0= -.12117028E+04  d E =-.121170E+04  mag=     6.9999
   8 F= -.12117041E+04 E0= -.12117041E+04  d E =-.121170E+04  mag=     7.0000
   9 F= -.12117098E+04 E0= -.12117098E+04  d E =-.121171E+04  mag=     7.0002
  10 F= -.12117097E+04 E0= -.12117097E+04  d E =-.121171E+04  mag=     6.9999
  11 F= -.12117119E+04 E0= -.12117119E+04  d E =-.121171E+04  mag=     6.9998
  12 F= -.12117128E+04 E0= -.12117128E+04  d E =-.121171E+04  mag=     6.9996
  13 F= -.12117136E+04 E0= -.12117136E+04  d E =-.121171E+04  mag=     7.0000
  14 F= -.12117123E+04 E0= -.12117123E+04  d E =-.121171E+04  mag=     7.0001
  15 F= -.12117140E+04 E0= -.12117140E+04  d E =-.121171E+04  mag=     6.9998
   1 F= -.12117142E+04 E0= -.12117142E+04  d E =-.110679E-16  mag=     7.0000

       N       E                     dE             d eps       ncg     rms          rms(c)
...
DAV:   6    -0.121171795259E+04    0.20573E-02   -0.12330E-02  2160   0.257E-01    0.399E-01
DAV:   7    -0.121171606755E+04    0.18850E-02   -0.48796E-03  1664   0.220E-01    0.210E-01
DAV:   8    -0.121171517119E+04    0.89636E-03   -0.23413E-03  1800   0.180E-01    0.110E-01
DAV:   9    -0.121171447041E+04    0.70078E-03   -0.10738E-03  1456   0.201E-01    0.682E-02
DAV:  10    -0.121171429495E+04    0.17546E-03   -0.22877E-03  1752   0.176E-01    0.683E-02
DAV:  11    -0.121171422846E+04    0.66491E-04   -0.44889E-04  1016   0.719E-02
   1 F= -.12117142E+04 E0= -.12117142E+04  d E =-.110679E-16  mag=     7.0000

  free  energy   TOTEN  =     -1211.71422846 eV
  energy  without entropy=    -1211.71422846  energy(sigma->0) =    -1211.71422846
```

It has 1 hole more than the nominal charges would give. It started from the perfect crystal's positions, with the bonds round one or two ions bent to hold the extra charge, slightly shaken. In 17 steps F fell by 3.53 eV, E0 ended at −1211.7142 eV, and the largest force ended at 0.065 eV/Å. The cell's moment is 7.00 μB, against 6.00 without the defect. The relaxation and the second sampling of k took 60 min of wall time on 16 CPU cores.

Its atoms are C 1 to 2, F 3 to 74, Na 75 to 82, Si 83, Mn 84 to 85, Se 86 to 88, Pt 89 to 92 and Pb 93 to 100. These are the relaxed atoms nearest to the defect, and any others that moved far, with the moments that VASP found in their spheres.

| Atom | From the defect (Å) | Offset x, y, z (Å) | Moved (Å) | Moment (μB) |
|---|---|---|---|---|
| Se86 (the defect's) | 0.00 | 0.00 0.00 0.00 | 0.14 | 0.20 |
| F29 | 1.80 | 0.03 1.27 −1.27 | 0.29 | 0.12 |
| F6 | 1.80 | 0.49 1.17 1.28 | 0.19 | 0.09 |
| F19 | 1.81 | −1.71 0.43 0.40 | 0.23 | 0.10 |
| F22 | 1.85 | 1.80 −0.34 −0.25 | 0.16 | 0.12 |
| F24 | 1.85 | −0.08 −1.29 1.33 | 0.09 | 0.13 |
| F4 | 1.85 | −0.48 −1.26 −1.27 | 0.20 | 0.14 |
| F36 | 3.52 | 1.76 −0.64 −2.98 | 0.06 | 0.00 |
| F8 | 3.66 | 1.84 3.17 −0.06 | 0.03 | 0.00 |
| Na77 | 3.72 | −0.14 3.53 −1.14 | 0.24 | 0.00 |
| Pb95 | 3.72 | −1.74 0.38 3.26 | 0.25 | 0.00 |
| Pb94 | 3.75 | 1.80 −2.79 −1.73 | 0.13 | 0.00 |
| F11 | 3.79 | 2.17 −2.95 0.97 | 0.11 | 0.00 |
| Na82 | 3.92 | 3.90 0.01 0.46 | 0.12 | 0.00 |

VASP's levels round the last filled one were these, in eV.

```
 spin component 1
 k-point     1 :       0.2300    0.2700   -0.3750
  band No.  band energies     occupation
    382      -0.2421      1.00000
    383      -0.2172      1.00000
    384      -0.1930      1.00000
    385      -0.1844      1.00000
    386      -0.1447      1.00000
    387      -0.1142      1.00000
    388       2.0313      0.00000
    389       2.0543      0.00000
    390       2.1502      0.00000
    391       2.2319      0.00000
    392       2.7086      0.00000
    393       2.7213      0.00000
 spin component 2
 k-point     1 :       0.2300    0.2700   -0.3750
  band No.  band energies     occupation
    375      -0.2518      1.00000
    376      -0.2195      1.00000
    377      -0.1977      1.00000
    378      -0.1882      1.00000
    379      -0.1534      1.00000
    380      -0.1146      1.00000
    381       0.5730      0.00000
    382       2.6878      0.00000
    383       2.6978      0.00000
    384       2.8914      0.00000
    385       3.0369      0.00000
    386       3.1160      0.00000
```

The mean potential at the atoms differs from the perfect cell's so that +0.016 eV is added to each, and the perfect cell's highest filled level, −0.242 eV, is taken away. The shares are from VASP's projections on the atoms.

| Spin | Band | Level (eV) | Filling | Atoms spanned | Largest shares |
|---|---|---|---|---|---|
| up | 386 | 0.11 | 1.00 | 8.2 | Pt90 32%, Pt92 7%, F47 6% |
| up | 387 | 0.14 | 1.00 | 5.3 | Pt90 40%, Pt91 8%, F73 7% |
| up | 388 | 2.29 | 0.00 | 2.3 | Mn84 64%, F8 11%, F46 10% |
| down | 379 | 0.10 | 1.00 | 8 | Pt90 32%, Pt92 7%, F47 6% |
| down | 380 | 0.14 | 1.00 | 5.4 | Pt90 40%, Pt91 8%, F73 7% |
| down | 381 | 0.83 | 0.00 | 6.6 | Se86 26%, F4 13%, F24 13% |

VASP's potentials at the atoms were these, in eV.

```
       1 -61.6533       2 -61.6842       3 -83.0144       4 -83.8169       5 -82.8155
       6 -84.0980       7 -84.6146       8 -82.4182       9 -84.5283      10 -82.4482
      11 -82.5568      12 -82.4131      13 -82.5477      14 -83.5463      15 -82.4443
      16 -81.0541      17 -81.1322      18 -81.1688      19 -83.9528      20 -82.7049
      21 -82.8661      22 -83.7795      23 -82.2372      24 -83.5496      25 -81.7788
      26 -82.3463      27 -82.3344      28 -81.8104      29 -83.7874      30 -82.0587
      31 -82.3891      32 -84.6304      33 -82.2900      34 -84.5663      35 -82.4385
      36 -82.3322      37 -81.9159      38 -82.8549      39 -82.7617      40 -82.2985
      41 -82.9788      42 -82.3945      43 -84.6456      44 -82.3738      45 -84.6059
      46 -82.4052      47 -82.4007      48 -82.6910      49 -82.6712      50 -83.7840
      51 -82.9116      52 -81.1831      53 -81.1708      54 -80.9902      55 -82.3582
      56 -82.7215      57 -82.7268      58 -82.3605      59 -82.1624      60 -81.9996
      61 -81.8057      62 -82.2398      63 -82.4720      64 -81.7937      65 -81.6872
      66 -82.1166      67 -82.3937      68 -84.6061      69 -82.1054      70 -84.5779
      71 -82.5881      72 -82.1798      73 -82.0094      74 -82.6767      75 -51.0172
      76 -50.6336      77 -50.7407      78 -50.4431      79 -50.9728      80 -50.4657
      81 -50.4098      82 -50.5037      83 -91.3149      84 -81.4776      85 -81.4183
      86 -66.4535      87 -64.9216      88 -65.1717      89 -79.9892      90 -79.8283
      91 -79.9563      92 -79.9204      93-101.4876      94-101.0913      95-101.5163
      96-101.0093      97-101.2011      98-100.8934      99-101.3492     100-101.0437
```

The point-charge model gives +0.195 eV for the images. Beyond 5.07 Å the 61 far atoms' potentials differ from the model's by −0.027 V, with a scatter of 0.085 V. So E_corr = 0.195 − (+1)(−0.027) = +0.222 eV.

E_defect − E_perfect = −1211.7142 − (−1215.3589) = 3.645 eV.

With the second sampling of k the same atoms gave this.

```
   1 F= -.12116262E+04 E0= -.12116262E+04  d E =-.779693E-30  mag=     6.9999
```

There the difference is −1211.6262 − (−1215.2737) = 3.648 eV. The error bar is √(0.003² + 0.085² + 0.001²), which is rounded to 0.09 eV.

Against the pure elements, with E_F = 0, E_f = 3.645 + (0.222) + (−8.703) − (−14.159) + (+1)(−0.234) = 9.09 ± 0.09 eV. It becomes 9.09 + (−11.27) − (−2.69) = 0.51 eV when fixed by the rival phases.

##### Charge 0

VASP printed this energy after each step of the relaxation, in eV, and then these last iterations.

```
   1 F= -.12114290E+04 E0= -.12114290E+04  d E =-.273420E-60  mag=     6.0000
   1 F= -.12115343E+04 E0= -.12115343E+04  d E =-.121153E+04  mag=     6.0000
   2 F= -.12116325E+04 E0= -.12116325E+04  d E =-.121163E+04  mag=     6.0000
   3 F= -.12116338E+04 E0= -.12116338E+04  d E =-.121163E+04  mag=     6.0000
   4 F= -.12116546E+04 E0= -.12116546E+04  d E =-.121165E+04  mag=     6.0000
   5 F= -.12116579E+04 E0= -.12116579E+04  d E =-.121166E+04  mag=     6.0000
   6 F= -.12116616E+04 E0= -.12116616E+04  d E =-.121166E+04  mag=     6.0000
   7 F= -.12116635E+04 E0= -.12116635E+04  d E =-.121166E+04  mag=     6.0000
   8 F= -.12116655E+04 E0= -.12116655E+04  d E =-.121167E+04  mag=     6.0000
   9 F= -.12116650E+04 E0= -.12116650E+04  d E =-.121166E+04  mag=     6.0000
  10 F= -.12116662E+04 E0= -.12116662E+04  d E =-.121167E+04  mag=     6.0000
  11 F= -.12116665E+04 E0= -.12116665E+04  d E =-.121167E+04  mag=     6.0000
  12 F= -.12116673E+04 E0= -.12116673E+04  d E =-.121167E+04  mag=     6.0000
  13 F= -.12116664E+04 E0= -.12116664E+04  d E =-.121167E+04  mag=     6.0000
   1 F= -.12116676E+04 E0= -.12116676E+04  d E =-.208938E-35  mag=     6.0000

       N       E                     dE             d eps       ncg     rms          rms(c)
...
DAV:   5    -0.121167109452E+04   -0.28235E-02   -0.47295E-02  1912   0.480E-01    0.354E-01
DAV:   6    -0.121167025636E+04    0.83816E-03   -0.34622E-03  1968   0.138E-01    0.266E-01
DAV:   7    -0.121166906480E+04    0.11916E-02   -0.18240E-03  1552   0.130E-01    0.154E-01
DAV:   8    -0.121166848132E+04    0.58348E-03   -0.12382E-03  1496   0.116E-01    0.760E-02
DAV:   9    -0.121166780888E+04    0.67244E-03   -0.65416E-04  1128   0.189E-01    0.436E-02
DAV:  10    -0.121166763323E+04    0.17565E-03   -0.16711E-03  1640   0.152E-01
   1 F= -.12116676E+04 E0= -.12116676E+04  d E =-.208938E-35  mag=     6.0000

  free  energy   TOTEN  =     -1211.66763323 eV
  energy  without entropy=    -1211.66763323  energy(sigma->0) =    -1211.66763323
```

At this charge every ion could keep its nominal one. It started from PET-MAD's structure, slightly shaken. In 15 steps F fell by 0.24 eV, E0 ended at −1211.6676 eV, and the largest force ended at 0.059 eV/Å. The cell's moment is 6.00 μB, against 6.00 without the defect. The relaxation and the second sampling of k took 44 min of wall time on 16 CPU cores.

Its atoms are C 1 to 2, F 3 to 74, Na 75 to 82, Si 83, Mn 84 to 85, Se 86 to 88, Pt 89 to 92 and Pb 93 to 100. These are the relaxed atoms nearest to the defect, and any others that moved far, with the moments that VASP found in their spheres.

| Atom | From the defect (Å) | Offset x, y, z (Å) | Moved (Å) | Moment (μB) |
|---|---|---|---|---|
| Se86 (the defect's) | 0.00 | 0.00 0.00 0.00 | 0.19 | 0.00 |
| F6 | 1.81 | 0.72 1.11 1.23 | 0.26 | 0.00 |
| F22 | 1.82 | 1.75 −0.44 −0.23 | 0.10 | 0.00 |
| F29 | 1.84 | 0.26 1.32 −1.26 | 0.37 | 0.00 |
| F24 | 1.94 | −0.03 −1.26 1.48 | 0.17 | 0.00 |
| F4 | 2.09 | −0.23 −1.48 −1.46 | 0.51 | 0.00 |
| F19 | 2.10 | −1.74 0.80 0.87 | 0.66 | 0.00 |
| Pb95 | 3.60 | −1.71 0.30 3.16 | 0.14 | 0.00 |
| F36 | 3.62 | 1.87 −0.67 −3.03 | 0.09 | 0.00 |
| Na77 | 3.67 | −0.14 3.50 −1.08 | 0.21 | 0.00 |
| Pb94 | 3.69 | 1.79 −2.76 −1.67 | 0.08 | 0.00 |
| F8 | 3.76 | 1.87 3.26 0.00 | 0.10 | 0.00 |
| Na75 | 3.86 | −1.95 −2.62 −2.06 | 0.11 | 0.00 |
| F11 | 3.87 | 2.21 −3.01 1.02 | 0.05 | 0.00 |

VASP's levels round the last filled one were these, in eV.

```
 spin component 1
 k-point     1 :       0.2300    0.2700   -0.3750
  band No.  band energies     occupation
    382      -0.3088      1.00000
    383      -0.2875      1.00000
    384      -0.2515      1.00000
    385      -0.2318      1.00000
    386      -0.1867      1.00000
    387      -0.1852      1.00000
    388       2.0310      0.00000
    389       2.0694      0.00000
    390       2.1456      0.00000
    391       2.2315      0.00000
    392       2.6390      0.00000
    393       2.7573      0.00000
 spin component 2
 k-point     1 :       0.2300    0.2700   -0.3750
  band No.  band energies     occupation
    376      -0.3114      1.00000
    377      -0.2917      1.00000
    378      -0.2568      1.00000
    379      -0.2357      1.00000
    380      -0.1977      1.00000
    381      -0.1859      1.00000
    382       2.6153      0.00000
    383       2.7364      0.00000
    384       2.8895      0.00000
    385       2.8989      0.00000
    386       3.0315      0.00000
    387       3.0524      0.00000
```

The mean potential at the atoms differs from the perfect cell's so that −0.025 eV is added to each, and the perfect cell's highest filled level, −0.242 eV, is taken away. The shares are from VASP's projections on the atoms.

| Spin | Band | Level (eV) | Filling | Atoms spanned | Largest shares |
|---|---|---|---|---|---|
| up | 387 | 0.03 | 1.00 | 15.4 | Pt91 15%, Pt92 14%, Pt90 10% |
| up | 388 | 2.25 | 0.00 | 2.2 | Mn84 65%, F8 11%, F46 10% |
| down | 381 | 0.03 | 1.00 | 9.1 | Pt91 25%, Pt90 18%, F25 7% |
| down | 382 | 2.83 | 0.00 | 2.7 | Pt89 59%, F3 9%, F20 8% |

E_defect − E_perfect = −1211.6676 − (−1215.3589) = 3.691 eV.

With the second sampling of k the same atoms gave this.

```
   1 F= -.12115754E+04 E0= -.12115754E+04  d E =-.886977E-34  mag=     6.0000
```

There the difference is −1211.5754 − (−1215.2737) = 3.698 eV. The error bar is √(0.007² + 0.005²), which is rounded to 0.01 eV.

Against the pure elements, with E_F = 0, E_f = 3.691 + (−8.703) − (−14.159) = 9.15 ± 0.01 eV. It becomes 9.15 + (−11.27) − (−2.69) = 0.57 eV when fixed by the rival phases.

##### Charge −1

VASP printed this energy after each step of the relaxation, in eV, and then these last iterations.

```
   1 F= -.12077920E+04 E0= -.12077879E+04  d E =-.823223E-02  mag=     7.0000
   1 F= -.12096482E+04 E0= -.12096426E+04  d E =-.120965E+04  mag=     7.0000
   2 F= -.12097117E+04 E0= -.12097063E+04  d E =-.120971E+04  mag=     7.0000
   3 F= -.12099231E+04 E0= -.12099177E+04  d E =-.120992E+04  mag=     7.0000
   4 F= -.12097346E+04 E0= -.12097298E+04  d E =-.120973E+04  mag=     7.0000
   5 F= -.12088002E+04 E0= -.12087973E+04  d E =-.120880E+04  mag=     7.0000
   6 F= -.12097960E+04 E0= -.12097940E+04  d E =-.120980E+04  mag=     7.0000
   7 F= -.12087062E+04 E0= -.12087062E+04  d E =-.120871E+04  mag=     7.0000
   8 F= -.12100035E+04 E0= -.12100035E+04  d E =-.121000E+04  mag=     7.0000
   9 F= -.12100947E+04 E0= -.12100947E+04  d E =-.121009E+04  mag=     7.0000
  10 F= -.12102168E+04 E0= -.12102168E+04  d E =-.121022E+04  mag=     7.0000
  11 F= -.12102770E+04 E0= -.12102770E+04  d E =-.121028E+04  mag=     7.0000
  12 F= -.12103470E+04 E0= -.12103470E+04  d E =-.121035E+04  mag=     7.0000
  13 F= -.12104002E+04 E0= -.12104002E+04  d E =-.121040E+04  mag=     7.0000
  14 F= -.12104220E+04 E0= -.12104220E+04  d E =-.121042E+04  mag=     7.0000
  15 F= -.12104370E+04 E0= -.12104370E+04  d E =-.121044E+04  mag=     7.0000
  16 F= -.12104420E+04 E0= -.12104420E+04  d E =-.121044E+04  mag=     7.0000
  17 F= -.12104494E+04 E0= -.12104494E+04  d E =-.121045E+04  mag=     7.0000
  18 F= -.12104453E+04 E0= -.12104453E+04  d E =-.121045E+04  mag=     7.0000
  19 F= -.12104551E+04 E0= -.12104551E+04  d E =-.121046E+04  mag=     7.0000
  20 F= -.12104490E+04 E0= -.12104490E+04  d E =-.121045E+04  mag=     7.0000
  21 F= -.12104593E+04 E0= -.12104593E+04  d E =-.121046E+04  mag=     7.0000
  22 F= -.12103666E+04 E0= -.12103666E+04  d E =-.121037E+04  mag=     7.0000
  23 F= -.12104613E+04 E0= -.12104613E+04  d E =-.121046E+04  mag=     7.0000
  24 F= -.12104553E+04 E0= -.12104553E+04  d E =-.121046E+04  mag=     7.0000
  25 F= -.12104619E+04 E0= -.12104619E+04  d E =-.121046E+04  mag=     7.0000
  26 F= -.12104174E+04 E0= -.12104174E+04  d E =-.121042E+04  mag=     7.0000
  27 F= -.12104655E+04 E0= -.12104655E+04  d E =-.121047E+04  mag=     7.0000
  28 F= -.12104560E+04 E0= -.12104560E+04  d E =-.121046E+04  mag=     7.0000
  29 F= -.12104651E+04 E0= -.12104651E+04  d E =-.121047E+04  mag=     7.0000
  30 F= -.12102069E+04 E0= -.12102069E+04  d E =-.121021E+04  mag=     7.0000
   1 F= -.12104656E+04 E0= -.12104656E+04  d E =-.635571E-33  mag=     7.0000

       N       E                     dE             d eps       ncg     rms          rms(c)
DAV:   1    -0.121046562279E+04   -0.12105E+04   -0.22531E-04   832   0.401E-02    0.957E-03
DAV:   2    -0.121046562570E+04   -0.29099E-05   -0.51721E-05   848   0.248E-02    0.948E-03
DAV:   3    -0.121046562557E+04    0.13404E-06   -0.22845E-05   848   0.136E-02
   1 F= -.12104656E+04 E0= -.12104656E+04  d E =-.635571E-33  mag=     7.0000

  free  energy   TOTEN  =     -1210.46562557 eV
  energy  without entropy=    -1210.46562557  energy(sigma->0) =    -1210.46562557
```

It has 1 electron more than the nominal charges would give. It started from the perfect crystal's positions, with the bonds round one or two ions bent to hold the extra charge, slightly shaken. In 32 steps F fell by 2.67 eV, E0 ended at −1210.4656 eV, and the largest force ended at 0.108 eV/Å. The cell's moment is 7.00 μB, against 6.00 without the defect. The relaxation and the second sampling of k took 157 min of wall time on 16 CPU cores.

Its atoms are C 1 to 2, F 3 to 74, Na 75 to 82, Si 83, Mn 84 to 85, Se 86 to 88, Pt 89 to 92 and Pb 93 to 100. These are the relaxed atoms nearest to the defect, and any others that moved far, with the moments that VASP found in their spheres.

| Atom | From the defect (Å) | Offset x, y, z (Å) | Moved (Å) | Moment (μB) |
|---|---|---|---|---|
| Se86 (the defect's) | 0.00 | 0.00 0.00 0.00 | 0.15 | 0.00 |
| F6 | 1.78 | 0.69 1.08 1.24 | 0.10 | 0.00 |
| F29 | 1.80 | 0.13 1.33 −1.21 | 0.19 | 0.00 |
| F22 | 1.85 | 1.79 −0.37 −0.28 | 0.06 | 0.00 |
| F24 | 2.00 | −0.09 −1.24 1.56 | 0.36 | 0.00 |
| F19 | 2.01 | −1.69 0.83 0.71 | 0.58 | 0.00 |
| F4 | 2.19 | −0.20 −1.41 −1.66 | 0.61 | 0.00 |
| Pb95 | 3.54 | −1.65 0.43 3.11 | 0.15 | 0.00 |
| Pb94 | 3.66 | 1.81 −2.64 −1.77 | 0.09 | 0.00 |
| F8 | 3.67 | 1.75 3.22 0.08 | 0.29 | 0.05 |
| Na77 | 3.71 | −0.12 3.55 −1.07 | 0.19 | 0.00 |
| F11 | 3.71 | 2.20 −2.84 0.94 | 0.15 | 0.00 |
| F36 | 3.73 | 1.94 −0.57 −3.13 | 0.11 | 0.00 |
| F30 | 3.83 | −3.07 −1.63 1.61 | 0.05 | 0.00 |
| Mn84 | 5.20 | 3.59 3.68 −0.74 | 0.05 | 3.80 |

VASP's levels round the last filled one were these, in eV.

```
 spin component 1
 k-point     1 :       0.2300    0.2700   -0.3750
  band No.  band energies     occupation
    383      -0.2769      1.00000
    384      -0.2599      1.00000
    385      -0.2210      1.00000
    386      -0.2078      1.00000
    387      -0.1516      1.00000
    388       0.5776      1.00000
    389       2.0267      0.00000
    390       2.1753      0.00000
    391       2.6490      0.00000
    392       2.7095      0.00000
    393       2.8201      0.00000
    394       2.8677      0.00000
 spin component 2
 k-point     1 :       0.2300    0.2700   -0.3750
  band No.  band energies     occupation
    376      -0.3165      1.00000
    377      -0.2858      1.00000
    378      -0.2660      1.00000
    379      -0.2315      1.00000
    380      -0.2110      1.00000
    381      -0.1664      1.00000
    382       2.6880      0.00000
    383       2.6956      0.00000
    384       2.8611      0.00000
    385       2.8798      0.00000
    386       3.0082      0.00000
    387       3.0280      0.00000
```

The mean potential at the atoms differs from the perfect cell's so that −0.079 eV is added to each, and the perfect cell's highest filled level, −0.242 eV, is taken away. The shares are from VASP's projections on the atoms.

| Spin | Band | Level (eV) | Filling | Atoms spanned | Largest shares |
|---|---|---|---|---|---|
| up | 388 | 0.74 | 1.00 | 2.8 | Mn84 55%, F8 15%, F46 13% |
| up | 389 | 2.19 | 0.00 | 2.2 | Mn85 66%, F44 10%, F10 10% |
| down | 381 | 0.00 | 1.00 | 15.7 | Pt92 14%, Pt90 11%, Pb98 10% |
| down | 382 | 2.85 | 0.00 | 3.9 | Pt89 48%, F3 8%, Pt91 7% |

The extra carrier sits on Mn84, 5.2 Å away, so this state is a polaron at a distance from the defect, and a nearer ion might bind it more strongly.

VASP's potentials at the atoms were these, in eV.

```
       1 -61.8176       2 -61.8314       3 -82.9078       4 -81.4392       5 -82.8632
       6 -83.6991       7 -84.7350       8 -81.0520       9 -84.7167      10 -82.4430
      11 -82.6122      12 -82.4556      13 -82.6834      14 -83.7098      15 -82.5716
      16 -80.8657      17 -81.2496      18 -81.1749      19 -82.3412      20 -82.8001
      21 -82.7663      22 -83.2984      23 -81.5443      24 -81.8946      25 -81.8431
      26 -81.6967      27 -82.5456      28 -81.7668      29 -83.0307      30 -82.2779
      31 -82.4817      32 -84.7196      33 -81.6740      34 -84.6855      35 -82.6158
      36 -82.3551      37 -81.9605      38 -82.8404      39 -82.7662      40 -82.3817
      41 -82.8260      42 -82.5922      43 -84.8185      44 -82.5064      45 -84.7418
      46 -81.1151      47 -82.5930      48 -82.6121      49 -82.7186      50 -83.6810
      51 -82.6513      52 -81.3093      53 -81.1175      54 -80.9986      55 -82.4993
      56 -82.8086      57 -82.8468      58 -82.3963      59 -82.2849      60 -82.1967
      61 -82.0187      62 -82.3949      63 -82.4673      64 -81.9502      65 -81.9136
      66 -82.2963      67 -81.9650      68 -84.7641      69 -82.2822      70 -84.7307
      71 -82.5199      72 -82.3991      73 -82.1657      74 -82.8037      75 -50.8675
      76 -50.6084      77 -50.5491      78 -50.4991      79 -51.0282      80 -50.6015
      81 -50.3981      82 -50.5425      83 -91.5016      84 -79.1322      85 -81.4997
      86 -65.1912      87 -65.0853      88 -65.1194      89 -80.0641      90 -80.0347
      91 -79.9827      92 -79.9836      93-101.1998      94-100.8495      95-101.3118
      96-101.0195      97-101.3181      98-100.7495      99-101.5377     100-101.1828
```

Mn84, 5.2 Å away, lies 2.4 V from the far atoms' median, and its moment has gone from 2.92 to 3.80 μB, so it holds a carrier. So the alignment leaves out F26, F33, Mn84, F46 and F67.

The point-charge model gives +0.195 eV for the images. Beyond 5.07 Å the 57 remaining far atoms' potentials differ from the model's by −0.074 V, with a scatter of 0.080 V. So E_corr = 0.195 − (−1)(−0.074) = +0.121 eV.

E_defect − E_perfect = −1210.4656 − (−1215.3589) = 4.893 eV.

With the second sampling of k the same atoms gave this.

```
   1 F= -.12103728E+04 E0= -.12103728E+04  d E =-.140735E-15  mag=     7.0000
```

There the difference is −1210.3728 − (−1215.2737) = 4.901 eV. The error bar is √(0.008² + 0.080² + 0.006²), which is rounded to 0.08 eV.

Against the pure elements, with E_F = 0, E_f = 4.893 + (0.121) + (−8.703) − (−14.159) + (−1)(−0.234) = 10.70 ± 0.08 eV. It becomes 10.70 + (−11.27) − (−2.69) = 2.13 eV when fixed by the rival phases.

##### Its transition levels

Its lowest states cross where E_F = (9.15 − (9.09))/1 = 0.06 eV, from +1 to 0 and E_F = (10.70 − (9.15))/1 = 1.56 eV, from 0 to −1.

#### The Se-on-Pt antisite, on site Pt1

##### Charge +2, started with one Se oxidised by two

VASP printed this energy after each step of the relaxation, in eV, and then these last iterations.

```
   1 F= -.11771630E+04 E0= -.11771617E+04  d E =-.258456E-02  mag=     6.0000
   1 F= -.11782210E+04 E0= -.11782210E+04  d E =-.117822E+04  mag=     6.0000
   2 F= -.11784177E+04 E0= -.11784177E+04  d E =-.117842E+04  mag=     6.0000
   3 F= -.11786278E+04 E0= -.11786278E+04  d E =-.117863E+04  mag=     6.0000
   4 F= -.11787026E+04 E0= -.11787026E+04  d E =-.117870E+04  mag=     6.0000
   5 F= -.11787733E+04 E0= -.11787733E+04  d E =-.117877E+04  mag=     6.0000
   6 F= -.11787940E+04 E0= -.11787940E+04  d E =-.117879E+04  mag=     6.0000
   7 F= -.11788169E+04 E0= -.11788169E+04  d E =-.117882E+04  mag=     6.0000
   8 F= -.11788245E+04 E0= -.11788245E+04  d E =-.117882E+04  mag=     6.0000
   9 F= -.11788412E+04 E0= -.11788412E+04  d E =-.117884E+04  mag=     6.0000
  10 F= -.11788437E+04 E0= -.11788437E+04  d E =-.117884E+04  mag=     6.0000
  11 F= -.11788494E+04 E0= -.11788494E+04  d E =-.117885E+04  mag=     6.0000
  12 F= -.11788524E+04 E0= -.11788524E+04  d E =-.117885E+04  mag=     6.0000
  13 F= -.11788520E+04 E0= -.11788520E+04  d E =-.117885E+04  mag=     6.0000
  14 F= -.11788522E+04 E0= -.11788522E+04  d E =-.117885E+04  mag=     6.0000
  15 F= -.11776343E+04 E0= -.11776343E+04  d E =-.117763E+04  mag=     6.0000
  16 F= -.11787715E+04 E0= -.11787715E+04  d E =-.117877E+04  mag=     6.0000
  17 F= -.11788410E+04 E0= -.11788410E+04  d E =-.117884E+04  mag=     6.0000
  18 F= -.11788386E+04 E0= -.11788386E+04  d E =-.117884E+04  mag=     6.0000
   1 F= -.11788392E+04 E0= -.11788392E+04  d E =-.272131E-48  mag=     6.0000

       N       E                     dE             d eps       ncg     rms          rms(c)
DAV:   1    -0.117883918038E+04   -0.11788E+04   -0.19004E-05   816   0.113E-02    0.378E-03
DAV:   2    -0.117883917999E+04    0.39153E-06   -0.57823E-06   816   0.727E-03    0.397E-03
DAV:   3    -0.117883918031E+04   -0.31627E-06   -0.23253E-06   816   0.351E-03
   1 F= -.11788392E+04 E0= -.11788392E+04  d E =-.272131E-48  mag=     6.0000

  free  energy   TOTEN  =     -1178.83918031 eV
  energy  without entropy=    -1178.83918031  energy(sigma->0) =    -1178.83918031
```

It has 2 holes more than the nominal charges would give. It started from the atoms of charge 0, with that cation's neighbours drawn in. In 20 steps F fell by 1.68 eV, E0 ended at −1178.8392 eV, and the largest force ended at 0.785 eV/Å. The cell's moment is 6.00 μB, against 6.00 without the defect. The relaxation and the second sampling of k took 78 min of wall time on 16 CPU cores.

Its atoms are C 1 to 2, F 3 to 74, Na 75 to 82, Si 83 to 84, Mn 85 to 86, Se 87 to 89, Pt 90 to 92 and Pb 93 to 100. These are the relaxed atoms nearest to the defect, and any others that moved far, with the moments that VASP found in their spheres.

| Atom | From the defect (Å) | Offset x, y, z (Å) | Moved (Å) | Moment (μB) |
|---|---|---|---|---|
| Se88 (the defect's) | 0.00 | 0.00 0.00 0.00 | 0.19 | 0.00 |
| F21 | 1.70 | −1.51 −0.69 −0.38 | 0.39 | 0.00 |
| F61 | 1.71 | −0.32 1.32 −1.04 | 0.10 | 0.00 |
| F64 | 1.71 | 0.32 −1.32 1.04 | 0.45 | 0.00 |
| F20 | 1.72 | 1.54 0.67 0.38 | 0.28 | 0.00 |
| F5 | 1.72 | −0.64 0.88 1.34 | 0.34 | 0.00 |
| F3 | 1.73 | 0.73 −0.85 −1.31 | 0.23 | 0.00 |
| F49 | 3.42 | −1.42 −0.07 −3.11 | 0.07 | 0.00 |
| F54 | 3.60 | −3.34 0.48 1.26 | 0.22 | 0.00 |
| Na75 | 3.61 | 1.50 1.59 2.87 | 0.27 | 0.00 |
| Na80 | 3.62 | 0.53 0.78 −3.50 | 0.45 | 0.00 |
| F14 | 3.72 | −0.47 3.66 0.47 | 0.10 | 0.00 |
| F62 | 3.89 | 2.59 −1.58 2.43 | 0.22 | 0.01 |
| Pb100 | 3.92 | 3.72 −1.22 0.15 | 0.32 | 0.00 |
| F18 | 4.13 | 3.79 0.78 1.43 | 0.43 | 0.00 |
| Na81 | 4.46 | −0.49 −1.94 3.99 | 0.42 | 0.00 |

VASP's levels round the last filled one were these, in eV.

```
 spin component 1
 k-point     1 :       0.2300    0.2700   -0.3750
  band No.  band energies     occupation
    378      -0.2321      1.00000
    379      -0.2128      1.00000
    380      -0.2021      1.00000
    381      -0.1666      1.00000
    382      -0.1453      1.00000
    383      -0.1253      1.00000
    384       0.7005      0.00000
    385       1.9746      0.00000
    386       2.0787      0.00000
    387       2.1492      0.00000
    388       2.2307      0.00000
    389       2.7427      0.00000
 spin component 2
 k-point     1 :       0.2300    0.2700   -0.3750
  band No.  band energies     occupation
    372      -0.2341      1.00000
    373      -0.2146      1.00000
    374      -0.2062      1.00000
    375      -0.1716      1.00000
    376      -0.1495      1.00000
    377      -0.1257      1.00000
    378       0.7026      0.00000
    379       2.7209      0.00000
    380       2.9031      0.00000
    381       3.0076      0.00000
    382       3.1191      0.00000
    383       3.1433      0.00000
```

The mean potential at the atoms differs from the perfect cell's so that +0.083 eV is added to each, and the perfect cell's highest filled level, −0.242 eV, is taken away. The shares are from VASP's projections on the atoms.

| Spin | Band | Level (eV) | Filling | Atoms spanned | Largest shares |
|---|---|---|---|---|---|
| up | 379 | 0.11 | 1.00 | 6.2 | Pt92 36%, Pt90 14%, F37 6% |
| up | 380 | 0.12 | 1.00 | 8.3 | Pt92 24%, Pt90 20%, Pt91 11% |
| up | 381 | 0.16 | 1.00 | 7.9 | Pt92 24%, Pt90 23%, F11 5% |
| up | 382 | 0.18 | 1.00 | 5.6 | Pt92 40%, Pt90 8%, F37 7% |
| up | 383 | 0.20 | 1.00 | 4.6 | Pt90 44%, F73 9%, F30 7% |
| up | 384 | 1.02 | 0.00 | 6.3 | Se88 30%, F61 11%, F64 11% |
| down | 373 | 0.11 | 1.00 | 5.9 | Pt92 37%, Pt90 12%, F37 6% |
| down | 374 | 0.12 | 1.00 | 8.5 | Pt92 23%, Pt90 20%, Pt91 12% |
| down | 375 | 0.15 | 1.00 | 7.5 | Pt90 28%, Pt92 20%, F73 6% |
| down | 376 | 0.17 | 1.00 | 5.1 | Pt92 41%, F37 8%, Pt90 8% |
| down | 377 | 0.20 | 1.00 | 4.7 | Pt90 43%, F73 9%, F30 7% |
| down | 378 | 1.03 | 0.00 | 6.2 | Se88 30%, F61 12%, F64 11% |

VASP's potentials at the atoms were these, in eV.

```
       1 -61.5052       2 -61.5810       3 -85.6501       4 -82.4809       5 -85.6918
       6 -82.8198       7 -84.4619       8 -82.5686       9 -84.3811      10 -82.3122
      11 -82.3674      12 -82.6029      13 -82.5109      14 -83.7364      15 -82.5943
      16 -81.0914      17 -81.0286      18 -81.0218      19 -82.1543      20 -85.6041
      21 -85.7029      22 -82.2021      23 -82.2094      24 -81.8735      25 -81.7544
      26 -82.3487      27 -82.3886      28 -81.8481      29 -81.6705      30 -81.9476
      31 -82.3196      32 -84.5300      33 -82.1731      34 -84.4595      35 -82.3420
      36 -82.1296      37 -82.0732      38 -82.6428      39 -82.7971      40 -82.6457
      41 -82.7425      42 -82.5435      43 -84.5571      44 -82.3714      45 -84.4610
      46 -82.4863      47 -82.5035      48 -82.2908      49 -82.7738      50 -83.3948
      51 -82.3981      52 -81.3039      53 -81.1276      54 -80.9548      55 -82.3385
      56 -82.6236      57 -83.1718      58 -82.3715      59 -82.0918      60 -82.1943
      61 -85.5082      62 -82.2143      63 -82.2875      64 -85.3736      65 -81.8437
      66 -82.0023      67 -82.6294      68 -84.4359      69 -82.1168      70 -84.5235
      71 -82.3708      72 -82.3924      73 -81.9207      74 -82.7175      75 -51.3442
      76 -50.2661      77 -50.4488      78 -50.2049      79 -50.9151      80 -50.8315
      81 -50.7020      82 -50.1738      83 -91.2936      84 -91.4639      85 -81.4992
      86 -81.3970      87 -65.0751      88 -68.7794      89 -64.8505      90 -79.8200
      91 -79.9599      92 -79.8387      93-101.3104      94-100.8569      95-101.3400
      96-101.1401      97-101.2893      98-101.2307      99-101.4667     100-101.3363
```

The point-charge model gives +0.781 eV for the images. Beyond 5.07 Å the 60 far atoms' potentials differ from the model's by +0.013 V, with a scatter of 0.132 V. So E_corr = 0.781 − (+2)(0.013) = +0.754 eV.

E_defect − E_perfect = −1178.8392 − (−1215.3589) = 36.520 eV.

With the second sampling of k the same atoms gave this.

```
   1 F= -.11787592E+04 E0= -.11787592E+04  d E =-.190975E-65  mag=     6.0000
```

There the difference is −1178.7592 − (−1215.2737) = 36.515 eV. The error bar is √(0.005² + 0.264² + 0.019²), which is rounded to 0.27 eV.

Against the pure elements, with E_F = 0, E_f = 36.520 + (0.754) + (−51.349) − (−14.159) + (+2)(−0.234) = −0.38 ± 0.27 eV. It becomes −0.38 + (−1.68) − (−2.69) = 0.62 eV when fixed by the rival phases.

##### Charge +1

VASP printed this energy after each step of the relaxation, in eV, and then these last iterations.

```
   1 F= -.11776203E+04 E0= -.11776172E+04  d E =-.630275E-02  mag=     7.0000
   1 F= -.11779951E+04 E0= -.11779912E+04  d E =-.117800E+04  mag=     7.0000
   2 F= -.11761929E+04 E0= -.11761916E+04  d E =-.117619E+04  mag=     7.0000
   3 F= -.11783450E+04 E0= -.11783436E+04  d E =-.117835E+04  mag=     7.0000
   4 F= -.11777090E+04 E0= -.11777090E+04  d E =-.117771E+04  mag=     7.0000
   5 F= -.11784498E+04 E0= -.11784493E+04  d E =-.117845E+04  mag=     7.0000
   6 F= -.11784474E+04 E0= -.11784474E+04  d E =-.117845E+04  mag=     7.0000
   7 F= -.11785614E+04 E0= -.11785614E+04  d E =-.117856E+04  mag=     7.0000
   8 F= -.11786155E+04 E0= -.11786155E+04  d E =-.117862E+04  mag=     7.0000
   9 F= -.11786910E+04 E0= -.11786910E+04  d E =-.117869E+04  mag=     7.0000
  10 F= -.11787178E+04 E0= -.11787178E+04  d E =-.117872E+04  mag=     7.0000
  11 F= -.11787367E+04 E0= -.11787367E+04  d E =-.117874E+04  mag=     7.0000
  12 F= -.11787476E+04 E0= -.11787476E+04  d E =-.117875E+04  mag=     7.0000
  13 F= -.11787514E+04 E0= -.11787514E+04  d E =-.117875E+04  mag=     7.0000
  14 F= -.11787546E+04 E0= -.11787546E+04  d E =-.117875E+04  mag=     7.0000
  15 F= -.11787590E+04 E0= -.11787590E+04  d E =-.117876E+04  mag=     7.0000
  16 F= -.11787483E+04 E0= -.11787483E+04  d E =-.117875E+04  mag=     7.0000
  17 F= -.11787627E+04 E0= -.11787627E+04  d E =-.117876E+04  mag=     7.0000
  18 F= -.11787574E+04 E0= -.11787574E+04  d E =-.117876E+04  mag=     7.0000
  19 F= -.11787605E+04 E0= -.11787605E+04  d E =-.117876E+04  mag=     7.0000
  20 F= -.11787349E+04 E0= -.11787349E+04  d E =-.117873E+04  mag=     7.0000
  21 F= -.11787637E+04 E0= -.11787637E+04  d E =-.117876E+04  mag=     7.0000
  22 F= -.11787503E+04 E0= -.11787503E+04  d E =-.117875E+04  mag=     7.0000
   1 F= -.11787511E+04 E0= -.11787511E+04  d E =-.148608E-48  mag=     7.0000

       N       E                     dE             d eps       ncg     rms          rms(c)
DAV:   1    -0.117875107562E+04   -0.11788E+04   -0.32177E-05   816   0.116E-02    0.102E-02
DAV:   2    -0.117875107448E+04    0.11408E-05   -0.84371E-06   816   0.886E-03    0.935E-03
DAV:   3    -0.117875107459E+04   -0.11208E-06   -0.40726E-06   816   0.444E-03
   1 F= -.11787511E+04 E0= -.11787511E+04  d E =-.148608E-48  mag=     7.0000

  free  energy   TOTEN  =     -1178.75107459 eV
  energy  without entropy=    -1178.75107459  energy(sigma->0) =    -1178.75107459
```

It has 1 hole more than the nominal charges would give. It started from the perfect crystal's positions, with the bonds round one or two ions bent to hold the extra charge, slightly shaken. In 24 steps F fell by 1.13 eV, E0 ended at −1178.7511 eV, and the largest force ended at 0.167 eV/Å. The cell's moment is 7.00 μB, against 6.00 without the defect. The relaxation and the second sampling of k took 184 min of wall time on 16 CPU cores.

Its atoms are C 1 to 2, F 3 to 74, Na 75 to 82, Si 83 to 84, Mn 85 to 86, Se 87 to 89, Pt 90 to 92 and Pb 93 to 100. These are the relaxed atoms nearest to the defect, and any others that moved far, with the moments that VASP found in their spheres.

| Atom | From the defect (Å) | Offset x, y, z (Å) | Moved (Å) | Moment (μB) |
|---|---|---|---|---|
| Se88 (the defect's) | 0.00 | 0.00 0.00 0.00 | 0.05 | 0.19 |
| F20 | 1.78 | 1.61 0.64 0.42 | 0.18 | 0.06 |
| F64 | 1.79 | 0.30 −1.36 1.13 | 0.16 | 0.10 |
| F3 | 1.80 | 0.86 −0.90 −1.30 | 0.24 | 0.06 |
| F61 | 1.84 | −0.19 1.39 −1.19 | 0.11 | 0.15 |
| F5 | 1.90 | −0.53 1.03 1.50 | 0.06 | 0.15 |
| F21 | 1.92 | −1.55 −0.97 −0.58 | 0.08 | 0.17 |
| F54 | 3.42 | −3.19 0.67 1.04 | 0.17 | 0.00 |
| Na75 | 3.50 | 1.47 1.78 2.63 | 0.10 | 0.00 |
| Na80 | 3.53 | 0.68 0.88 −3.35 | 0.16 | 0.00 |
| F49 | 3.56 | −1.34 0.02 −3.30 | 0.05 | 0.00 |
| F14 | 3.76 | −0.36 3.73 0.37 | 0.04 | 0.00 |
| Pb100 | 3.88 | 3.72 −1.11 −0.10 | 0.19 | 0.00 |
| F62 | 3.90 | 2.81 −1.57 2.21 | 0.09 | 0.01 |

VASP's levels round the last filled one were these, in eV.

```
 spin component 1
 k-point     1 :       0.2300    0.2700   -0.3750
  band No.  band energies     occupation
    379      -0.3253      1.00000
    380      -0.2949      1.00000
    381      -0.2756      1.00000
    382      -0.2509      1.00000
    383      -0.2253      1.00000
    384      -0.2115      1.00000
    385       1.9309      0.00000
    386       1.9993      0.00000
    387       2.1233      0.00000
    388       2.1587      0.00000
    389       2.6971      0.00000
    390       2.8736      0.00000
 spin component 2
 k-point     1 :       0.2300    0.2700   -0.3750
  band No.  band energies     occupation
    372      -0.3291      1.00000
    373      -0.2939      1.00000
    374      -0.2799      1.00000
    375      -0.2546      1.00000
    376      -0.2312      1.00000
    377      -0.2125      1.00000
    378       0.2867      0.00000
    379       2.6771      0.00000
    380       2.8651      0.00000
    381       2.9491      0.00000
    382       3.0804      0.00000
    383       3.0979      0.00000
```

The mean potential at the atoms differs from the perfect cell's so that +0.047 eV is added to each, and the perfect cell's highest filled level, −0.242 eV, is taken away. The shares are from VASP's projections on the atoms.

| Spin | Band | Level (eV) | Filling | Atoms spanned | Largest shares |
|---|---|---|---|---|---|
| up | 384 | 0.08 | 1.00 | 8.1 | Pt90 31%, Pt91 10%, Pt92 7% |
| up | 385 | 2.22 | 0.00 | 2.2 | Mn85 66%, F8 11%, F46 10% |
| down | 377 | 0.08 | 1.00 | 7.4 | Pt90 33%, Pt91 10%, Pt92 7% |
| down | 378 | 0.58 | 0.00 | 6.9 | Se88 24%, F21 15%, F61 15% |

VASP's potentials at the atoms were these, in eV.

```
       1 -61.6842       2 -61.7292       3 -84.1593       4 -82.5144       5 -83.6788
       6 -82.7347       7 -84.6418       8 -82.5702       9 -84.5595      10 -82.4244
      11 -82.4838      12 -82.6286      13 -82.6311      14 -83.7034      15 -82.6271
      16 -81.1837      17 -81.1430      18 -81.0680      19 -82.3514      20 -84.1907
      21 -83.5356      22 -82.3445      23 -82.2136      24 -82.0547      25 -81.8433
      26 -82.3393      27 -82.4608      28 -81.8373      29 -81.7940      30 -82.1265
      31 -82.3906      32 -84.6960      33 -82.2106      34 -84.6041      35 -82.5873
      36 -82.3290      37 -82.1255      38 -82.7830      39 -82.7671      40 -82.5214
      41 -82.8285      42 -82.5577      43 -84.6883      44 -82.4863      45 -84.6092
      46 -82.5303      47 -82.5821      48 -82.4504      49 -82.7477      50 -83.6076
      51 -82.5192      52 -81.2997      53 -81.1649      54 -81.0541      55 -82.4139
      56 -82.7913      57 -83.0179      58 -82.4110      59 -82.1847      60 -82.1821
      61 -83.5912      62 -82.3509      63 -82.4064      64 -83.7583      65 -81.8601
      66 -82.1427      67 -82.5066      68 -84.6294      69 -82.2066      70 -84.6263
      71 -82.4779      72 -82.3859      73 -82.0412      74 -82.8049      75 -51.2214
      76 -50.4477      77 -50.5259      78 -50.3493      79 -51.0257      80 -50.8278
      81 -50.7561      82 -50.3426      83 -91.4329      84 -91.4833      85 -81.5306
      86 -81.4841      87 -65.1096      88 -66.4579      89 -65.0103      90 -79.9396
      91 -80.0065      92 -79.9266      93-101.4014      94-100.9724      95-101.4526
      96-101.1507      97-101.3711      98-101.1315      99-101.4809     100-101.2105
```

The point-charge model gives +0.195 eV for the images. Beyond 5.07 Å the 62 far atoms' potentials differ from the model's by +0.023 V, with a scatter of 0.062 V. So E_corr = 0.195 − (+1)(0.023) = +0.173 eV.

E_defect − E_perfect = −1178.7511 − (−1215.3589) = 36.608 eV.

With the second sampling of k the same atoms gave this.

```
   1 F= -.11786695E+04 E0= -.11786695E+04  d E =-.529469E-19  mag=     7.0000
```

There the difference is −1178.6695 − (−1215.2737) = 36.604 eV. The error bar is √(0.004² + 0.062² + 0.019²), which is rounded to 0.07 eV.

Against the pure elements, with E_F = 0, E_f = 36.608 + (0.173) + (−51.349) − (−14.159) + (+1)(−0.234) = −0.64 ± 0.07 eV. It becomes −0.64 + (−1.68) − (−2.69) = 0.36 eV when fixed by the rival phases.

##### Charge 0

VASP printed this energy after each step of the relaxation, in eV, and then these last iterations.

```
   1 F= -.11789693E+04 E0= -.11789693E+04  d E =-.281451E-42  mag=     6.0000
   1 F= -.11790121E+04 E0= -.11790121E+04  d E =-.117901E+04  mag=     6.0000
   2 F= -.11790656E+04 E0= -.11790656E+04  d E =-.117907E+04  mag=     6.0000
   3 F= -.11790765E+04 E0= -.11790765E+04  d E =-.117908E+04  mag=     6.0000
   4 F= -.11790981E+04 E0= -.11790981E+04  d E =-.117910E+04  mag=     6.0000
   5 F= -.11791012E+04 E0= -.11791012E+04  d E =-.117910E+04  mag=     6.0000
   6 F= -.11791084E+04 E0= -.11791084E+04  d E =-.117911E+04  mag=     6.0000
   7 F= -.11791101E+04 E0= -.11791101E+04  d E =-.117911E+04  mag=     6.0000
   8 F= -.11791134E+04 E0= -.11791134E+04  d E =-.117911E+04  mag=     6.0000
   9 F= -.11791142E+04 E0= -.11791142E+04  d E =-.117911E+04  mag=     6.0000
  10 F= -.11791164E+04 E0= -.11791164E+04  d E =-.117912E+04  mag=     6.0000
  11 F= -.11791171E+04 E0= -.11791171E+04  d E =-.117912E+04  mag=     6.0000
  12 F= -.11791185E+04 E0= -.11791185E+04  d E =-.117912E+04  mag=     6.0000
  13 F= -.11791181E+04 E0= -.11791181E+04  d E =-.117912E+04  mag=     6.0000
  14 F= -.11791216E+04 E0= -.11791216E+04  d E =-.117912E+04  mag=     6.0000
  15 F= -.11791214E+04 E0= -.11791214E+04  d E =-.117912E+04  mag=     6.0000
  16 F= -.11791240E+04 E0= -.11791240E+04  d E =-.117912E+04  mag=     6.0000
  17 F= -.11791255E+04 E0= -.11791255E+04  d E =-.117913E+04  mag=     6.0000
  18 F= -.11791286E+04 E0= -.11791286E+04  d E =-.117913E+04  mag=     6.0000
  19 F= -.11791271E+04 E0= -.11791271E+04  d E =-.117913E+04  mag=     6.0000
  20 F= -.11791297E+04 E0= -.11791297E+04  d E =-.117913E+04  mag=     6.0000
  21 F= -.11791310E+04 E0= -.11791310E+04  d E =-.117913E+04  mag=     6.0000
  22 F= -.11791320E+04 E0= -.11791320E+04  d E =-.117913E+04  mag=     6.0000
   1 F= -.11791326E+04 E0= -.11791326E+04  d E =-.277320E-35  mag=     6.0000

       N       E                     dE             d eps       ncg     rms          rms(c)
...
DAV:   3    -0.117922794812E+04    0.14979E+00   -0.10229E-01  1704   0.125E+00    0.173E+00
DAV:   4    -0.117912716790E+04    0.10078E+00   -0.30944E-01  1784   0.191E+00    0.520E-01
DAV:   5    -0.117913537123E+04   -0.82033E-02   -0.10127E-01  1688   0.753E-01    0.531E-01
DAV:   6    -0.117913270103E+04    0.26702E-02   -0.20252E-02  1792   0.376E-01    0.252E-01
DAV:   7    -0.117913278821E+04   -0.87183E-04   -0.35962E-03  1800   0.151E-01    0.199E-01
DAV:   8    -0.117913260435E+04    0.18386E-03   -0.45054E-04   896   0.857E-02
   1 F= -.11791326E+04 E0= -.11791326E+04  d E =-.277320E-35  mag=     6.0000

  free  energy   TOTEN  =     -1179.13260435 eV
  energy  without entropy=    -1179.13260435  energy(sigma->0) =    -1179.13260435
```

At this charge every ion could keep its nominal one. It started from PET-MAD's structure, slightly shaken. In 24 steps F fell by 0.16 eV, E0 ended at −1179.1326 eV, and the largest force ended at 0.057 eV/Å. The cell's moment is 6.00 μB, against 6.00 without the defect. The relaxation and the second sampling of k took 76 min of wall time on 16 CPU cores.

Its atoms are C 1 to 2, F 3 to 74, Na 75 to 82, Si 83 to 84, Mn 85 to 86, Se 87 to 89, Pt 90 to 92 and Pb 93 to 100. These are the relaxed atoms nearest to the defect, and any others that moved far, with the moments that VASP found in their spheres.

| Atom | From the defect (Å) | Offset x, y, z (Å) | Moved (Å) | Moment (μB) |
|---|---|---|---|---|
| Se88 (the defect's) | 0.00 | 0.00 0.00 0.00 | 0.32 | 0.00 |
| F20 | 1.78 | 1.68 0.49 0.33 | 0.30 | 0.00 |
| F64 | 1.85 | 0.36 −1.32 1.25 | 0.41 | 0.00 |
| F3 | 1.87 | 0.86 −1.00 −1.33 | 0.29 | 0.00 |
| F61 | 1.91 | 0.07 1.46 −1.22 | 0.23 | 0.00 |
| F5 | 1.96 | −0.22 1.18 1.55 | 0.45 | 0.00 |
| F21 | 2.39 | −1.59 −1.65 −0.69 | 0.54 | 0.00 |
| F54 | 2.96 | −2.79 0.33 0.94 | 0.47 | 0.00 |
| Na80 | 3.39 | 0.93 0.64 −3.20 | 0.07 | 0.00 |
| Na75 | 3.44 | 1.81 1.41 2.56 | 0.29 | 0.00 |
| F49 | 3.48 | −1.14 −0.15 −3.28 | 0.07 | 0.00 |
| F14 | 3.74 | −0.15 3.71 0.40 | 0.23 | 0.00 |
| Pb98 | 3.92 | −2.27 1.35 2.90 | 0.11 | 0.00 |
| Pb93 | 3.95 | −1.00 −2.64 −2.77 | 0.09 | 0.00 |
| F18 | 4.34 | 4.09 0.65 1.29 | 0.38 | 0.00 |

VASP's levels round the last filled one were these, in eV.

```
 spin component 1
 k-point     1 :       0.2300    0.2700   -0.3750
  band No.  band energies     occupation
    379      -0.4087      1.00000
    380      -0.3608      1.00000
    381      -0.3323      1.00000
    382      -0.3267      1.00000
    383      -0.2836      1.00000
    384      -0.2366      1.00000
    385       1.8787      0.00000
    386       2.0329      0.00000
    387       2.0734      0.00000
    388       2.2281      0.00000
    389       2.6856      0.00000
    390       2.7786      0.00000
 spin component 2
 k-point     1 :       0.2300    0.2700   -0.3750
  band No.  band energies     occupation
    373      -0.4102      1.00000
    374      -0.3630      1.00000
    375      -0.3376      1.00000
    376      -0.3339      1.00000
    377      -0.2844      1.00000
    378      -0.2405      1.00000
    379       2.6638      0.00000
    380       2.7672      0.00000
    381       2.8807      0.00000
    382       2.9900      0.00000
    383       3.0103      0.00000
    384       3.0343      0.00000
```

The mean potential at the atoms differs from the perfect cell's so that +0.015 eV is added to each, and the perfect cell's highest filled level, −0.242 eV, is taken away. The shares are from VASP's projections on the atoms.

| Spin | Band | Level (eV) | Filling | Atoms spanned | Largest shares |
|---|---|---|---|---|---|
| up | 384 | 0.02 | 1.00 | 11.6 | Pt92 23%, Pb96 10%, Pt91 8% |
| up | 385 | 2.14 | 0.00 | 2.2 | Mn86 66%, F44 11%, F10 10% |
| down | 378 | 0.02 | 1.00 | 10.7 | Pt92 24%, Pb96 10%, Pt91 7% |
| down | 379 | 2.92 | 0.00 | 2.9 | Pt91 56%, F39 9%, F56 8% |

E_defect − E_perfect = −1179.1326 − (−1215.3589) = 36.226 eV.

With the second sampling of k the same atoms gave this.

```
   1 F= -.11790530E+04 E0= -.11790530E+04  d E =-.514421E-58  mag=     6.0001
```

There the difference is −1179.0530 − (−1215.2737) = 36.221 eV. The error bar is √(0.006² + 0.003²), which is rounded to 0.01 eV.

Against the pure elements, with E_F = 0, E_f = 36.226 + (−51.349) − (−14.159) = −0.96 ± 0.01 eV. It becomes −0.96 + (−1.68) − (−2.69) = 0.04 eV when fixed by the rival phases.

##### Charge −1

VASP printed this energy after each step of the relaxation, in eV, and then these last iterations.

```
   1 F= -.11755020E+04 E0= -.11754968E+04  d E =-.104382E-01  mag=     7.0000
   1 F= -.11770372E+04 E0= -.11770317E+04  d E =-.117704E+04  mag=     7.0000
   2 F= -.11772387E+04 E0= -.11772332E+04  d E =-.117724E+04  mag=     7.0000
   3 F= -.11773914E+04 E0= -.11773859E+04  d E =-.117739E+04  mag=     7.0000
   4 F= -.11774821E+04 E0= -.11774769E+04  d E =-.117748E+04  mag=     7.0000
   5 F= -.11767343E+04 E0= -.11767304E+04  d E =-.117673E+04  mag=     7.0000
   6 F= -.11775141E+04 E0= -.11775100E+04  d E =-.117751E+04  mag=     7.0000
   7 F= -.11772104E+04 E0= -.11772104E+04  d E =-.117721E+04  mag=     7.0000
   8 F= -.11776846E+04 E0= -.11776846E+04  d E =-.117768E+04  mag=     7.0000
   9 F= -.11770481E+04 E0= -.11770481E+04  d E =-.117705E+04  mag=     7.0000
  10 F= -.11778526E+04 E0= -.11778526E+04  d E =-.117785E+04  mag=     7.0000
  11 F= -.11778563E+04 E0= -.11778563E+04  d E =-.117786E+04  mag=     7.0000
  12 F= -.11779286E+04 E0= -.11779286E+04  d E =-.117793E+04  mag=     7.0000
  13 F= -.11779343E+04 E0= -.11779343E+04  d E =-.117793E+04  mag=     7.0000
  14 F= -.11779580E+04 E0= -.11779580E+04  d E =-.117796E+04  mag=     7.0000
  15 F= -.11779630E+04 E0= -.11779630E+04  d E =-.117796E+04  mag=     7.0000
  16 F= -.11779732E+04 E0= -.11779732E+04  d E =-.117797E+04  mag=     7.0000
  17 F= -.11779745E+04 E0= -.11779745E+04  d E =-.117797E+04  mag=     7.0000
  18 F= -.11779855E+04 E0= -.11779855E+04  d E =-.117799E+04  mag=     7.0000
  19 F= -.11779932E+04 E0= -.11779932E+04  d E =-.117799E+04  mag=     7.0000
  20 F= -.11779999E+04 E0= -.11779999E+04  d E =-.117800E+04  mag=     7.0000
  21 F= -.11779812E+04 E0= -.11779812E+04  d E =-.117798E+04  mag=     7.0000
  22 F= -.11780092E+04 E0= -.11780092E+04  d E =-.117801E+04  mag=     7.0000
  23 F= -.11780151E+04 E0= -.11780151E+04  d E =-.117802E+04  mag=     7.0000
  24 F= -.11780230E+04 E0= -.11780230E+04  d E =-.117802E+04  mag=     7.0000
   1 F= -.11780236E+04 E0= -.11780236E+04  d E =-.196161E-18  mag=     7.0000
   1 F= -.11780236E+04 E0= -.11780236E+04  d E =-.533228E-27  mag=     7.0000
   1 F= -.11780281E+04 E0= -.11780281E+04  d E =-.117803E+04  mag=     7.0000
   2 F= -.11780374E+04 E0= -.11780374E+04  d E =-.117804E+04  mag=     7.0000
   3 F= -.11780415E+04 E0= -.11780415E+04  d E =-.117804E+04  mag=     7.0000
   4 F= -.11780457E+04 E0= -.11780457E+04  d E =-.117805E+04  mag=     7.0000
   5 F= -.11780460E+04 E0= -.11780460E+04  d E =-.117805E+04  mag=     7.0000
   6 F= -.11780493E+04 E0= -.11780493E+04  d E =-.117805E+04  mag=     7.0000
   7 F= -.11780507E+04 E0= -.11780507E+04  d E =-.117805E+04  mag=     7.0000
   8 F= -.11780543E+04 E0= -.11780543E+04  d E =-.117805E+04  mag=     7.0000
   9 F= -.11780536E+04 E0= -.11780536E+04  d E =-.117805E+04  mag=     7.0000
  10 F= -.11780554E+04 E0= -.11780554E+04  d E =-.117806E+04  mag=     7.0000
  11 F= -.11780561E+04 E0= -.11780561E+04  d E =-.117806E+04  mag=     7.0000
  12 F= -.11780571E+04 E0= -.11780571E+04  d E =-.117806E+04  mag=     7.0000
  13 F= -.11780574E+04 E0= -.11780574E+04  d E =-.117806E+04  mag=     7.0000
  14 F= -.11780579E+04 E0= -.11780579E+04  d E =-.117806E+04  mag=     7.0000
  15 F= -.11780574E+04 E0= -.11780574E+04  d E =-.117806E+04  mag=     7.0000
   1 F= -.11780578E+04 E0= -.11780578E+04  d E =-.300195E-14  mag=     7.0000

       N       E                     dE             d eps       ncg     rms          rms(c)
...
DAV:   3    -0.117807820703E+04    0.22257E-01   -0.15783E-02  1760   0.485E-01    0.749E-01
DAV:   4    -0.117805755551E+04    0.20652E-01   -0.53758E-02  1816   0.910E-01    0.239E-01
DAV:   5    -0.117805894914E+04   -0.13936E-02   -0.21810E-02  1784   0.334E-01    0.257E-01
DAV:   6    -0.117805831919E+04    0.62995E-03   -0.22115E-03  1696   0.118E-01    0.166E-01
DAV:   7    -0.117805794527E+04    0.37393E-03   -0.13906E-03  1496   0.112E-01    0.776E-02
DAV:   8    -0.117805779329E+04    0.15197E-03   -0.24233E-04   856   0.664E-02
   1 F= -.11780578E+04 E0= -.11780578E+04  d E =-.300195E-14  mag=     7.0000

  free  energy   TOTEN  =     -1178.05779329 eV
  energy  without entropy=    -1178.05779329  energy(sigma->0) =    -1178.05779329
```

It has 1 electron more than the nominal charges would give. It started from the perfect crystal's positions, with the bonds round one or two ions bent to hold the extra charge, slightly shaken. In 43 steps F fell by 2.56 eV, E0 ended at −1178.0578 eV, and the largest force ended at 0.082 eV/Å. The cell's moment is 7.00 μB, against 6.00 without the defect. The last 17 of those steps, a run of their own, and the second sampling of k took 52 min of wall time on 16 CPU cores.

Its atoms are C 1 to 2, F 3 to 74, Na 75 to 82, Si 83 to 84, Mn 85 to 86, Se 87 to 89, Pt 90 to 92 and Pb 93 to 100. These are the relaxed atoms nearest to the defect, and any others that moved far, with the moments that VASP found in their spheres.

| Atom | From the defect (Å) | Offset x, y, z (Å) | Moved (Å) | Moment (μB) |
|---|---|---|---|---|
| Se88 (the defect's) | 0.00 | 0.00 0.00 0.00 | 0.30 | 0.00 |
| F20 | 1.78 | 1.70 0.43 0.31 | 0.33 | 0.00 |
| F64 | 1.84 | 0.31 −1.33 1.23 | 0.37 | 0.00 |
| F3 | 1.88 | 0.83 −1.01 −1.35 | 0.29 | 0.00 |
| F61 | 1.91 | 0.12 1.48 −1.20 | 0.22 | 0.00 |
| F5 | 1.96 | −0.16 1.17 1.56 | 0.44 | 0.00 |
| F21 | 2.39 | −1.60 −1.63 −0.72 | 0.57 | 0.00 |
| F54 | 2.91 | −2.74 0.35 0.94 | 0.51 | 0.00 |
| Na80 | 3.36 | 1.00 0.65 −3.14 | 0.09 | 0.00 |
| Na75 | 3.45 | 1.95 1.29 2.54 | 0.48 | 0.00 |
| F49 | 3.47 | −1.10 −0.06 −3.29 | 0.12 | 0.00 |
| F14 | 3.77 | −0.23 3.74 0.38 | 0.21 | 0.00 |
| Pb98 | 3.90 | −2.23 1.40 2.89 | 0.12 | 0.00 |
| F63 | 3.92 | −3.43 0.34 −1.88 | 0.13 | 0.00 |
| F18 | 4.30 | 4.01 0.77 1.34 | 0.51 | 0.00 |
| F16 | 5.02 | −3.33 −3.25 −1.87 | 0.33 | 0.00 |
| F44 | 5.54 | 1.80 −2.11 4.80 | 0.32 | 0.05 |
| Mn86 | 5.65 | 3.64 −1.57 4.02 | 0.06 | 3.80 |

VASP's levels round the last filled one were these, in eV.

```
 spin component 1
 k-point     1 :       0.2300    0.2700   -0.3750
  band No.  band energies     occupation
    380      -0.3692      1.00000
    381      -0.3411      1.00000
    382      -0.2980      1.00000
    383      -0.2642      1.00000
    384      -0.2523      1.00000
    385       0.4948      1.00000
    386       1.9788      0.00000
    387       2.1350      0.00000
    388       2.6576      0.00000
    389       2.7587      0.00000
    390       2.8070      0.00000
    391       2.8685      0.00000
 spin component 2
 k-point     1 :       0.2300    0.2700   -0.3750
  band No.  band energies     occupation
    373      -0.4037      1.00000
    374      -0.3720      1.00000
    375      -0.3437      1.00000
    376      -0.3055      1.00000
    377      -0.2721      1.00000
    378      -0.2607      1.00000
    379       2.7149      0.00000
    380       2.7709      0.00000
    381       2.8377      0.00000
    382       2.9382      0.00000
    383       3.0324      0.00000
    384       3.0463      0.00000
```

The mean potential at the atoms differs from the perfect cell's so that −0.043 eV is added to each, and the perfect cell's highest filled level, −0.242 eV, is taken away. The shares are from VASP's projections on the atoms.

| Spin | Band | Level (eV) | Filling | Atoms spanned | Largest shares |
|---|---|---|---|---|---|
| up | 385 | 0.69 | 1.00 | 2.8 | Mn86 55%, F44 16%, F10 13% |
| up | 386 | 2.18 | 0.00 | 2.1 | Mn85 66%, F8 11%, F46 10% |
| down | 378 | −0.06 | 1.00 | 11.5 | Pt90 24%, Pt91 10%, F73 6% |
| down | 379 | 2.91 | 0.00 | 4.3 | Pt91 43%, Pt92 19%, F39 7% |

The extra carrier sits on Mn86, 5.6 Å away, so this state is a polaron at a distance from the defect, and a nearer ion might bind it more strongly.

VASP's potentials at the atoms were these, in eV.

```
       1 -61.9655       2 -61.9418       3 -83.0484       4 -82.3917       5 -82.6665
       6 -82.5259       7 -84.9047       8 -82.4606       9 -84.8457      10 -81.1810
      11 -82.6660      12 -82.7189      13 -82.7122      14 -83.7770      15 -82.8474
      16 -81.1950      17 -81.1407      18 -81.1559      19 -82.5253      20 -83.8543
      21 -81.5456      22 -82.4359      23 -82.2548      24 -82.1573      25 -82.0061
      26 -82.3734      27 -82.5034      28 -81.9718      29 -81.9218      30 -82.3100
      31 -82.0671      32 -84.8696      33 -82.1923      34 -84.8458      35 -82.5866
      36 -82.4636      37 -82.3543      38 -82.9280      39 -82.7200      40 -82.5002
      41 -82.8956      42 -82.5866      43 -84.8918      44 -81.1664      45 -84.8338
      46 -82.4993      47 -82.7288      48 -82.5151      49 -82.7976      50 -83.7290
      51 -82.6000      52 -81.1805      53 -81.2406      54 -81.1800      55 -82.4085
      56 -82.6010      57 -82.7971      58 -82.4177      59 -81.6149      60 -82.0877
      61 -82.2276      62 -81.7064      63 -82.6015      64 -82.6824      65 -81.8952
      66 -82.2974      67 -82.5096      68 -84.9166      69 -81.6088      70 -84.8159
      71 -82.6476      72 -82.5384      73 -81.9626      74 -82.5946      75 -51.0778
      76 -50.5503      77 -50.4593      78 -50.4695      79 -51.1458      80 -50.7265
      81 -50.6167      82 -50.5384      83 -91.5051      84 -91.5182      85 -81.5195
      86 -79.1843      87 -65.1981      88 -65.2111      89 -65.1329      90 -80.0235
      91 -80.0223      92 -80.1057      93-101.3187      94-100.8528      95-101.4125
      96-100.9347      97-101.1508      98-101.2970      99-101.4940     100-101.3121
```

Mn86, 5.6 Å away, lies 2.4 V from the far atoms' median, and its moment has gone from 2.92 to 3.80 μB, so it holds a carrier. So the alignment leaves out F10, F31, F44, F59, F69 and Mn86.

The point-charge model gives +0.195 eV for the images. Beyond 5.07 Å the 57 remaining far atoms' potentials differ from the model's by −0.052 V, with a scatter of 0.106 V. So E_corr = 0.195 − (−1)(−0.052) = +0.144 eV.

E_defect − E_perfect = −1178.0578 − (−1215.3589) = 37.301 eV.

With the second sampling of k the same atoms gave this.

```
   1 F= -.11779794E+04 E0= -.11779794E+04  d E =-.398640E-14  mag=     6.9999
```

There the difference is −1177.9795 − (−1215.2737) = 37.294 eV. The error bar is √(0.007² + 0.106² + 0.003²), which is rounded to 0.11 eV.

Against the pure elements, with E_F = 0, E_f = 37.301 + (0.144) + (−51.349) − (−14.159) + (−1)(−0.234) = 0.49 ± 0.11 eV. It becomes 0.49 + (−1.68) − (−2.69) = 1.49 eV when fixed by the rival phases.

##### Its transition levels

Its lowest states cross where E_F = (0.49 − (−0.96))/1 = 1.45 eV, from 0 to −1.

#### The Se-on-Pb antisite, on site Pb2

##### Charge +2

VASP printed this energy after each step of the relaxation, in eV, and then these last iterations.

```
   1 F= -.11661795E+04 E0= -.11661751E+04  d E =-.879882E-02  mag=     3.9068
   1 F= -.11682565E+04 E0= -.11682530E+04  d E =-.116826E+04  mag=     4.0000
   2 F= -.11680592E+04 E0= -.11680539E+04  d E =-.116806E+04  mag=     4.1429
   3 F= -.11686749E+04 E0= -.11686709E+04  d E =-.116867E+04  mag=     4.0000
   4 F= -.11692575E+04 E0= -.11692521E+04  d E =-.116926E+04  mag=     4.1658
   5 F= -.11694841E+04 E0= -.11694772E+04  d E =-.116948E+04  mag=     4.8416
   6 F= -.11691120E+04 E0= -.11691097E+04  d E =-.116911E+04  mag=     5.8228
   7 F= -.11696817E+04 E0= -.11696768E+04  d E =-.116968E+04  mag=     5.4272
   8 F= -.11698653E+04 E0= -.11698618E+04  d E =-.116987E+04  mag=     5.6742
   9 F= -.11699892E+04 E0= -.11699892E+04  d E =-.116999E+04  mag=     6.0000
  10 F= -.11703094E+04 E0= -.11703094E+04  d E =-.117031E+04  mag=     6.0000
  11 F= -.11703500E+04 E0= -.11703500E+04  d E =-.117035E+04  mag=     6.0000
  12 F= -.11705331E+04 E0= -.11705331E+04  d E =-.117053E+04  mag=     6.0000
  13 F= -.11705682E+04 E0= -.11705682E+04  d E =-.117057E+04  mag=     6.0000
  14 F= -.11706739E+04 E0= -.11706739E+04  d E =-.117067E+04  mag=     6.0000
  15 F= -.11706917E+04 E0= -.11706917E+04  d E =-.117069E+04  mag=     6.0000
  16 F= -.11707218E+04 E0= -.11707218E+04  d E =-.117072E+04  mag=     6.0000
  17 F= -.11707423E+04 E0= -.11707423E+04  d E =-.117074E+04  mag=     6.0000
  18 F= -.11707641E+04 E0= -.11707641E+04  d E =-.117076E+04  mag=     6.0000
  19 F= -.11707829E+04 E0= -.11707829E+04  d E =-.117078E+04  mag=     6.0000
  20 F= -.11708005E+04 E0= -.11708005E+04  d E =-.117080E+04  mag=     6.0000
  21 F= -.11708156E+04 E0= -.11708156E+04  d E =-.117082E+04  mag=     6.0000
  22 F= -.11707863E+04 E0= -.11707863E+04  d E =-.117079E+04  mag=     6.0000
  23 F= -.11708318E+04 E0= -.11708318E+04  d E =-.117083E+04  mag=     6.0000
  24 F= -.11708384E+04 E0= -.11708384E+04  d E =-.117084E+04  mag=     6.0000
  25 F= -.11708524E+04 E0= -.11708524E+04  d E =-.117085E+04  mag=     6.0000
  26 F= -.11708595E+04 E0= -.11708595E+04  d E =-.117086E+04  mag=     6.0000
  27 F= -.11708381E+04 E0= -.11708381E+04  d E =-.117084E+04  mag=     6.0000
  28 F= -.11708675E+04 E0= -.11708675E+04  d E =-.117087E+04  mag=     6.0000
  29 F= -.11708730E+04 E0= -.11708730E+04  d E =-.117087E+04  mag=     6.0000
  30 F= -.11708791E+04 E0= -.11708791E+04  d E =-.117088E+04  mag=     6.0000
  31 F= -.11708871E+04 E0= -.11708871E+04  d E =-.117089E+04  mag=     6.0000
  32 F= -.11708953E+04 E0= -.11708953E+04  d E =-.117090E+04  mag=     6.0000
  33 F= -.11709079E+04 E0= -.11709079E+04  d E =-.117091E+04  mag=     6.0000
  34 F= -.11709117E+04 E0= -.11709117E+04  d E =-.117091E+04  mag=     6.0000
  35 F= -.11709151E+04 E0= -.11709151E+04  d E =-.117092E+04  mag=     6.0000
  36 F= -.11709195E+04 E0= -.11709195E+04  d E =-.117092E+04  mag=     6.0000
  37 F= -.11709288E+04 E0= -.11709288E+04  d E =-.117093E+04  mag=     6.0000
   1 F= -.11709293E+04 E0= -.11709293E+04  d E =-.817370E-19  mag=     6.0000
   1 F= -.11709292E+04 E0= -.11709292E+04  d E =-.247035E-37  mag=     6.0000
   1 F= -.11709326E+04 E0= -.11709326E+04  d E =-.117093E+04  mag=     6.0000
   2 F= -.11709334E+04 E0= -.11709334E+04  d E =-.117093E+04  mag=     6.0000
   3 F= -.11709402E+04 E0= -.11709402E+04  d E =-.117094E+04  mag=     6.0000
   4 F= -.11709435E+04 E0= -.11709435E+04  d E =-.117094E+04  mag=     6.0000
   5 F= -.11709476E+04 E0= -.11709476E+04  d E =-.117095E+04  mag=     6.0000
   6 F= -.11709514E+04 E0= -.11709514E+04  d E =-.117095E+04  mag=     6.0000
   7 F= -.11709537E+04 E0= -.11709537E+04  d E =-.117095E+04  mag=     6.0000
   8 F= -.11709606E+04 E0= -.11709606E+04  d E =-.117096E+04  mag=     6.0000
   9 F= -.11709661E+04 E0= -.11709661E+04  d E =-.117097E+04  mag=     6.0000
  10 F= -.11709724E+04 E0= -.11709724E+04  d E =-.117097E+04  mag=     6.0000
  11 F= -.11709800E+04 E0= -.11709800E+04  d E =-.117098E+04  mag=     6.0000
  12 F= -.11709838E+04 E0= -.11709838E+04  d E =-.117098E+04  mag=     6.0000
  13 F= -.11709949E+04 E0= -.11709949E+04  d E =-.117099E+04  mag=     6.0000
  14 F= -.11709952E+04 E0= -.11709952E+04  d E =-.117100E+04  mag=     6.0000
  15 F= -.11710027E+04 E0= -.11710027E+04  d E =-.117100E+04  mag=     6.0000
  16 F= -.11710059E+04 E0= -.11710059E+04  d E =-.117101E+04  mag=     6.0000
  17 F= -.11710089E+04 E0= -.11710089E+04  d E =-.117101E+04  mag=     6.0000
  18 F= -.11710096E+04 E0= -.11710096E+04  d E =-.117101E+04  mag=     6.0000
   1 F= -.11710110E+04 E0= -.11710110E+04  d E =-.500606E-27  mag=     6.0000

       N       E                     dE             d eps       ncg     rms          rms(c)
...
DAV:   7    -0.117101232152E+04    0.28762E-02   -0.12408E-02  1600   0.351E-01    0.144E-01
DAV:   8    -0.117101231056E+04    0.10953E-04   -0.31314E-03  1824   0.149E-01    0.112E-01
DAV:   9    -0.117101175784E+04    0.55272E-03   -0.73302E-04  1264   0.153E-01    0.778E-02
DAV:  10    -0.117101116536E+04    0.59249E-03   -0.28372E-03  2224   0.300E-01    0.936E-02
DAV:  11    -0.117101096282E+04    0.20254E-03   -0.12800E-03  1560   0.112E-01    0.618E-02
DAV:  12    -0.117101098868E+04   -0.25864E-04   -0.10485E-03  1448   0.819E-02
   1 F= -.11710110E+04 E0= -.11710110E+04  d E =-.500606E-27  mag=     6.0000

  free  energy   TOTEN  =     -1171.01098868 eV
  energy  without entropy=    -1171.01098868  energy(sigma->0) =    -1171.01098868
```

At this charge every ion could keep its nominal one. It started from the perfect crystal's positions, slightly shaken. In 59 steps F fell by 4.83 eV, E0 ended at −1171.0110 eV, and the largest force ended at 0.090 eV/Å. The cell's moment is 6.00 μB, against 6.00 without the defect. The last 20 of those steps, a run of their own, and the second sampling of k took 70 min of wall time on 16 CPU cores.

Its atoms are C 1 to 2, F 3 to 74, Na 75 to 82, Si 83 to 84, Mn 85 to 86, Se 87 to 89, Pt 90 to 93 and Pb 94 to 100. These are the relaxed atoms nearest to the defect, and any others that moved far, with the moments that VASP found in their spheres.

| Atom | From the defect (Å) | Offset x, y, z (Å) | Moved (Å) | Moment (μB) |
|---|---|---|---|---|
| Se88 (the defect's) | 0.00 | 0.00 0.00 0.00 | 0.41 | 0.00 |
| F18 | 1.70 | −0.80 −0.56 −1.39 | 0.47 | 0.00 |
| F36 | 1.76 | 0.50 1.42 −0.90 | 0.72 | 0.00 |
| F4 | 1.83 | −1.42 1.09 0.39 | 0.69 | 0.00 |
| F31 | 2.18 | −1.59 −1.14 0.95 | 0.22 | −0.01 |
| F41 | 2.18 | 1.78 −0.67 −1.06 | 0.48 | 0.00 |
| F10 | 2.49 | 0.46 −2.40 0.47 | 0.21 | 0.00 |
| F11 | 2.65 | 0.80 −0.32 2.50 | 0.34 | 0.00 |
| F22 | 2.88 | 0.39 2.31 1.68 | 0.11 | 0.00 |
| Mn86 | 3.37 | −1.15 −2.96 1.12 | 0.17 | 2.92 |
| F24 | 3.51 | −1.27 1.33 2.99 | 0.23 | 0.00 |
| Na75 | 3.51 | −3.49 0.24 −0.35 | 0.22 | 0.00 |
| Si83 | 3.53 | −1.21 2.65 1.99 | 0.15 | 0.00 |
| F71 | 3.57 | 3.17 −0.93 1.35 | 0.22 | 0.00 |
| F51 | 3.81 | 3.14 2.17 0.03 | 0.46 | 0.00 |
| Pt92 | 4.02 | 2.56 −1.55 −2.68 | 0.30 | 0.00 |
| Se89 | 4.09 | 2.18 3.30 −1.04 | 0.37 | 0.00 |
| F19 | 4.37 | −2.87 2.63 1.99 | 0.52 | 0.00 |
| F25 | 4.47 | 2.18 −0.07 −3.90 | 0.46 | 0.00 |
| Pb100 | 4.53 | −1.43 −2.95 −3.13 | 0.46 | 0.00 |
| Na79 | 4.54 | 4.54 0.04 −0.15 | 0.36 | 0.00 |
| F56 | 4.85 | 4.24 −0.66 −2.26 | 0.37 | 0.00 |
| F63 | 5.31 | 1.64 −0.98 4.95 | 0.42 | 0.00 |
| F54 | 6.88 | 6.70 −0.66 −1.43 | 0.46 | 0.00 |

VASP's levels round the last filled one were these, in eV.

```
 spin component 1
 k-point     1 :       0.2300    0.2700   -0.3750
  band No.  band energies     occupation
    376      -0.2558      1.00000
    377      -0.2343      1.00000
    378      -0.1884      1.00000
    379      -0.1814      1.00000
    380      -0.1413      1.00000
    381      -0.1213      1.00000
    382       1.8116      0.00000
    383       1.8790      0.00000
    384       1.9681      0.00000
    385       2.0027      0.00000
    386       2.3011      0.00000
    387       2.7071      0.00000
 spin component 2
 k-point     1 :       0.2300    0.2700   -0.3750
  band No.  band energies     occupation
    370      -0.2572      1.00000
    371      -0.2366      1.00000
    372      -0.1890      1.00000
    373      -0.1838      1.00000
    374      -0.1434      1.00000
    375      -0.1233      1.00000
    376       2.2339      0.00000
    377       2.6809      0.00000
    378       2.8356      0.00000
    379       2.9364      0.00000
    380       2.9816      0.00000
    381       3.0340      0.00000
```

The mean potential at the atoms differs from the perfect cell's so that +0.157 eV is added to each, and the perfect cell's highest filled level, −0.242 eV, is taken away. The shares are from VASP's projections on the atoms.

| Spin | Band | Level (eV) | Filling | Atoms spanned | Largest shares |
|---|---|---|---|---|---|
| up | 376 | 0.14 | 1.00 | 8.2 | Pt91 29%, Pt90 14%, Pt92 8% |
| up | 377 | 0.17 | 1.00 | 7.4 | Pt90 30%, Pt91 14%, Pt93 10% |
| up | 378 | 0.21 | 1.00 | 6.8 | Pt93 27%, Pt91 23%, F37 6% |
| up | 379 | 0.22 | 1.00 | 7.6 | Pt91 24%, Pt93 24%, F37 5% |
| up | 380 | 0.26 | 1.00 | 7 | Pt91 27%, Pt92 22%, F25 9% |
| up | 381 | 0.28 | 1.00 | 3.7 | Pt93 49%, F37 12%, F66 7% |
| up | 382 | 2.21 | 0.00 | 2.5 | Mn86 61%, F59 10%, F10 7% |
| down | 370 | 0.14 | 1.00 | 6.5 | Pt91 35%, Pt90 12%, Pt92 6% |
| down | 371 | 0.16 | 1.00 | 6.6 | Pt90 33%, Pt91 13%, Pt93 10% |
| down | 372 | 0.21 | 1.00 | 6.8 | Pt93 26%, Pt91 25%, Pt92 6% |
| down | 373 | 0.22 | 1.00 | 7.6 | Pt93 26%, Pt91 22%, F37 6% |
| down | 374 | 0.26 | 1.00 | 7.2 | Pt91 26%, Pt92 22%, F25 9% |
| down | 375 | 0.28 | 1.00 | 3.8 | Pt93 48%, F37 12%, F66 7% |
| down | 376 | 2.63 | 0.00 | 3.4 | Pt92 51%, Se88 13%, F39 11% |

VASP's potentials at the atoms were these, in eV.

```
       1 -61.7684       2 -61.8195       3 -83.0439       4 -84.6570       5 -82.9009
       6 -83.5627       7 -84.7432       8 -82.4596       9 -84.6816      10 -82.5929
      11 -82.3597      12 -82.4588      13 -82.4948      14 -83.6640      15 -82.7800
      16 -81.2155      17 -81.0173      18 -85.2206      19 -82.6934      20 -82.5351
      21 -82.6982      22 -82.9514      23 -82.5927      24 -82.6175      25 -81.6570
      26 -82.4391      27 -82.3265      28 -81.8274      29 -82.4819      30 -81.9639
      31 -83.2551      32 -84.8046      33 -82.3159      34 -84.7089      35 -82.4494
      36 -84.5129      37 -81.8166      38 -83.0791      39 -83.0174      40 -82.4297
      41 -83.2839      42 -82.4506      43 -84.7579      44 -82.5650      45 -84.7813
      46 -82.4302      47 -82.3606      48 -84.6247      49 -82.6367      50 -84.4222
      51 -83.4328      52 -81.4765      53 -81.3473      54 -81.2040      55 -82.3936
      56 -82.7311      57 -82.7479      58 -82.3533      59 -82.4172      60 -82.0578
      61 -81.8691      62 -82.3053      63 -82.4808      64 -81.8942      65 -81.7575
      66 -82.0801      67 -82.5888      68 -84.6810      69 -82.1345      70 -84.7063
      71 -82.2168      72 -82.4016      73 -82.1857      74 -82.8294      75 -51.3035
      76 -50.7450      77 -50.4192      78 -50.4122      79 -50.8570      80 -50.5204
      81 -50.5331      82 -50.4355      83 -92.1141      84 -91.3792      85 -81.6161
      86 -81.6013      87 -65.0634      88 -66.7283      89 -66.0488      90 -79.9776
      91 -79.8365      92 -80.0608      93 -79.8050      94-101.4616      95-101.7162
      96-101.3169      97-101.4077      98-100.9905      99-101.3693     100-101.4400
```

F48, 5.7 Å away, lies 2.0 V from the far atoms' median. So the alignment leaves out F48.

The point-charge model gives +0.781 eV for the images. Beyond 5.07 Å the 54 remaining far atoms' potentials differ from the model's by +0.143 V, with a scatter of 0.121 V. So E_corr = 0.781 − (+2)(0.143) = +0.494 eV.

E_defect − E_perfect = −1171.0110 − (−1215.3589) = 44.348 eV.

With the second sampling of k the same atoms gave this.

```
   1 F= -.11709301E+04 E0= -.11709301E+04  d E =-.898351E-12  mag=     5.9999
```

There the difference is −1170.9301 − (−1215.2737) = 44.344 eV. The error bar is √(0.004² + 0.242² + 0.005²), which is rounded to 0.24 eV.

Against the pure elements, with E_F = 0, E_f = 44.348 + (0.494) + (−55.900) − (−14.159) + (+2)(−0.234) = 2.63 ± 0.24 eV. It becomes 2.63 + (−4.56) − (−2.69) = 0.76 eV when fixed by the rival phases.

##### Charge +1

VASP printed this energy after each step of the relaxation, in eV, and then these last iterations.

```
   1 F= -.11657926E+04 E0= -.11657890E+04  d E =-.727039E-02  mag=     5.0186
   1 F= -.11674767E+04 E0= -.11674725E+04  d E =-.116748E+04  mag=     4.7092
   1 F= -.11675981E+04 E0= -.11675980E+04  d E =-.826882E-04  mag=     4.9985
   1 F= -.11687643E+04 E0= -.11687643E+04  d E =-.167944E-31  mag=     5.0022
   1 F= -.11694662E+04 E0= -.11694662E+04  d E =-.530666E-16  mag=     5.0007
   1 F= -.11697147E+04 E0= -.11697147E+04  d E =-.846197E-14  mag=     5.0000
   1 F= -.11696383E+04 E0= -.11696383E+04  d E =-.143334E-42  mag=     5.0003
   1 F= -.11700611E+04 E0= -.11700611E+04  d E =-.189580E-20  mag=     5.0000
   1 F= -.11701040E+04 E0= -.11701040E+04  d E =-.480684E-35  mag=     5.0000
   1 F= -.11702068E+04 E0= -.11702068E+04  d E =-.280626E-13  mag=     4.9967
   1 F= -.11702264E+04 E0= -.11702264E+04  d E =-.135567E-44  mag=     5.0000
   1 F= -.11702568E+04 E0= -.11702568E+04  d E =-.423019E-47  mag=     5.0000
   1 F= -.11702719E+04 E0= -.11702719E+04  d E =-.235784E-16  mag=     5.0000
   1 F= -.11702829E+04 E0= -.11702829E+04  d E =-.881817E-11  mag=     5.0000
   1 F= -.11702908E+04 E0= -.11702908E+04  d E =-.211384E-11  mag=     5.0000
   1 F= -.11702984E+04 E0= -.11702984E+04  d E =-.807464E-11  mag=     5.0000
   1 F= -.11703061E+04 E0= -.11703061E+04  d E =-.553859E-13  mag=     5.0000
   1 F= -.11703061E+04 E0= -.11703061E+04  d E =-.101456E-26  mag=     5.0000
   1 F= -.11703136E+04 E0= -.11703136E+04  d E =-.199618E-27  mag=     5.0000
   1 F= -.11703139E+04 E0= -.11703139E+04  d E =-.330872E-26  mag=     5.0000
   1 F= -.11703186E+04 E0= -.11703186E+04  d E =-.176483E-27  mag=     5.0000

       N       E                     dE             d eps       ncg     rms          rms(c)
...
DAV:   5    -0.117033051669E+04   -0.19388E-01   -0.27065E-01  1664   0.112E+00    0.896E-01
DAV:   6    -0.117032307791E+04    0.74388E-02   -0.41344E-02  2136   0.513E-01    0.486E-01
DAV:   7    -0.117032147555E+04    0.16024E-02   -0.67351E-03  1776   0.225E-01    0.329E-01
DAV:   8    -0.117031992717E+04    0.15484E-02   -0.18713E-03  1584   0.187E-01    0.166E-01
DAV:   9    -0.117031875943E+04    0.11677E-02   -0.27984E-03  1976   0.229E-01    0.793E-02
DAV:  10    -0.117031861083E+04    0.14860E-03   -0.18586E-03  1688   0.143E-01
   1 F= -.11703186E+04 E0= -.11703186E+04  d E =-.176483E-27  mag=     5.0000

  free  energy   TOTEN  =     -1170.31861083 eV
  energy  without entropy=    -1170.31861083  energy(sigma->0) =    -1170.31861083
```

It has 1 electron more than the nominal charges would give. It started from the perfect crystal's positions, with the bonds round one or two ions bent to hold the extra charge, slightly shaken. In 21 steps F fell by 4.53 eV, E0 ended at −1170.3186 eV, and the largest force ended at 0.084 eV/Å. The cell's moment is 5.00 μB, against 6.00 without the defect. The relaxation and the second sampling of k took 134 min of wall time on 16 CPU cores.

Its atoms are C 1 to 2, F 3 to 74, Na 75 to 82, Si 83 to 84, Mn 85 to 86, Se 87 to 89, Pt 90 to 93 and Pb 94 to 100. These are the relaxed atoms nearest to the defect, and any others that moved far, with the moments that VASP found in their spheres.

| Atom | From the defect (Å) | Offset x, y, z (Å) | Moved (Å) | Moment (μB) |
|---|---|---|---|---|
| Se88 (the defect's) | 0.00 | 0.00 0.00 0.00 | 0.23 | −0.53 |
| F18 | 1.74 | −0.61 −0.79 −1.42 | 0.33 | −0.05 |
| F36 | 1.76 | −0.03 1.47 −0.97 | 0.69 | −0.05 |
| F10 | 2.28 | 0.17 −2.20 0.55 | 0.31 | 0.00 |
| F41 | 2.43 | 2.00 −0.56 −1.26 | 0.04 | −0.04 |
| F22 | 2.44 | 0.07 1.94 1.48 | 0.39 | 0.00 |
| F31 | 2.62 | −2.10 −1.20 1.01 | 0.17 | −0.03 |
| F11 | 2.67 | 0.57 −0.38 2.58 | 0.21 | 0.00 |
| F4 | 2.88 | −2.25 1.56 0.89 | 0.29 | −0.02 |
| F71 | 3.30 | 2.88 −0.90 1.32 | 0.12 | −0.01 |
| Mn86 | 3.44 | −1.47 −2.91 1.09 | 0.07 | 2.91 |
| F51 | 3.44 | 2.71 2.12 0.07 | 0.22 | 0.00 |
| Si83 | 3.55 | −1.46 2.60 1.93 | 0.09 | 0.00 |
| Na75 | 3.58 | −3.57 0.21 −0.21 | 0.04 | 0.00 |
| Pb100 | 4.49 | −1.49 −2.86 −3.12 | 0.33 | 0.00 |
| F6 | 4.73 | −0.59 3.58 3.04 | 0.52 | 0.00 |
| F59 | 4.76 | −0.78 −4.56 1.11 | 0.31 | 0.02 |
| F19 | 5.06 | −2.95 3.28 2.49 | 0.41 | 0.00 |

VASP's levels round the last filled one were these, in eV.

```
 spin component 1
 k-point     1 :       0.2300    0.2700   -0.3750
  band No.  band energies     occupation
    376      -0.3438      1.00000
    377      -0.3085      1.00000
    378      -0.2770      1.00000
    379      -0.2633      1.00000
    380      -0.2429      1.00000
    381      -0.1918      1.00000
    382       1.4471      0.00000
    383       1.8546      0.00000
    384       1.9122      0.00000
    385       1.9859      0.00000
    386       2.1641      0.00000
    387       2.6607      0.00000
 spin component 2
 k-point     1 :       0.2300    0.2700   -0.3750
  band No.  band energies     occupation
    371      -0.3175      1.00000
    372      -0.2837      1.00000
    373      -0.2675      1.00000
    374      -0.2510      1.00000
    375      -0.1946      1.00000
    376      -0.0729      1.00000
    377       2.6378      0.00000
    378       2.6830      0.00000
    379       2.8863      0.00000
    380       2.9387      0.00000
    381       2.9652      0.00000
    382       2.9956      0.00000
```

The mean potential at the atoms differs from the perfect cell's so that +0.126 eV is added to each, and the perfect cell's highest filled level, −0.242 eV, is taken away. The shares are from VASP's projections on the atoms.

| Spin | Band | Level (eV) | Filling | Atoms spanned | Largest shares |
|---|---|---|---|---|---|
| up | 379 | 0.10 | 1.00 | 5.6 | Pt90 34%, Pt93 20%, F61 9% |
| up | 380 | 0.12 | 1.00 | 6 | Pt92 33%, Pt91 19%, F25 10% |
| up | 381 | 0.18 | 1.00 | 4.3 | Pt93 45%, F37 10%, Pt90 8% |
| up | 382 | 1.81 | 0.00 | 4.2 | Se88 42%, Mn86 22%, Pt92 6% |
| down | 374 | 0.12 | 1.00 | 6 | Pt92 32%, Pt91 20%, F25 10% |
| down | 375 | 0.17 | 1.00 | 4.2 | Pt93 46%, F37 10%, Pt90 8% |
| down | 376 | 0.29 | 1.00 | 4.6 | Se88 43%, Pt92 9%, F41 8% |
| down | 377 | 3.01 | 0.00 | 2.9 | Pt90 57%, F3 8%, F20 8% |

VASP's potentials at the atoms were these, in eV.

```
       1 -61.8323       2 -61.9047       3 -82.8894       4 -82.3267       5 -82.8247
       6 -82.6033       7 -84.7801       8 -82.4345       9 -84.7304      10 -82.9446
      11 -82.3781      12 -82.5753      13 -82.6385      14 -83.7501      15 -82.7436
      16 -81.2236      17 -81.1766      18 -84.3302      19 -82.7047      20 -82.6023
      21 -82.7936      22 -82.7307      23 -82.5602      24 -82.2761      25 -81.8672
      26 -82.4858      27 -82.4693      28 -81.8514      29 -81.9452      30 -82.2179
      31 -82.4024      32 -84.8416      33 -82.3316      34 -84.7452      35 -82.5872
      36 -84.2160      37 -82.0086      38 -83.2465      39 -82.7819      40 -82.4438
      41 -82.7786      42 -82.4857      43 -84.8518      44 -82.7144      45 -84.8445
      46 -82.4352      47 -82.4993      48 -84.6246      49 -82.6099      50 -84.4800
      51 -83.3128      52 -81.5468      53 -81.2947      54 -81.2516      55 -82.3525
      56 -82.9024      57 -82.7854      58 -82.3143      59 -82.2651      60 -82.1201
      61 -81.8933      62 -82.3646      63 -82.5726      64 -81.8633      65 -81.8257
      66 -82.1799      67 -82.6071      68 -84.7850      69 -82.3131      70 -84.8062
      71 -82.3326      72 -82.4974      73 -82.2104      74 -82.9202      75 -50.9155
      76 -50.5913      77 -50.5978      78 -50.6222      79 -51.0441      80 -50.5378
      81 -50.5531      82 -50.6036      83 -91.6071      84 -91.4377      85 -81.6105
      86 -81.6083      87 -65.1580      88 -65.0138      89 -66.0795      90 -80.0019
      91 -79.9690      92 -80.0018      93 -79.8888      94-101.3758      95-101.5539
      96-101.3019      97-101.5102      98-101.0937      99-101.4907     100-101.5146
```

F48, 5.4 Å away, lies 2.0 V from the far atoms' median. So the alignment leaves out F48.

The point-charge model gives +0.195 eV for the images. Beyond 5.07 Å the 56 remaining far atoms' potentials differ from the model's by +0.099 V, with a scatter of 0.092 V. So E_corr = 0.195 − (+1)(0.099) = +0.096 eV.

E_defect − E_perfect = −1170.3186 − (−1215.3589) = 45.040 eV.

With the second sampling of k the same atoms gave this.

```
   1 F= -.11702345E+04 E0= -.11702345E+04  d E =-.497583E-22  mag=     4.9999
```

There the difference is −1170.2345 − (−1215.2737) = 45.039 eV. The error bar is √(0.001² + 0.092² + 0.013²), which is rounded to 0.09 eV.

Against the pure elements, with E_F = 0, E_f = 45.040 + (0.096) + (−55.900) − (−14.159) + (+1)(−0.234) = 3.16 ± 0.09 eV. It becomes 3.16 + (−4.56) − (−2.69) = 1.29 eV when fixed by the rival phases.

##### Charge 0

VASP printed this energy after each step of the relaxation, in eV, and then these last iterations.

```
   1 F= -.11683606E+04 E0= -.11683606E+04  d E =-.524552E-18  mag=     5.9994
   1 F= -.11691338E+04 E0= -.11691338E+04  d E =-.116913E+04  mag=     6.0011
   2 F= -.11693642E+04 E0= -.11693642E+04  d E =-.116936E+04  mag=     5.9990
   3 F= -.11694557E+04 E0= -.11694557E+04  d E =-.116946E+04  mag=     6.0002
   4 F= -.11695136E+04 E0= -.11695136E+04  d E =-.116951E+04  mag=     5.9993
   5 F= -.11695289E+04 E0= -.11695289E+04  d E =-.116953E+04  mag=     5.9997
   6 F= -.11695399E+04 E0= -.11695399E+04  d E =-.116954E+04  mag=     5.9995
   7 F= -.11695462E+04 E0= -.11695462E+04  d E =-.116955E+04  mag=     6.0001
   8 F= -.11695517E+04 E0= -.11695517E+04  d E =-.116955E+04  mag=     6.0003
   9 F= -.11695556E+04 E0= -.11695556E+04  d E =-.116956E+04  mag=     6.0005
  10 F= -.11695569E+04 E0= -.11695569E+04  d E =-.116956E+04  mag=     6.0000
  11 F= -.11695582E+04 E0= -.11695582E+04  d E =-.116956E+04  mag=     6.0003
  12 F= -.11695588E+04 E0= -.11695588E+04  d E =-.116956E+04  mag=     5.9998
  13 F= -.11695599E+04 E0= -.11695599E+04  d E =-.116956E+04  mag=     5.9994
  14 F= -.11695599E+04 E0= -.11695599E+04  d E =-.116956E+04  mag=     5.9998
  15 F= -.11695611E+04 E0= -.11695611E+04  d E =-.116956E+04  mag=     5.9991
  16 F= -.11695609E+04 E0= -.11695609E+04  d E =-.116956E+04  mag=     5.9996
   1 F= -.11695621E+04 E0= -.11695621E+04  d E =-.532520E-23  mag=     6.0000

       N       E                     dE             d eps       ncg     rms          rms(c)
...
DAV:   5    -0.116956403070E+04   -0.35853E-02   -0.42488E-02  1760   0.448E-01    0.329E-01
DAV:   6    -0.116956370228E+04    0.32842E-03   -0.29482E-03  2016   0.114E-01    0.282E-01
DAV:   7    -0.116956285302E+04    0.84926E-03   -0.15466E-03  1496   0.123E-01    0.166E-01
DAV:   8    -0.116956237407E+04    0.47896E-03   -0.22904E-03  1688   0.142E-01    0.720E-02
DAV:   9    -0.116956210565E+04    0.26842E-03   -0.54861E-04  1000   0.122E-01    0.476E-02
DAV:  10    -0.116956207032E+04    0.35329E-04   -0.12723E-03  1600   0.124E-01
   1 F= -.11695621E+04 E0= -.11695621E+04  d E =-.532520E-23  mag=     6.0000

  free  energy   TOTEN  =     -1169.56207032 eV
  energy  without entropy=    -1169.56207032  energy(sigma->0) =    -1169.56207032
```

It has 2 electrons more than the nominal charges would give. It started from PET-MAD's structure, with the bonds round one or two ions bent to hold the extra charge, slightly shaken. In 18 steps F fell by 1.20 eV, E0 ended at −1169.5621 eV, and the largest force ended at 0.087 eV/Å. The cell's moment is 6.00 μB, against 6.00 without the defect. The relaxation and the second sampling of k took 49 min of wall time on 16 CPU cores.

Its atoms are C 1 to 2, F 3 to 74, Na 75 to 82, Si 83 to 84, Mn 85 to 86, Se 87 to 89, Pt 90 to 93 and Pb 94 to 100. These are the relaxed atoms nearest to the defect, and any others that moved far, with the moments that VASP found in their spheres.

| Atom | From the defect (Å) | Offset x, y, z (Å) | Moved (Å) | Moment (μB) |
|---|---|---|---|---|
| Se88 (the defect's) | 0.00 | 0.00 0.00 0.00 | 0.21 | −0.52 |
| F18 | 1.74 | −0.66 −0.60 −1.50 | 0.31 | −0.04 |
| F36 | 1.89 | −0.04 1.64 −0.94 | 0.57 | −0.04 |
| F10 | 1.92 | 0.25 −1.87 0.37 | 0.65 | 0.00 |
| F41 | 2.41 | 1.97 −0.44 −1.32 | 0.11 | −0.03 |
| F31 | 2.63 | −2.18 −1.08 1.01 | 0.14 | −0.05 |
| F22 | 2.64 | −0.04 2.13 1.57 | 0.24 | 0.00 |
| F11 | 2.66 | 0.47 −0.29 2.60 | 0.21 | 0.00 |
| F4 | 3.00 | −2.33 1.67 0.88 | 0.27 | −0.01 |
| F71 | 3.20 | 2.80 −0.75 1.36 | 0.13 | −0.01 |
| F51 | 3.35 | 2.58 2.14 0.07 | 0.20 | 0.00 |
| Mn86 | 3.47 | −1.64 −2.86 1.07 | 0.10 | 3.80 |
| Na75 | 3.64 | −3.63 0.24 −0.17 | 0.07 | 0.00 |
| Si83 | 3.69 | −1.59 2.71 1.94 | 0.08 | 0.00 |
| F59 | 4.74 | −0.89 −4.53 1.04 | 0.34 | 0.00 |
| F6 | 4.92 | −0.84 3.71 3.12 | 0.37 | 0.00 |
| F19 | 5.19 | −3.12 3.33 2.49 | 0.36 | 0.00 |

VASP's levels round the last filled one were these, in eV.

```
 spin component 1
 k-point     1 :       0.2300    0.2700   -0.3750
  band No.  band energies     occupation
    377      -0.3652      1.00000
    378      -0.3320      1.00000
    379      -0.3056      1.00000
    380      -0.2987      1.00000
    381      -0.2497      1.00000
    382       0.0718      1.00000
    383       1.8552      0.00000
    384       1.8862      0.00000
    385       1.9157      0.00000
    386       2.5515      0.00000
    387       2.7675      0.00000
    388       2.8567      0.00000
 spin component 2
 k-point     1 :       0.2300    0.2700   -0.3750
  band No.  band energies     occupation
    371      -0.3697      1.00000
    372      -0.3384      1.00000
    373      -0.3154      1.00000
    374      -0.3019      1.00000
    375      -0.2569      1.00000
    376       0.2912      1.00000
    377       2.5326      0.00000
    378       2.7557      0.00000
    379       2.8437      0.00000
    380       2.8749      0.00000
    381       2.9646      0.00000
    382       2.9713      0.00000
```

The mean potential at the atoms differs from the perfect cell's so that +0.069 eV is added to each, and the perfect cell's highest filled level, −0.242 eV, is taken away. The shares are from VASP's projections on the atoms.

| Spin | Band | Level (eV) | Filling | Atoms spanned | Largest shares |
|---|---|---|---|---|---|
| up | 382 | 0.38 | 1.00 | 3 | Mn86 53%, F44 20%, F10 4% |
| up | 383 | 2.17 | 0.00 | 2.3 | Mn85 64%, F8 10%, F46 9% |
| down | 376 | 0.60 | 1.00 | 3.2 | Se88 54%, F41 7%, F31 7% |
| down | 377 | 2.84 | 0.00 | 2.6 | Pt90 59%, F3 9%, F20 9% |

E_defect − E_perfect = −1169.5621 − (−1215.3589) = 45.797 eV.

With the second sampling of k the same atoms gave this.

```
   1 F= -.11694754E+04 E0= -.11694754E+04  d E =-.195536E-19  mag=     5.9999
```

There the difference is −1169.4754 − (−1215.2737) = 45.798 eV. The error bar is √(0.001² + 0.002²), which is rounded to 0.01 eV.

Against the pure elements, with E_F = 0, E_f = 45.797 + (−55.900) − (−14.159) = 4.06 ± 0.01 eV. It becomes 4.06 + (−4.56) − (−2.69) = 2.18 eV when fixed by the rival phases.

##### Charge −1

VASP printed this energy after each step of the relaxation, in eV, and then these last iterations.

```
   1 F= -.11644548E+04 E0= -.11644495E+04  d E =-.107064E-01  mag=     9.0000
   1 F= -.11658448E+04 E0= -.11658394E+04  d E =-.116584E+04  mag=     9.0000
   2 F= -.11663220E+04 E0= -.11663175E+04  d E =-.116632E+04  mag=     8.4877
   3 F= -.11669339E+04 E0= -.11669339E+04  d E =-.116693E+04  mag=     9.0000
   4 F= -.11648680E+04 E0= -.11648680E+04  d E =-.116487E+04  mag=     9.0000
   5 F= -.11670788E+04 E0= -.11670788E+04  d E =-.116708E+04  mag=     9.0000
   6 F= -.11672674E+04 E0= -.11672674E+04  d E =-.116727E+04  mag=     9.0000
   7 F= -.11672993E+04 E0= -.11672993E+04  d E =-.116730E+04  mag=     9.0000
   8 F= -.11673331E+04 E0= -.11673331E+04  d E =-.116733E+04  mag=     9.0000
   9 F= -.11673425E+04 E0= -.11673425E+04  d E =-.116734E+04  mag=     9.0000
  10 F= -.11673511E+04 E0= -.11673511E+04  d E =-.116735E+04  mag=     9.0000
  11 F= -.11673475E+04 E0= -.11673475E+04  d E =-.116735E+04  mag=     9.0000
  12 F= -.11673592E+04 E0= -.11673592E+04  d E =-.116736E+04  mag=     9.0000
  13 F= -.11673613E+04 E0= -.11673613E+04  d E =-.116736E+04  mag=     9.0000
  14 F= -.11673638E+04 E0= -.11673638E+04  d E =-.116736E+04  mag=     9.0000
  15 F= -.11673671E+04 E0= -.11673671E+04  d E =-.116737E+04  mag=     9.0000
  16 F= -.11673219E+04 E0= -.11673219E+04  d E =-.116732E+04  mag=     9.0000
  17 F= -.11673685E+04 E0= -.11673685E+04  d E =-.116737E+04  mag=     9.0000
  18 F= -.11673419E+04 E0= -.11673419E+04  d E =-.116734E+04  mag=     9.0000
  19 F= -.11673701E+04 E0= -.11673701E+04  d E =-.116737E+04  mag=     9.0000
  20 F= -.11673695E+04 E0= -.11673695E+04  d E =-.116737E+04  mag=     9.0000
  21 F= -.11673712E+04 E0= -.11673712E+04  d E =-.116737E+04  mag=     9.0000
  22 F= -.11649209E+04 E0= -.11649209E+04  d E =-.116492E+04  mag=     9.0000
   1 F= -.11673727E+04 E0= -.11673727E+04  d E =-.348402E-63  mag=     9.0000

       N       E                     dE             d eps       ncg     rms          rms(c)
DAV:   1    -0.116737267702E+04   -0.11674E+04   -0.26059E-04   832   0.421E-02    0.230E-02
DAV:   2    -0.116737268106E+04   -0.40433E-05   -0.45698E-05   840   0.218E-02    0.215E-02
DAV:   3    -0.116737268283E+04   -0.17758E-05   -0.17928E-05   828   0.130E-02
   1 F= -.11673727E+04 E0= -.11673727E+04  d E =-.348402E-63  mag=     9.0000

  free  energy   TOTEN  =     -1167.37268283 eV
  energy  without entropy=    -1167.37268283  energy(sigma->0) =    -1167.37268283
```

It has 3 electrons more than the nominal charges would give. It started from the perfect crystal's positions, with the bonds round one or two ions bent to hold the extra charge, slightly shaken. In 24 steps F fell by 2.92 eV, E0 ended at −1167.3727 eV, and the largest force ended at 0.097 eV/Å. The cell's moment is 9.00 μB, against 6.00 without the defect. The relaxation and the second sampling of k took 163 min of wall time on 16 CPU cores.

Its atoms are C 1 to 2, F 3 to 74, Na 75 to 82, Si 83 to 84, Mn 85 to 86, Se 87 to 89, Pt 90 to 93 and Pb 94 to 100. These are the relaxed atoms nearest to the defect, and any others that moved far, with the moments that VASP found in their spheres.

| Atom | From the defect (Å) | Offset x, y, z (Å) | Moved (Å) | Moment (μB) |
|---|---|---|---|---|
| Se88 (the defect's) | 0.00 | 0.00 0.00 0.00 | 0.05 | 1.12 |
| F18 | 1.74 | −0.77 −0.44 −1.50 | 0.54 | 0.10 |
| F41 | 2.45 | 1.87 −0.61 −1.45 | 0.06 | 0.03 |
| F11 | 2.46 | 0.38 −0.26 2.42 | 0.20 | 0.01 |
| F36 | 2.60 | 0.02 2.20 −1.39 | 0.10 | 0.04 |
| F10 | 2.63 | −0.04 −2.61 0.32 | 0.14 | 0.05 |
| F31 | 2.65 | −2.19 −1.24 0.84 | 0.12 | 0.05 |
| F22 | 2.67 | −0.10 2.23 1.48 | 0.09 | 0.02 |
| F4 | 2.81 | −2.27 1.54 0.61 | 0.12 | 0.03 |
| F71 | 3.06 | 2.71 −0.77 1.19 | 0.08 | 0.01 |
| F51 | 3.20 | 2.40 2.09 −0.23 | 0.09 | 0.01 |
| Mn86 | 3.57 | −1.70 −2.99 0.94 | 0.07 | 2.92 |
| Si83 | 3.59 | −1.72 2.61 1.78 | 0.06 | 0.00 |
| Na75 | 3.67 | −3.65 0.18 −0.40 | 0.07 | 0.00 |
| Pb100 | 4.60 | −1.61 −2.89 −3.19 | 0.31 | 0.00 |
| Mn85 | 6.65 | 1.76 6.34 0.98 | 0.02 | 3.81 |

VASP's levels round the last filled one were these, in eV.

```
 spin component 1
 k-point     1 :       0.2300    0.2700   -0.3750
  band No.  band energies     occupation
    379      -0.3749      1.00000
    380      -0.3332      1.00000
    381      -0.2753      1.00000
    382      -0.0299      1.00000
    383       0.2513      1.00000
    384       0.4716      1.00000
    385       1.8807      0.00000
    386       2.0475      0.00000
    387       2.5600      0.00000
    388       2.6754      0.00000
    389       2.7249      0.00000
    390       2.7281      0.00000
 spin component 2
 k-point     1 :       0.2300    0.2700   -0.3750
  band No.  band energies     occupation
    370      -0.4279      1.00000
    371      -0.4180      1.00000
    372      -0.3895      1.00000
    373      -0.3756      1.00000
    374      -0.3267      1.00000
    375      -0.2865      1.00000
    376       1.9654      0.00000
    377       2.3652      0.00000
    378       2.5864      0.00000
    379       2.7233      0.00000
    380       2.7615      0.00000
    381       2.8486      0.00000
```

The mean potential at the atoms differs from the perfect cell's so that +0.041 eV is added to each, and the perfect cell's highest filled level, −0.242 eV, is taken away. The shares are from VASP's projections on the atoms.

| Spin | Band | Level (eV) | Filling | Atoms spanned | Largest shares |
|---|---|---|---|---|---|
| up | 382 | 0.25 | 1.00 | 3.3 | Se88 53%, Pt92 9%, F41 8% |
| up | 383 | 0.53 | 1.00 | 3 | Se88 56%, F10 9%, F36 8% |
| up | 384 | 0.76 | 1.00 | 2.9 | Mn85 55%, F8 16%, F46 13% |
| up | 385 | 2.16 | 0.00 | 2.2 | Mn86 65%, F10 9%, F44 9% |
| down | 375 | 0.00 | 1.00 | 15.4 | Pt93 12%, Pt91 11%, Pb98 10% |
| down | 376 | 2.25 | 0.00 | 3.5 | Se88 49%, Pt92 20%, Pt93 5% |

An extra carrier sits on Mn85, 6.7 Å away, so this state is a polaron at a distance from the defect, and a nearer ion might bind it more strongly.

VASP's potentials at the atoms were these, in eV.

```
       1 -61.9928       2 -62.0292       3 -82.9165       4 -82.3164       5 -82.8975
       6 -82.5813       7 -84.9314       8 -81.1542       9 -84.8842      10 -82.4679
      11 -82.9563      12 -82.6426      13 -82.8350      14 -83.9463      15 -82.9420
      16 -81.2044      17 -81.3729      18 -84.1281      19 -82.4972      20 -82.8020
      21 -82.7717      22 -82.3660      23 -81.5300      24 -82.0832      25 -81.9495
      26 -81.7444      27 -82.6889      28 -81.8739      29 -81.7937      30 -82.2847
      31 -82.4119      32 -84.9815      33 -81.6438      34 -84.8500      35 -82.7044
      36 -82.3399      37 -82.0649      38 -82.7055      39 -82.8245      40 -82.4899
      41 -82.7802      42 -82.7039      43 -84.9794      44 -82.6859      45 -84.9051
      46 -81.2487      47 -82.6893      48 -82.3988      49 -82.8375      50 -83.6543
      51 -82.6303      52 -81.7442      53 -81.4208      54 -81.1512      55 -82.6543
      56 -82.8829      57 -82.9732      58 -82.5019      59 -82.3604      60 -82.3653
      61 -82.1149      62 -82.5515      63 -82.5213      64 -82.0655      65 -82.0511
      66 -82.4467      67 -82.0194      68 -84.9328      69 -82.5010      70 -84.9045
      71 -82.5346      72 -82.7567      73 -82.2229      74 -83.0231      75 -51.1404
      76 -50.8178      77 -50.4082      78 -50.6498      79 -51.1384      80 -50.6635
      81 -50.4661      82 -50.5203      83 -91.4610      84 -91.6464      85 -79.1855
      86 -81.6113      87 -65.3506      88 -63.5979      89 -65.0394      90 -80.1379
      91 -80.1330      92 -80.0505      93 -80.1025      94-101.1773      95-101.5569
      96-101.1238      97-101.6576      98-100.8738      99-101.7434     100-101.6843
```

Mn85, 6.7 Å away, lies 2.5 V from the far atoms' median, and its moment has gone from 2.92 to 3.81 μB, so it holds a carrier. So the alignment leaves out F8, F23, F26, F33, Mn85, F46 and F67.

The point-charge model gives +0.195 eV for the images. Beyond 5.07 Å the 52 remaining far atoms' potentials differ from the model's by +0.043 V, with a scatter of 0.138 V. So E_corr = 0.195 − (−1)(0.043) = +0.238 eV.

E_defect − E_perfect = −1167.3727 − (−1215.3589) = 47.986 eV.

With the second sampling of k the same atoms gave this.

```
   1 F= -.11672891E+04 E0= -.11672891E+04  d E =-.418131E-15  mag=     9.0000
```

There the difference is −1167.2891 − (−1215.2737) = 47.985 eV. The error bar is √(0.002² + 0.138² + 0.003²), which is rounded to 0.14 eV.

Against the pure elements, with E_F = 0, E_f = 47.986 + (0.238) + (−55.900) − (−14.159) + (−1)(−0.234) = 6.72 ± 0.14 eV. It becomes 6.72 + (−4.56) − (−2.69) = 4.84 eV when fixed by the rival phases.

##### Its transition levels

Its lowest states cross where E_F = (3.16 − (2.63))/1 = 0.53 eV, from +2 to +1 and E_F = (4.06 − (3.16))/1 = 0.89 eV, from +1 to 0.

#### The Se-on-C antisite, on site C1

##### Charge +2, started with one Se oxidised by two

VASP printed this energy after each step of the relaxation, in eV, and then these last iterations.

```
   1 F= -.12170911E+04 E0= -.12170911E+04  d E =-.941950E-13  mag=     6.0002
   1 F= -.12188542E+04 E0= -.12188542E+04  d E =-.121885E+04  mag=     6.0001
   2 F= -.12190978E+04 E0= -.12190978E+04  d E =-.121910E+04  mag=     5.9997
   3 F= -.12192758E+04 E0= -.12192758E+04  d E =-.121928E+04  mag=     6.0002
   4 F= -.12193807E+04 E0= -.12193807E+04  d E =-.121938E+04  mag=     5.9999
   5 F= -.12194207E+04 E0= -.12194207E+04  d E =-.121942E+04  mag=     5.9999
   6 F= -.12194406E+04 E0= -.12194406E+04  d E =-.121944E+04  mag=     6.0001
   7 F= -.12194674E+04 E0= -.12194674E+04  d E =-.121947E+04  mag=     6.0001
   8 F= -.12194764E+04 E0= -.12194764E+04  d E =-.121948E+04  mag=     6.0003
   9 F= -.12194824E+04 E0= -.12194824E+04  d E =-.121948E+04  mag=     6.0000
  10 F= -.12194899E+04 E0= -.12194899E+04  d E =-.121949E+04  mag=     6.0001
  11 F= -.12194953E+04 E0= -.12194953E+04  d E =-.121950E+04  mag=     5.9999
  12 F= -.12194993E+04 E0= -.12194993E+04  d E =-.121950E+04  mag=     5.9999
  13 F= -.12195047E+04 E0= -.12195047E+04  d E =-.121950E+04  mag=     5.9999
  14 F= -.12195085E+04 E0= -.12195085E+04  d E =-.121951E+04  mag=     6.0000
  15 F= -.12195111E+04 E0= -.12195111E+04  d E =-.121951E+04  mag=     6.0001
  16 F= -.12195142E+04 E0= -.12195142E+04  d E =-.121951E+04  mag=     6.0001
  17 F= -.12195183E+04 E0= -.12195183E+04  d E =-.121952E+04  mag=     5.9999
  18 F= -.12195203E+04 E0= -.12195203E+04  d E =-.121952E+04  mag=     6.0001
  19 F= -.12195260E+04 E0= -.12195260E+04  d E =-.121953E+04  mag=     6.0001
  20 F= -.12195290E+04 E0= -.12195290E+04  d E =-.121953E+04  mag=     6.0001
  21 F= -.12195308E+04 E0= -.12195308E+04  d E =-.121953E+04  mag=     6.0000
  22 F= -.12195325E+04 E0= -.12195325E+04  d E =-.121953E+04  mag=     6.0000
   1 F= -.12195336E+04 E0= -.12195336E+04  d E =-.155281E-22  mag=     6.0000
   1 F= -.12195253E+04 E0= -.12195253E+04  d E =-.736937E-17  mag=     6.0000
   1 F= -.12195348E+04 E0= -.12195348E+04  d E =-.457221E-12  mag=     6.0000

       N       E                     dE             d eps       ncg     rms          rms(c)
...
DAV:  10    -0.121953628073E+04    0.31244E-02   -0.10610E-02  2408   0.571E-01    0.186E-01
DAV:  11    -0.121953540518E+04    0.87555E-03   -0.63807E-03  1896   0.278E-01    0.136E-01
DAV:  12    -0.121953560915E+04   -0.20397E-03   -0.29264E-03  1928   0.126E-01    0.166E-01
DAV:  13    -0.121953488096E+04    0.72819E-03   -0.10999E-03  1520   0.210E-01    0.946E-02
DAV:  14    -0.121953485056E+04    0.30393E-04   -0.39621E-03  1816   0.242E-01    0.933E-02
DAV:  15    -0.121953478709E+04    0.63475E-04   -0.95428E-04  1432   0.999E-02
   1 F= -.12195348E+04 E0= -.12195348E+04  d E =-.457221E-12  mag=     6.0000

  free  energy   TOTEN  =     -1219.53478709 eV
  energy  without entropy=    -1219.53478709  energy(sigma->0) =    -1219.53478709
```

It has 2 holes more than the nominal charges would give. It started from the atoms of charge 0, with that cation's neighbours drawn in. In 26 steps F fell by 2.44 eV, E0 ended at −1219.5348 eV, and the largest force ended at 0.095 eV/Å. The cell's moment is 6.00 μB, against 6.00 without the defect. The relaxation and the second sampling of k took 72 min of wall time on 16 CPU cores.

Its atoms are C 1, F 2 to 73, Na 74 to 81, Si 82 to 83, Mn 84 to 85, Se 86 to 88, Pt 89 to 92 and Pb 93 to 100. These are the relaxed atoms nearest to the defect, and any others that moved far, with the moments that VASP found in their spheres.

| Atom | From the defect (Å) | Offset x, y, z (Å) | Moved (Å) | Moment (μB) |
|---|---|---|---|---|
| Se86 (the defect's) | 0.00 | 0.00 0.00 0.00 | 0.74 | 0.00 |
| F6 | 1.70 | −0.86 −0.81 −1.21 | 1.25 | 0.00 |
| F67 | 1.70 | −1.34 −0.08 1.05 | 0.57 | 0.00 |
| F33 | 1.71 | −0.54 1.51 −0.60 | 0.62 | 0.00 |
| F8 | 1.71 | 1.38 0.04 −1.01 | 0.75 | 0.00 |
| F71 | 1.72 | 0.88 0.83 1.22 | 1.22 | 0.00 |
| F53 | 1.73 | 0.62 −1.48 0.65 | 1.30 | 0.00 |
| F55 | 3.28 | −1.46 −2.83 0.76 | 0.26 | 0.00 |
| F39 | 3.55 | −0.22 −0.32 3.53 | 0.10 | 0.00 |
| F62 | 3.56 | 0.77 −2.95 −1.84 | 0.17 | 0.00 |
| F13 | 3.69 | 3.61 0.19 0.71 | 0.45 | 0.00 |
| Na78 | 3.73 | −1.91 −1.65 2.75 | 0.15 | 0.00 |
| F16 | 3.78 | 1.28 2.06 −2.90 | 0.23 | 0.00 |
| F73 | 3.80 | 2.91 2.42 0.33 | 0.41 | 0.00 |
| F4 | 4.46 | 3.28 −2.65 1.44 | 0.57 | 0.00 |
| Pb96 | 4.81 | 0.25 −4.79 −0.26 | 0.42 | 0.00 |
| F11 | 5.69 | 5.06 2.15 1.48 | 0.33 | 0.00 |
| F17 | 7.37 | −6.81 −2.51 1.28 | 0.31 | 0.00 |

VASP's levels round the last filled one were these, in eV.

```
 spin component 1
 k-point     1 :       0.2300    0.2700   -0.3750
  band No.  band energies     occupation
    381      -0.0349      1.00000
    382      -0.0258      1.00000
    383       0.0339      1.00000
    384       0.0472      1.00000
    385       0.1003      1.00000
    386       0.1119      1.00000
    387       1.6159      0.00000
    388       2.0183      0.00000
    389       2.1327      0.00000
    390       2.1522      0.00000
    391       2.2396      0.00000
    392       2.6754      0.00000
 spin component 2
 k-point     1 :       0.2300    0.2700   -0.3750
  band No.  band energies     occupation
    375      -0.0377      1.00000
    376      -0.0262      1.00000
    377       0.0330      1.00000
    378       0.0433      1.00000
    379       0.0995      1.00000
    380       0.1105      1.00000
    381       1.6161      0.00000
    382       2.6576      0.00000
    383       2.9795      0.00000
    384       2.9961      0.00000
    385       3.0389      0.00000
    386       3.1969      0.00000
```

The mean potential at the atoms differs from the perfect cell's so that −0.054 eV is added to each, and the perfect cell's highest filled level, −0.242 eV, is taken away. The shares are from VASP's projections on the atoms.

| Spin | Band | Level (eV) | Filling | Atoms spanned | Largest shares |
|---|---|---|---|---|---|
| up | 381 | 0.15 | 1.00 | 6.2 | Pt89 35%, Pt92 13%, F63 9% |
| up | 382 | 0.16 | 1.00 | 3.6 | Pt91 49%, F27 13%, F24 11% |
| up | 383 | 0.22 | 1.00 | 3.5 | Pt92 51%, F65 10%, F36 10% |
| up | 384 | 0.24 | 1.00 | 5.9 | Pt92 37%, Pt89 12%, F10 7% |
| up | 385 | 0.29 | 1.00 | 4.1 | Pt92 47%, F36 9%, F65 8% |
| up | 386 | 0.30 | 1.00 | 3.2 | Pt91 52%, F27 13%, F24 12% |
| up | 387 | 1.80 | 0.00 | 6.1 | Se86 30%, F6 11%, F67 11% |
| down | 375 | 0.15 | 1.00 | 6 | Pt89 36%, Pt92 14%, F63 10% |
| down | 376 | 0.16 | 1.00 | 3.4 | Pt91 50%, F27 13%, F24 11% |
| down | 377 | 0.22 | 1.00 | 3.3 | Pt92 52%, F65 10%, F36 10% |
| down | 378 | 0.23 | 1.00 | 6 | Pt92 36%, Pt89 14%, F10 7% |
| down | 379 | 0.29 | 1.00 | 4.2 | Pt92 46%, F36 9%, F65 8% |
| down | 380 | 0.30 | 1.00 | 3.3 | Pt91 51%, F27 13%, F24 12% |
| down | 381 | 1.80 | 0.00 | 6.1 | Se86 30%, F6 11%, F67 11% |

VASP's potentials at the atoms were these, in eV.

```
       1 -61.6223       2 -82.5773       3 -82.1510       4 -82.6537       5 -82.1917
       6 -84.6233       7 -82.4193       8 -84.7837       9 -82.2838      10 -82.1557
      11 -84.5751      12 -82.6551      13 -84.3220      14 -83.1289      15 -81.2845
      16 -81.0121      17 -80.9441      18 -82.1812      19 -82.5875      20 -82.6769
      21 -82.0752      22 -82.1347      23 -81.8171      24 -81.5592      25 -82.1698
      26 -82.5733      27 -81.4720      28 -81.4722      29 -82.1923      30 -82.3637
      31 -84.5925      32 -82.1016      33 -84.6956      34 -82.7620      35 -82.1967
      36 -81.7607      37 -82.6221      38 -82.6612      39 -82.5222      40 -82.5257
      41 -82.5996      42 -84.6013      43 -82.2890      44 -84.5188      45 -82.6474
      46 -83.1554      47 -82.2377      48 -82.3867      49 -83.4387      50 -82.3729
      51 -81.1442      52 -80.9625      53 -84.7457      54 -82.4967      55 -82.2574
      56 -82.4886      57 -82.7459      58 -82.3983      59 -82.1025      60 -81.5457
      61 -82.3549      62 -82.1389      63 -81.5930      64 -81.8885      65 -81.6923
      66 -82.5639      67 -84.7687      68 -82.1690      69 -84.5163      70 -82.2709
      71 -84.6917      72 -81.9126      73 -83.2347      74 -50.9157      75 -50.2812
      76 -50.0565      77 -50.2877      78 -50.7126      79 -50.4612      80 -50.3298
      81 -50.1315      82 -91.1190      83 -91.5259      84 -81.4257      85 -81.4257
      86 -67.9665      87 -65.9712      88 -64.8301      89 -79.7422      90 -80.0351
      91 -79.6509      92 -79.5780      93-101.1601      94-100.7106      95-101.1514
      96-101.1955      97-101.1908      98-101.7490      99-101.3171     100-100.9928
```

F11, 5.7 Å away, lies 2.2 V from the far atoms' median. So the alignment leaves out F11.

The point-charge model gives +0.781 eV for the images. Beyond 5.07 Å the 56 remaining far atoms' potentials differ from the model's by −0.003 V, with a scatter of 0.209 V. So E_corr = 0.781 − (+2)(−0.003) = +0.787 eV.

E_defect − E_perfect = −1219.5348 − (−1215.3589) = −4.176 eV.

With the second sampling of k the same atoms gave this.

```
   1 F= -.12194541E+04 E0= -.12194541E+04  d E =-.299844E-12  mag=     5.9999
```

There the difference is −1219.4541 − (−1215.2737) = −4.180 eV. The error bar is √(0.004² + 0.417² + 0.003²), which is rounded to 0.42 eV.

Against the pure elements, with E_F = 0, E_f = −4.176 + (0.787) + (−9.865) − (−14.159) + (+2)(−0.234) = 0.44 ± 0.42 eV. It becomes 0.44 + (−3.22) − (−2.69) = −0.10 eV when fixed by the rival phases.

##### Charge +1

VASP printed this energy after each step of the relaxation, in eV, and then these last iterations.

```
   1 F= -.11940334E+04 E0= -.11940264E+04  d E =-.140015E-01  mag=     6.4312
   1 F= -.12072074E+04 E0= -.12072009E+04  d E =-.120721E+04  mag=     6.0110
   2 F= -.12115664E+04 E0= -.12115622E+04  d E =-.121157E+04  mag=     5.4445
   3 F= -.12148611E+04 E0= -.12148611E+04  d E =-.121486E+04  mag=     5.0000
   4 F= -.12158235E+04 E0= -.12158231E+04  d E =-.121582E+04  mag=     5.0000
   5 F= -.12160371E+04 E0= -.12160357E+04  d E =-.121604E+04  mag=     5.0000
   6 F= -.12164392E+04 E0= -.12164381E+04  d E =-.121644E+04  mag=     5.0000
   7 F= -.12165057E+04 E0= -.12165041E+04  d E =-.121651E+04  mag=     5.0000
   8 F= -.12167094E+04 E0= -.12167069E+04  d E =-.121671E+04  mag=     5.0000
   9 F= -.12169491E+04 E0= -.12169463E+04  d E =-.121695E+04  mag=     5.0000
  10 F= -.12169026E+04 E0= -.12168988E+04  d E =-.121690E+04  mag=     5.0000
  11 F= -.12171835E+04 E0= -.12171804E+04  d E =-.121718E+04  mag=     5.0000
  12 F= -.12173678E+04 E0= -.12173649E+04  d E =-.121737E+04  mag=     5.0000
  13 F= -.12175593E+04 E0= -.12175567E+04  d E =-.121756E+04  mag=     5.0000
  14 F= -.12172539E+04 E0= -.12172517E+04  d E =-.121725E+04  mag=     5.0000
  15 F= -.12177222E+04 E0= -.12177198E+04  d E =-.121772E+04  mag=     5.0000
  16 F= -.12174872E+04 E0= -.12174867E+04  d E =-.121749E+04  mag=     5.0000
  17 F= -.12178717E+04 E0= -.12178705E+04  d E =-.121787E+04  mag=     5.0000
  18 F= -.12179302E+04 E0= -.12179294E+04  d E =-.121793E+04  mag=     5.0000
  19 F= -.12180478E+04 E0= -.12180462E+04  d E =-.121805E+04  mag=     5.0000
  20 F= -.12181256E+04 E0= -.12181234E+04  d E =-.121813E+04  mag=     5.0000
  21 F= -.12178799E+04 E0= -.12178758E+04  d E =-.121788E+04  mag=     5.0000
  22 F= -.12182392E+04 E0= -.12182361E+04  d E =-.121824E+04  mag=     5.0000
  23 F= -.12182882E+04 E0= -.12182838E+04  d E =-.121829E+04  mag=     5.0000
  24 F= -.12183534E+04 E0= -.12183481E+04  d E =-.121835E+04  mag=     5.0000
  25 F= -.12177653E+04 E0= -.12177603E+04  d E =-.121777E+04  mag=     5.0000
  26 F= -.12182218E+04 E0= -.12182168E+04  d E =-.121822E+04  mag=     5.0000
  27 F= -.12184205E+04 E0= -.12184152E+04  d E =-.121842E+04  mag=     5.0000
  28 F= -.12184885E+04 E0= -.12184840E+04  d E =-.121849E+04  mag=     5.0000
  29 F= -.12185376E+04 E0= -.12185329E+04  d E =-.121854E+04  mag=     5.0000
  30 F= -.12182799E+04 E0= -.12182755E+04  d E =-.121828E+04  mag=     5.0000
  31 F= -.12185391E+04 E0= -.12185353E+04  d E =-.121854E+04  mag=     5.0000
  32 F= -.12183909E+04 E0= -.12183884E+04  d E =-.121839E+04  mag=     5.0000
  33 F= -.12185454E+04 E0= -.12185422E+04  d E =-.121855E+04  mag=     5.0000
   1 F= -.12185484E+04 E0= -.12185453E+04  d E =-.609005E-02  mag=     5.0000
   1 F= -.12185386E+04 E0= -.12185355E+04  d E =-.633810E-02  mag=     6.9348
   1 F= -.12186552E+04 E0= -.12186524E+04  d E =-.121866E+04  mag=     6.9959
   2 F= -.12187006E+04 E0= -.12186980E+04  d E =-.121870E+04  mag=     7.0003
   3 F= -.12187477E+04 E0= -.12187453E+04  d E =-.121875E+04  mag=     6.9985
   4 F= -.12187625E+04 E0= -.12187605E+04  d E =-.121876E+04  mag=     7.0006
   5 F= -.12187797E+04 E0= -.12187779E+04  d E =-.121878E+04  mag=     6.9993
   6 F= -.12187980E+04 E0= -.12187971E+04  d E =-.121880E+04  mag=     6.9997
   7 F= -.12188130E+04 E0= -.12188123E+04  d E =-.121881E+04  mag=     6.9858
   8 F= -.12188263E+04 E0= -.12188260E+04  d E =-.121883E+04  mag=     7.0003
   9 F= -.12188370E+04 E0= -.12188369E+04  d E =-.121884E+04  mag=     6.9983
  10 F= -.12188499E+04 E0= -.12188497E+04  d E =-.121885E+04  mag=     7.0009
  11 F= -.12188576E+04 E0= -.12188576E+04  d E =-.121886E+04  mag=     6.9992
  12 F= -.12188639E+04 E0= -.12188639E+04  d E =-.121886E+04  mag=     7.0002
  13 F= -.12188706E+04 E0= -.12188706E+04  d E =-.121887E+04  mag=     6.9999
  14 F= -.12188712E+04 E0= -.12188711E+04  d E =-.121887E+04  mag=     6.9999
  15 F= -.12188743E+04 E0= -.12188743E+04  d E =-.121887E+04  mag=     6.9999
  16 F= -.12188750E+04 E0= -.12188750E+04  d E =-.121888E+04  mag=     7.0001
  17 F= -.12188766E+04 E0= -.12188766E+04  d E =-.121888E+04  mag=     7.0000
  18 F= -.12188766E+04 E0= -.12188766E+04  d E =-.121888E+04  mag=     7.0004
   1 F= -.12188769E+04 E0= -.12188769E+04  d E =-.222039E-06  mag=     6.9999

       N       E                     dE             d eps       ncg     rms          rms(c)
...
DAV:   6    -0.121888012665E+04    0.18104E-02   -0.38556E-02  2008   0.502E-01    0.409E-01
DAV:   7    -0.121887818380E+04    0.19428E-02   -0.77946E-03  1704   0.213E-01    0.245E-01
DAV:   8    -0.121887746914E+04    0.71466E-03   -0.25622E-03  1912   0.129E-01    0.141E-01
DAV:   9    -0.121887715951E+04    0.30962E-03   -0.38883E-04   904   0.776E-02    0.863E-02
DAV:  10    -0.121887694438E+04    0.21513E-03   -0.65583E-04  1232   0.115E-01    0.491E-02
DAV:  11    -0.121887694262E+04    0.17648E-05   -0.39454E-04   880   0.718E-02
   1 F= -.12188769E+04 E0= -.12188769E+04  d E =-.222039E-06  mag=     6.9999

  free  energy   TOTEN  =     -1218.87694262 eV
  energy  without entropy=    -1218.87694240  energy(sigma->0) =    -1218.87694251
```

It started from the perfect crystal's positions, with the bonds round one or two ions bent to hold the extra charge, slightly shaken. In 55 steps F fell by 24.84 eV, E0 ended at −1218.8769 eV, and the largest force ended at 0.066 eV/Å. The cell's moment is 7.00 μB, against 6.00 without the defect. The last 20 of those steps, a run of their own, and the second sampling of k took 37 min of wall time on 16 CPU cores.

Its atoms are C 1, F 2 to 73, Na 74 to 81, Si 82 to 83, Mn 84 to 85, Se 86 to 88, Pt 89 to 92 and Pb 93 to 100. These are the relaxed atoms nearest to the defect, and any others that moved far, with the moments that VASP found in their spheres.

| Atom | From the defect (Å) | Offset x, y, z (Å) | Moved (Å) | Moment (μB) |
|---|---|---|---|---|
| Se86 (the defect's) | 0.00 | 0.00 0.00 0.00 | 0.70 | 0.00 |
| F6 | 1.72 | −0.85 −0.91 −1.19 | 1.02 | 0.00 |
| F67 | 1.75 | −0.85 −0.87 1.26 | 0.28 | 0.00 |
| F8 | 1.82 | 1.30 −1.26 −0.16 | 0.93 | 0.00 |
| F33 | 1.91 | −1.48 1.19 −0.22 | 1.26 | 0.00 |
| F16 | 2.17 | 0.91 0.90 −1.75 | 0.56 | 0.00 |
| F71 | 2.93 | 1.73 −0.40 2.34 | 0.12 | 0.00 |
| F73 | 2.99 | 2.42 1.54 0.82 | 0.09 | 0.00 |
| Pb99 | 3.56 | 3.25 0.15 −1.43 | 0.42 | 0.00 |
| F65 | 3.65 | 1.31 −1.65 −2.98 | 0.14 | 0.00 |
| Pb93 | 3.80 | −1.41 2.85 −2.08 | 0.34 | 0.00 |
| F53 | 3.86 | 0.66 −3.30 1.88 | 0.21 | 0.00 |
| F49 | 3.86 | −3.65 −0.40 1.22 | 0.22 | 0.00 |
| F47 | 3.93 | −2.83 1.65 2.17 | 0.26 | 0.00 |
| F62 | 3.98 | 0.20 −3.69 −1.49 | 0.32 | 0.01 |
| F15 | 4.56 | −3.60 2.48 −1.28 | 0.47 | 0.00 |
| Pb94 | 6.96 | −1.29 −2.64 −6.31 | 0.09 | 0.24 |

VASP's levels round the last filled one were these, in eV.

```
 spin component 1
 k-point     1 :       0.2300    0.2700   -0.3750
  band No.  band energies     occupation
    382      -0.3267      1.00000
    383      -0.2966      1.00000
    384      -0.2684      1.00000
    385      -0.2438      1.00000
    386      -0.2210      1.00000
    387      -0.1855      1.00000
    388       1.9276      0.00000
    389       2.0993      0.00000
    390       2.1882      0.00000
    391       2.2849      0.00000
    392       2.5965      0.00000
    393       2.7360      0.00000
 spin component 2
 k-point     1 :       0.2300    0.2700   -0.3750
  band No.  band energies     occupation
    375      -0.3146      1.00000
    376      -0.2960      1.00000
    377      -0.2663      1.00000
    378      -0.2369      1.00000
    379      -0.2169      1.00000
    380      -0.1747      1.00000
    381      -0.0430      0.00000
    382       2.6023      0.00000
    383       2.7512      0.00000
    384       2.8008      0.00000
    385       2.9658      0.00000
    386       2.9952      0.00000
```

The mean potential at the atoms differs from the perfect cell's so that −0.091 eV is added to each, and the perfect cell's highest filled level, −0.242 eV, is taken away. The shares are from VASP's projections on the atoms.

| Spin | Band | Level (eV) | Filling | Atoms spanned | Largest shares |
|---|---|---|---|---|---|
| up | 387 | −0.03 | 1.00 | 5.8 | Pt90 38%, Pt91 11%, F46 6% |
| up | 388 | 2.08 | 0.00 | 2.2 | Mn85 66%, F43 12%, F9 10% |
| down | 380 | −0.02 | 1.00 | 5.3 | Pt90 40%, Pt91 9%, F72 7% |
| down | 381 | 0.11 | 0.00 | 8.7 | Pb94 27%, F17 11%, Pt92 11% |

The orbital that holds the hole, or part of it, spans 8.7 atoms and lies near the valence band's edge, so the hole has gone to the band. From this start the defect doesn't localise that carrier, so this isn't counted as a charge state of its own. The carrier is taken as free, which leaves out any weaker binding.

##### Charge 0

VASP printed this energy after each step of the relaxation, in eV, and then these last iterations.

```
   1 F= -.12189343E+04 E0= -.12189343E+04  d E =-.244100E-32  mag=     6.0000
   1 F= -.12189898E+04 E0= -.12189898E+04  d E =-.121899E+04  mag=     6.0000
   2 F= -.12190136E+04 E0= -.12190136E+04  d E =-.121901E+04  mag=     6.0000
   3 F= -.12190224E+04 E0= -.12190224E+04  d E =-.121902E+04  mag=     6.0000
   4 F= -.12190340E+04 E0= -.12190340E+04  d E =-.121903E+04  mag=     6.0000
   5 F= -.12190374E+04 E0= -.12190374E+04  d E =-.121904E+04  mag=     6.0000
   6 F= -.12190400E+04 E0= -.12190400E+04  d E =-.121904E+04  mag=     6.0000
   7 F= -.12190402E+04 E0= -.12190402E+04  d E =-.121904E+04  mag=     6.0000
   8 F= -.12190406E+04 E0= -.12190406E+04  d E =-.121904E+04  mag=     6.0000
   1 F= -.12190413E+04 E0= -.12190413E+04  d E =-.269640E-59  mag=     6.0000
   1 F= -.12190413E+04 E0= -.12190413E+04  d E =-.787204E-62  mag=     6.0000
   1 F= -.12190316E+04 E0= -.12190316E+04  d E =-.946602E-64  mag=     6.0000
   1 F= -.12190429E+04 E0= -.12190429E+04  d E =-.105748E-58  mag=     6.0000

       N       E                     dE             d eps       ncg     rms          rms(c)
...
DAV:   6    -0.121905259813E+04    0.19466E-01   -0.15999E-01  2176   0.949E-01    0.114E+00
DAV:   7    -0.121904673642E+04    0.58617E-02   -0.30235E-02  1800   0.473E-01    0.761E-01
DAV:   8    -0.121904469982E+04    0.20366E-02   -0.97116E-03  1896   0.279E-01    0.418E-01
DAV:   9    -0.121904328254E+04    0.14173E-02   -0.61113E-03  2056   0.347E-01    0.127E-01
DAV:  10    -0.121904289215E+04    0.39039E-03   -0.44595E-03  2016   0.237E-01    0.835E-02
DAV:  11    -0.121904293547E+04   -0.43315E-04   -0.75935E-04  1248   0.726E-02
   1 F= -.12190429E+04 E0= -.12190429E+04  d E =-.105748E-58  mag=     6.0000

  free  energy   TOTEN  =     -1219.04293547 eV
  energy  without entropy=    -1219.04293547  energy(sigma->0) =    -1219.04293547
```

At this charge every ion could keep its nominal one. It started from PET-MAD's structure, slightly shaken. In 13 steps F fell by 0.11 eV, E0 ended at −1219.0429 eV, and the largest force ended at 0.077 eV/Å. The cell's moment is 6.00 μB, against 6.00 without the defect. The relaxation and the second sampling of k took 46 min of wall time on 16 CPU cores.

Its atoms are C 1, F 2 to 73, Na 74 to 81, Si 82 to 83, Mn 84 to 85, Se 86 to 88, Pt 89 to 92 and Pb 93 to 100. These are the relaxed atoms nearest to the defect, and any others that moved far, with the moments that VASP found in their spheres.

| Atom | From the defect (Å) | Offset x, y, z (Å) | Moved (Å) | Moment (μB) |
|---|---|---|---|---|
| Se86 (the defect's) | 0.00 | 0.00 0.00 0.00 | 0.94 | 0.00 |
| F33 | 1.72 | 0.03 1.72 −0.11 | 0.43 | 0.00 |
| F6 | 1.74 | −1.07 −0.09 −1.37 | 0.76 | 0.00 |
| F67 | 1.81 | −1.40 0.24 1.12 | 0.59 | 0.00 |
| F8 | 1.86 | 1.45 0.04 −1.16 | 0.93 | 0.00 |
| F71 | 2.37 | 1.67 0.45 1.61 | 0.17 | 0.00 |
| F53 | 2.82 | 0.99 −2.38 1.15 | 0.04 | 0.00 |
| F55 | 2.92 | −1.50 −2.44 0.59 | 0.06 | 0.00 |
| F62 | 3.29 | 0.58 −2.64 −1.88 | 0.02 | 0.00 |
| Na78 | 3.59 | −1.94 −1.32 2.72 | 0.11 | 0.00 |
| F39 | 3.66 | −0.28 −0.13 3.64 | 0.07 | 0.00 |
| F73 | 3.67 | 2.63 2.55 0.23 | 0.14 | 0.00 |
| F16 | 3.81 | 1.11 2.24 −2.88 | 0.13 | 0.00 |
| F13 | 3.94 | 3.87 0.52 0.53 | 0.07 | 0.00 |

VASP's levels round the last filled one were these, in eV.

```
 spin component 1
 k-point     1 :       0.2300    0.2700   -0.3750
  band No.  band energies     occupation
    382      -0.2394      1.00000
    383      -0.2105      1.00000
    384      -0.1901      1.00000
    385      -0.1696      1.00000
    386      -0.1508      1.00000
    387      -0.1331      1.00000
    388       2.0324      0.00000
    389       2.0770      0.00000
    390       2.1883      0.00000
    391       2.2318      0.00000
    392       2.7520      0.00000
    393       2.7850      0.00000
 spin component 2
 k-point     1 :       0.2300    0.2700   -0.3750
  band No.  band energies     occupation
    376      -0.2427      1.00000
    377      -0.2115      1.00000
    378      -0.1962      1.00000
    379      -0.1724      1.00000
    380      -0.1548      1.00000
    381      -0.1329      1.00000
    382       2.7345      0.00000
    383       2.7621      0.00000
    384       2.9357      0.00000
    385       2.9412      0.00000
    386       3.1147      0.00000
    387       3.1540      0.00000
```

The mean potential at the atoms differs from the perfect cell's so that −0.138 eV is added to each, and the perfect cell's highest filled level, −0.242 eV, is taken away. The shares are from VASP's projections on the atoms.

| Spin | Band | Level (eV) | Filling | Atoms spanned | Largest shares |
|---|---|---|---|---|---|
| up | 387 | −0.03 | 1.00 | 6 | Pt92 36%, Pt89 15%, F36 8% |
| up | 388 | 2.14 | 0.00 | 2.2 | Mn84 66%, F7 11%, F45 10% |
| down | 381 | −0.03 | 1.00 | 6.4 | Pt92 35%, Pt89 13%, F36 8% |
| down | 382 | 2.84 | 0.00 | 3 | Pt91 55%, F38 9%, F55 8% |

E_defect − E_perfect = −1219.0429 − (−1215.3589) = −3.684 eV.

With the second sampling of k the same atoms gave this.

```
   1 F= -.12189567E+04 E0= -.12189567E+04  d E =-.332570E-62  mag=     6.0001
```

There the difference is −1218.9567 − (−1215.2737) = −3.683 eV. The error bar is √(0.001² + 0.002²), which is rounded to 0.01 eV.

Against the pure elements, with E_F = 0, E_f = −3.684 + (−9.865) − (−14.159) = 0.61 ± 0.01 eV. It becomes 0.61 + (−3.22) − (−2.69) = 0.08 eV when fixed by the rival phases.

##### Charge −1

VASP printed this energy after each step of the relaxation, in eV, and then these last iterations.

```
   1 F= -.12016394E+04 E0= -.12016374E+04  d E =-.393864E-02  mag=     8.9541
   1 F= -.12112782E+04 E0= -.12112712E+04  d E =-.121128E+04  mag=     8.0790
   2 F= -.12139601E+04 E0= -.12139542E+04  d E =-.121396E+04  mag=     7.0270
   3 F= -.12147130E+04 E0= -.12147074E+04  d E =-.121471E+04  mag=     7.0000
   4 F= -.12154839E+04 E0= -.12154782E+04  d E =-.121548E+04  mag=     7.0000
   5 F= -.12156806E+04 E0= -.12156750E+04  d E =-.121568E+04  mag=     7.0000
   6 F= -.12159189E+04 E0= -.12159134E+04  d E =-.121592E+04  mag=     7.0000
   7 F= -.12143467E+04 E0= -.12143415E+04  d E =-.121435E+04  mag=     7.0000
   8 F= -.12113294E+04 E0= -.12113270E+04  d E =-.121133E+04  mag=     7.0000
   9 F= -.12152851E+04 E0= -.12152820E+04  d E =-.121529E+04  mag=     7.0000
  10 F= -.12152385E+04 E0= -.12152385E+04  d E =-.121524E+04  mag=     7.0000
  11 F= -.12156733E+04 E0= -.12156729E+04  d E =-.121567E+04  mag=     7.0000
  12 F= -.12160407E+04 E0= -.12160407E+04  d E =-.121604E+04  mag=     7.0000
  13 F= -.12163808E+04 E0= -.12163808E+04  d E =-.121638E+04  mag=     7.0000
  14 F= -.12165429E+04 E0= -.12165429E+04  d E =-.121654E+04  mag=     7.0000
  15 F= -.12166693E+04 E0= -.12166693E+04  d E =-.121667E+04  mag=     7.0000
  16 F= -.12167611E+04 E0= -.12167611E+04  d E =-.121676E+04  mag=     7.0000
  17 F= -.12168218E+04 E0= -.12168218E+04  d E =-.121682E+04  mag=     7.0000
  18 F= -.12168925E+04 E0= -.12168925E+04  d E =-.121689E+04  mag=     7.0000
  19 F= -.12170032E+04 E0= -.12170032E+04  d E =-.121700E+04  mag=     7.0000
  20 F= -.12170766E+04 E0= -.12170766E+04  d E =-.121708E+04  mag=     7.0000
  21 F= -.12171661E+04 E0= -.12171661E+04  d E =-.121717E+04  mag=     7.0000
  22 F= -.12172391E+04 E0= -.12172391E+04  d E =-.121724E+04  mag=     7.0000
  23 F= -.12173007E+04 E0= -.12173007E+04  d E =-.121730E+04  mag=     7.0000
  24 F= -.12173391E+04 E0= -.12173391E+04  d E =-.121734E+04  mag=     7.0000
  25 F= -.12173690E+04 E0= -.12173690E+04  d E =-.121737E+04  mag=     7.0000
  26 F= -.12173712E+04 E0= -.12173712E+04  d E =-.121737E+04  mag=     7.0000
  27 F= -.12174122E+04 E0= -.12174122E+04  d E =-.121741E+04  mag=     7.0000
  28 F= -.12174278E+04 E0= -.12174278E+04  d E =-.121743E+04  mag=     7.0000
  29 F= -.12174506E+04 E0= -.12174506E+04  d E =-.121745E+04  mag=     7.0000
  30 F= -.12174655E+04 E0= -.12174655E+04  d E =-.121747E+04  mag=     7.0000
  31 F= -.12174791E+04 E0= -.12174791E+04  d E =-.121748E+04  mag=     7.0000
  32 F= -.12174667E+04 E0= -.12174667E+04  d E =-.121747E+04  mag=     7.0000
  33 F= -.12175038E+04 E0= -.12175038E+04  d E =-.121750E+04  mag=     7.0000
  34 F= -.12175158E+04 E0= -.12175158E+04  d E =-.121752E+04  mag=     7.0000
  35 F= -.12175290E+04 E0= -.12175290E+04  d E =-.121753E+04  mag=     7.0000
  36 F= -.12175430E+04 E0= -.12175430E+04  d E =-.121754E+04  mag=     7.0000
  37 F= -.12175522E+04 E0= -.12175522E+04  d E =-.121755E+04  mag=     7.0000
  38 F= -.12175567E+04 E0= -.12175567E+04  d E =-.121756E+04  mag=     7.0000
  39 F= -.12175613E+04 E0= -.12175613E+04  d E =-.121756E+04  mag=     7.0000
  40 F= -.12174169E+04 E0= -.12174169E+04  d E =-.121742E+04  mag=     7.0000
  41 F= -.12175643E+04 E0= -.12175643E+04  d E =-.121756E+04  mag=     7.0000
  42 F= -.12174529E+04 E0= -.12174529E+04  d E =-.121745E+04  mag=     7.0000
  43 F= -.12175649E+04 E0= -.12175649E+04  d E =-.121756E+04  mag=     7.0000
  44 F= -.12175129E+04 E0= -.12175129E+04  d E =-.121751E+04  mag=     7.0000
  45 F= -.12175672E+04 E0= -.12175672E+04  d E =-.121757E+04  mag=     7.0000
  46 F= -.12175519E+04 E0= -.12175519E+04  d E =-.121755E+04  mag=     7.0000
   1 F= -.12175529E+04 E0= -.12175529E+04  d E =-.315030E-16  mag=     7.0000

       N       E                     dE             d eps       ncg     rms          rms(c)
DAV:   1    -0.121755294282E+04   -0.12176E+04   -0.20060E-04   832   0.406E-02    0.222E-02
DAV:   2    -0.121755294668E+04   -0.38562E-05   -0.49560E-05   824   0.218E-02    0.209E-02
DAV:   3    -0.121755294747E+04   -0.79082E-06   -0.16213E-05   824   0.115E-02
   1 F= -.12175529E+04 E0= -.12175529E+04  d E =-.315030E-16  mag=     7.0000

  free  energy   TOTEN  =     -1217.55294747 eV
  energy  without entropy=    -1217.55294747  energy(sigma->0) =    -1217.55294747
```

It has 1 electron more than the nominal charges would give. It started from the perfect crystal's positions, with the bonds round one or two ions bent to hold the extra charge, slightly shaken. In 48 steps F fell by 15.91 eV, E0 ended at −1217.5530 eV, and the largest force ended at 0.217 eV/Å. The cell's moment is 7.00 μB, against 6.00 without the defect. The relaxation and the second sampling of k took 285 min of wall time on 16 CPU cores.

Its atoms are C 1, F 2 to 73, Na 74 to 81, Si 82 to 83, Mn 84 to 85, Se 86 to 88, Pt 89 to 92 and Pb 93 to 100. These are the relaxed atoms nearest to the defect, and any others that moved far, with the moments that VASP found in their spheres.

| Atom | From the defect (Å) | Offset x, y, z (Å) | Moved (Å) | Moment (μB) |
|---|---|---|---|---|
| Se86 (the defect's) | 0.00 | 0.00 0.00 0.00 | 0.73 | 0.00 |
| F33 | 1.71 | 0.82 1.49 0.15 | 0.26 | 0.00 |
| F8 | 1.71 | 1.35 −0.80 −0.67 | 0.56 | 0.00 |
| F67 | 1.81 | 0.59 −0.43 1.66 | 0.86 | 0.00 |
| F6 | 1.85 | −0.44 0.50 −1.73 | 0.71 | 0.00 |
| F47 | 2.70 | −1.64 1.76 1.22 | 0.34 | 0.00 |
| F55 | 2.86 | −0.42 −2.76 0.65 | 0.22 | 0.00 |
| F49 | 2.94 | −2.88 −0.12 0.58 | 0.35 | 0.00 |
| F24 | 3.28 | −2.26 −2.11 −1.11 | 0.17 | 0.00 |
| Na78 | 3.53 | −0.75 −1.94 2.85 | 0.14 | 0.00 |
| F71 | 3.59 | 3.30 −0.16 1.41 | 0.50 | 0.00 |
| F53 | 3.80 | 2.17 −2.94 1.03 | 0.22 | 0.00 |
| F16 | 3.81 | 2.19 1.55 −2.71 | 0.08 | 0.00 |
| F50 | 3.83 | −2.43 −0.18 2.96 | 0.14 | 0.00 |
| F39 | 4.24 | 0.45 −0.63 4.17 | 0.58 | 0.00 |
| F5 | 4.46 | −1.57 1.56 −3.87 | 0.39 | 0.00 |
| F13 | 5.49 | 5.46 0.31 0.56 | 0.50 | 0.00 |
| F54 | 5.77 | −0.19 1.20 5.64 | 0.54 | 0.00 |
| F45 | 5.89 | −0.98 4.75 3.35 | 0.30 | 0.05 |
| Mn84 | 6.42 | −2.85 4.12 4.02 | 0.11 | 3.81 |
| F59 | 6.53 | 1.29 −0.51 6.38 | 0.39 | 0.00 |
| F41 | 6.57 | 2.18 1.64 5.98 | 0.50 | 0.00 |
| F11 | 6.59 | 5.95 2.36 1.59 | 0.34 | 0.00 |
| F42 | 7.59 | 7.48 −0.19 −1.26 | 0.33 | 0.00 |

VASP's levels round the last filled one were these, in eV.

```
 spin component 1
 k-point     1 :       0.2300    0.2700   -0.3750
  band No.  band energies     occupation
    383      -0.2109      1.00000
    384      -0.1846      1.00000
    385      -0.1656      1.00000
    386      -0.1361      1.00000
    387      -0.0295      1.00000
    388       0.6884      1.00000
    389       2.0036      0.00000
    390       2.1087      0.00000
    391       2.5861      0.00000
    392       2.7890      0.00000
    393       2.8657      0.00000
    394       2.9337      0.00000
 spin component 2
 k-point     1 :       0.2300    0.2700   -0.3750
  band No.  band energies     occupation
    376      -0.2634      1.00000
    377      -0.2098      1.00000
    378      -0.1928      1.00000
    379      -0.1696      1.00000
    380      -0.1404      1.00000
    381      -0.0429      1.00000
    382       2.5650      0.00000
    383       2.8293      0.00000
    384       2.8714      0.00000
    385       2.9644      0.00000
    386       2.9793      0.00000
    387       3.1145      0.00000
```

The mean potential at the atoms differs from the perfect cell's so that −0.194 eV is added to each, and the perfect cell's highest filled level, −0.242 eV, is taken away. The shares are from VASP's projections on the atoms.

| Spin | Band | Level (eV) | Filling | Atoms spanned | Largest shares |
|---|---|---|---|---|---|
| up | 388 | 0.74 | 1.00 | 2.9 | Mn84 55%, F7 16%, F45 13% |
| up | 389 | 2.05 | 0.00 | 2.2 | Mn85 66%, F43 12%, F9 10% |
| down | 381 | 0.00 | 1.00 | 12 | Pb98 15%, F53 14%, Pt90 11% |
| down | 382 | 2.61 | 0.00 | 2.6 | Pt91 60%, F55 10%, F38 8% |

The extra carrier sits on Mn84, 6.4 Å away, so this state is a polaron at a distance from the defect, and a nearer ion might bind it more strongly.

VASP's potentials at the atoms were these, in eV.

```
       1 -61.8025       2 -82.4884       3 -82.5402       4 -82.6588       5 -82.4877
       6 -82.7957       7 -80.8888       8 -84.1727       9 -82.4687      10 -82.6355
      11 -82.3134      12 -82.6283      13 -83.6379      14 -82.6327      15 -81.0051
      16 -81.0190      17 -81.2202      18 -82.2019      19 -82.7445      20 -82.4692
      21 -82.2338      22 -81.3330      23 -82.0780      24 -82.2082      25 -81.6585
      26 -82.4286      27 -82.0117      28 -81.7479      29 -82.0788      30 -82.5745
      31 -84.7439      32 -81.4208      33 -84.2036      34 -82.4095      35 -82.6512
      36 -81.9098      37 -82.9260      38 -82.8511      39 -82.0783      40 -82.8760
      41 -82.5126      42 -84.6697      43 -82.4558      44 -84.7246      45 -81.0381
      46 -82.4272      47 -82.7640      48 -82.6349      49 -83.7455      50 -82.5232
      51 -81.0366      52 -81.1638      53 -80.8836      54 -82.4815      55 -82.9628
      56 -82.9565      57 -82.3079      58 -82.2789      59 -82.1205      60 -81.8092
      61 -82.4045      62 -82.4346      63 -81.7560      64 -81.7980      65 -82.2143
      66 -81.7881      67 -82.9482      68 -82.2749      69 -84.6927      70 -82.6646
      71 -82.4684      72 -82.0091      73 -82.7985      74 -51.0988      75 -50.6435
      76 -50.3632      77 -50.4718      78 -50.8040      79 -50.5365      80 -50.2940
      81 -50.4759      82 -91.4160      83 -91.4005      84 -78.9957      85 -81.5275
      86 -65.6320      87 -65.0894      88 -65.2066      89 -79.8548      90 -79.8982
      91 -80.1847      92 -79.9432      93-100.9888      94-101.1551      95-101.3777
      96-100.8950      97-101.3267      98-100.6045      99-101.2930     100-101.2593
```

Mn84, 6.4 Å away, lies 2.4 V from the far atoms' median, and its moment has gone from 2.92 to 3.81 μB, so it holds a carrier. So the alignment leaves out F7, F22, F25, F32, Mn84, F45 and F66. F7, 6.2 Å away, lies 1.5 V from the far atoms' median. So the alignment leaves out Na76.

The point-charge model gives +0.195 eV for the images. Beyond 5.07 Å the 55 remaining far atoms' potentials differ from the model's by −0.127 V, with a scatter of 0.122 V. So E_corr = 0.195 − (−1)(−0.127) = +0.068 eV.

E_defect − E_perfect = −1217.5530 − (−1215.3589) = −2.194 eV.

With the second sampling of k the same atoms gave this.

```
   1 F= -.12174705E+04 E0= -.12174705E+04  d E =-.132585E-11  mag=     7.0000
```

There the difference is −1217.4705 − (−1215.2737) = −2.197 eV. The error bar is √(0.003² + 0.122² + 0.020²), which is rounded to 0.13 eV.

Against the pure elements, with E_F = 0, E_f = −2.194 + (0.068) + (−9.865) − (−14.159) + (−1)(−0.234) = 2.40 ± 0.13 eV. It becomes 2.40 + (−3.22) − (−2.69) = 1.87 eV when fixed by the rival phases.

##### Its transition levels

Its lowest states cross where E_F = (0.61 − (0.44))/2 = 0.09 eV, from +2 to 0 and E_F = (2.40 − (0.61))/1 = 1.79 eV, from 0 to −1.

#### The F vacancy, on site F14

##### Charge +1

VASP printed this energy after each step of the relaxation, in eV, and then these last iterations.

```
   1 F= -.12103240E+04 E0= -.12103240E+04  d E =-.522989E-53  mag=     6.0000
   1 F= -.12110092E+04 E0= -.12110092E+04  d E =-.121101E+04  mag=     6.0001
   2 F= -.12111846E+04 E0= -.12111846E+04  d E =-.121118E+04  mag=     6.0002
   3 F= -.12112165E+04 E0= -.12112165E+04  d E =-.121122E+04  mag=     5.9997
   4 F= -.12112681E+04 E0= -.12112681E+04  d E =-.121127E+04  mag=     5.9997
   5 F= -.12112871E+04 E0= -.12112871E+04  d E =-.121129E+04  mag=     6.0001
   6 F= -.12113047E+04 E0= -.12113047E+04  d E =-.121130E+04  mag=     6.0000
   7 F= -.12113118E+04 E0= -.12113118E+04  d E =-.121131E+04  mag=     6.0001
   8 F= -.12113187E+04 E0= -.12113187E+04  d E =-.121132E+04  mag=     6.0001
   9 F= -.12113243E+04 E0= -.12113243E+04  d E =-.121132E+04  mag=     5.9998
  10 F= -.12113276E+04 E0= -.12113276E+04  d E =-.121133E+04  mag=     6.0001
  11 F= -.12113294E+04 E0= -.12113294E+04  d E =-.121133E+04  mag=     5.9998
  12 F= -.12113320E+04 E0= -.12113320E+04  d E =-.121133E+04  mag=     5.9999
  13 F= -.12113339E+04 E0= -.12113339E+04  d E =-.121133E+04  mag=     6.0000
  14 F= -.12113355E+04 E0= -.12113355E+04  d E =-.121134E+04  mag=     6.0000
  15 F= -.12113366E+04 E0= -.12113366E+04  d E =-.121134E+04  mag=     6.0003
  16 F= -.12113371E+04 E0= -.12113371E+04  d E =-.121134E+04  mag=     6.0001
  17 F= -.12113379E+04 E0= -.12113379E+04  d E =-.121134E+04  mag=     6.0000
  18 F= -.12113401E+04 E0= -.12113401E+04  d E =-.121134E+04  mag=     6.0000
  19 F= -.12113382E+04 E0= -.12113382E+04  d E =-.121134E+04  mag=     6.0000
  20 F= -.12113411E+04 E0= -.12113411E+04  d E =-.121134E+04  mag=     6.0000
   1 F= -.12113414E+04 E0= -.12113414E+04  d E =-.385281E-29  mag=     6.0000

       N       E                     dE             d eps       ncg     rms          rms(c)
...
DAV:   6    -0.121134884946E+04    0.25279E-02   -0.16587E-02  2192   0.279E-01    0.577E-01
DAV:   7    -0.121134490392E+04    0.39455E-02   -0.99849E-03  1680   0.305E-01    0.300E-01
DAV:   8    -0.121134365279E+04    0.12511E-02   -0.50653E-03  2184   0.228E-01    0.162E-01
DAV:   9    -0.121134210743E+04    0.15454E-02   -0.19045E-03  1768   0.283E-01    0.808E-02
DAV:  10    -0.121134155921E+04    0.54822E-03   -0.31345E-03  2008   0.220E-01    0.829E-02
DAV:  11    -0.121134141954E+04    0.13967E-03   -0.90021E-04  1352   0.967E-02
   1 F= -.12113414E+04 E0= -.12113414E+04  d E =-.385281E-29  mag=     6.0000

  free  energy   TOTEN  =     -1211.34141954 eV
  energy  without entropy=    -1211.34141954  energy(sigma->0) =    -1211.34141954
```

At this charge every ion could keep its nominal one. It started from the perfect crystal's positions, slightly shaken. In 22 steps F fell by 1.02 eV, E0 ended at −1211.3414 eV, and the largest force ended at 0.110 eV/Å. The cell's moment is 6.00 μB, against 6.00 without the defect. The relaxation and the second sampling of k took 63 min of wall time on 16 CPU cores.

Its atoms are C 1 to 2, F 3 to 73, Na 74 to 81, Si 82 to 83, Mn 84 to 85, Se 86 to 87, Pt 88 to 91 and Pb 92 to 99. These are the relaxed atoms nearest to the defect, and any others that moved far, with the moments that VASP found in their spheres.

| Atom | From the defect (Å) | Offset x, y, z (Å) | Moved (Å) | Moment (μB) |
|---|---|---|---|---|
| F6 | 2.33 | 0.61 −1.19 −1.91 | 0.36 | 0.00 |
| F37 | 2.50 | −1.74 −0.76 1.62 | 0.29 | 0.00 |
| Pb95 | 2.69 | −0.80 2.04 1.55 | 0.19 | 0.00 |
| F36 | 2.72 | −0.22 1.60 −2.19 | 0.15 | 0.00 |
| F20 | 2.78 | 1.61 1.96 1.12 | 0.06 | 0.00 |
| Pb92 | 2.79 | 2.43 0.53 −1.26 | 0.29 | 0.00 |
| F47 | 2.95 | 0.50 −0.69 2.82 | 0.20 | 0.00 |
| Pb94 | 3.04 | −1.66 −2.50 −0.49 | 0.72 | 0.00 |
| F7 | 3.17 | 1.74 −2.62 0.34 | 0.03 | 0.00 |
| F33 | 3.42 | 2.92 −1.11 1.38 | 0.08 | 0.00 |
| F49 | 3.50 | −0.48 −2.75 2.11 | 0.11 | 0.00 |
| F62 | 3.61 | −0.34 3.59 −0.21 | 0.19 | 0.00 |
| Se87 | 3.70 | −1.05 −1.52 3.20 | 0.15 | 0.00 |
| F18 | 3.78 | −1.39 −2.01 −2.89 | 0.22 | 0.00 |
| F52 | 3.96 | −3.55 −1.36 −1.11 | 0.33 | 0.00 |
| F28 | 4.42 | 0.24 −0.97 −4.31 | 0.31 | 0.00 |
| F21 | 4.69 | 1.93 −2.47 −3.48 | 0.30 | 0.00 |

VASP's levels round the last filled one were these, in eV.

```
 spin component 1
 k-point     1 :       0.2300    0.2700   -0.3750
  band No.  band energies     occupation
    377      -0.3892      1.00000
    378      -0.3688      1.00000
    379      -0.3474      1.00000
    380      -0.3286      1.00000
    381      -0.2877      1.00000
    382      -0.2290      1.00000
    383       1.7688      0.00000
    384       1.9847      0.00000
    385       2.0249      0.00000
    386       2.1674      0.00000
    387       2.6079      0.00000
    388       2.6450      0.00000
 spin component 2
 k-point     1 :       0.2300    0.2700   -0.3750
  band No.  band energies     occupation
    371      -0.3946      1.00000
    372      -0.3708      1.00000
    373      -0.3487      1.00000
    374      -0.3333      1.00000
    375      -0.2889      1.00000
    376      -0.2310      1.00000
    377       2.5885      0.00000
    378       2.6154      0.00000
    379       2.8054      0.00000
    380       2.8348      0.00000
    381       2.8452      0.00000
    382       2.8974      0.00000
```

The mean potential at the atoms differs from the perfect cell's so that +0.032 eV is added to each, and the perfect cell's highest filled level, −0.242 eV, is taken away. The shares are from VASP's projections on the atoms.

| Spin | Band | Level (eV) | Filling | Atoms spanned | Largest shares |
|---|---|---|---|---|---|
| up | 382 | 0.04 | 1.00 | 3.9 | Pt88 46%, F60 13%, F63 12% |
| up | 383 | 2.04 | 0.00 | 2.2 | Mn84 65%, F8 8%, F45 8% |
| down | 376 | 0.04 | 1.00 | 3.8 | Pt88 46%, F60 13%, F63 12% |
| down | 377 | 2.86 | 0.00 | 3 | Pt90 55%, F38 8%, F55 8% |

VASP's potentials at the atoms were these, in eV.

```
       1 -61.6572       2 -61.9326       3 -82.9503       4 -82.3805       5 -82.7918
       6 -82.3843       7 -84.6007       8 -82.6719       9 -84.5648      10 -82.4372
      11 -82.5390      12 -82.5207      13 -82.7272      14 -83.6477      15 -82.4568
      16 -81.4784      17 -81.1390      18 -82.6140      19 -82.7478      20 -82.7797
      21 -82.3813      22 -82.3422      23 -82.3388      24 -82.2080      25 -82.6550
      26 -82.5660      27 -82.0463      28 -81.8739      29 -82.9101      30 -82.3779
      31 -84.8704      32 -82.6036      33 -84.5720      34 -82.5737      35 -82.3094
      36 -82.0960      37 -82.8459      38 -82.8873      39 -82.4505      40 -82.8402
      41 -82.6013      42 -84.8532      43 -82.4104      44 -84.8997      45 -82.5576
      46 -82.6489      47 -82.6441      48 -82.6767      49 -83.7469      50 -82.6198
      51 -81.2091      52 -81.2133      53 -81.5077      54 -82.4245      55 -83.0168
      56 -82.9062      57 -82.4599      58 -82.1753      59 -82.1315      60 -81.8042
      61 -82.3726      62 -82.5916      63 -81.8393      64 -81.8068      65 -82.1470
      66 -82.5178      67 -84.6044      68 -82.2004      69 -84.7989      70 -82.5678
      71 -82.3553      72 -82.2413      73 -82.8604      74 -51.1228      75 -50.6318
      76 -50.5427      77 -50.4051      78 -51.0791      79 -50.5686      80 -50.5077
      81 -50.3835      82 -91.5182      83 -91.4516      84 -81.6822      85 -81.4607
      86 -65.0388      87 -65.1101      88 -79.9932      89 -80.1135      90 -80.1415
      91 -79.9695      92-101.6438      93-101.1170      94-101.8175      95-101.4235
      96-101.4064      97-101.0749      98-101.5131      99-101.1423
```

The point-charge model gives +0.195 eV for the images. Beyond 5.07 Å the 60 far atoms' potentials differ from the model's by +0.093 V, with a scatter of 0.122 V. So E_corr = 0.195 − (+1)(0.093) = +0.102 eV.

E_defect − E_perfect = −1211.3414 − (−1215.3589) = 4.017 eV.

With the second sampling of k the same atoms gave this.

```
   1 F= -.12112597E+04 E0= -.12112597E+04  d E =-.218849E-11  mag=     6.0002
```

There the difference is −1211.2597 − (−1215.2737) = 4.014 eV. The error bar is √(0.003² + 0.122² + 0.001²), which is rounded to 0.12 eV.

Against the pure elements, with E_F = 0, E_f = 4.017 + (0.102) + (−2.857) + (+1)(−0.234) = 1.03 ± 0.12 eV. It becomes 1.03 + (−1.53) = −0.51 eV when fixed by the rival phases.

##### Charge 0

VASP printed this energy after each step of the relaxation, in eV, and then these last iterations.

```
   1 F= -.12094166E+04 E0= -.12094123E+04  d E =-.856904E-02  mag=     7.0000
   1 F= -.12097826E+04 E0= -.12097799E+04  d E =-.120978E+04  mag=     7.0000
   2 F= -.12091251E+04 E0= -.12091251E+04  d E =-.120913E+04  mag=     7.0000
   3 F= -.12098195E+04 E0= -.12098195E+04  d E =-.120982E+04  mag=     7.0000
   4 F= -.12099154E+04 E0= -.12099154E+04  d E =-.120992E+04  mag=     7.0000
   5 F= -.12099872E+04 E0= -.12099872E+04  d E =-.120999E+04  mag=     7.0000
   6 F= -.12100354E+04 E0= -.12100354E+04  d E =-.121004E+04  mag=     7.0000
   7 F= -.12100668E+04 E0= -.12100668E+04  d E =-.121007E+04  mag=     7.0000
   8 F= -.12100865E+04 E0= -.12100865E+04  d E =-.121009E+04  mag=     7.0000
   9 F= -.12101008E+04 E0= -.12101008E+04  d E =-.121010E+04  mag=     7.0000
  10 F= -.12101074E+04 E0= -.12101074E+04  d E =-.121011E+04  mag=     7.0000
  11 F= -.12100944E+04 E0= -.12100944E+04  d E =-.121009E+04  mag=     7.0000
  12 F= -.12101142E+04 E0= -.12101142E+04  d E =-.121011E+04  mag=     7.0000
  13 F= -.12101176E+04 E0= -.12101176E+04  d E =-.121012E+04  mag=     7.0000
  14 F= -.12101245E+04 E0= -.12101245E+04  d E =-.121012E+04  mag=     7.0000
  15 F= -.12101282E+04 E0= -.12101282E+04  d E =-.121013E+04  mag=     7.0000
  16 F= -.12101313E+04 E0= -.12101313E+04  d E =-.121013E+04  mag=     7.0000
  17 F= -.12099690E+04 E0= -.12099690E+04  d E =-.120997E+04  mag=     7.0000
  18 F= -.12101326E+04 E0= -.12101326E+04  d E =-.121013E+04  mag=     7.0000
  19 F= -.12100187E+04 E0= -.12100187E+04  d E =-.121002E+04  mag=     7.0000
  20 F= -.12101303E+04 E0= -.12101303E+04  d E =-.121013E+04  mag=     7.0000
  21 F= -.12100827E+04 E0= -.12100827E+04  d E =-.121008E+04  mag=     7.0000
  22 F= -.12101315E+04 E0= -.12101315E+04  d E =-.121013E+04  mag=     7.0000
   1 F= -.12101326E+04 E0= -.12101326E+04  d E =-.381044E-58  mag=     7.0000

       N       E                     dE             d eps       ncg     rms          rms(c)
DAV:   1    -0.121013264390E+04   -0.12101E+04   -0.99337E-05   824   0.227E-02    0.148E-02
DAV:   2    -0.121013264433E+04   -0.43065E-06   -0.13404E-05   816   0.118E-02    0.131E-02
DAV:   3    -0.121013264477E+04   -0.44065E-06   -0.44531E-06   816   0.614E-03
   1 F= -.12101326E+04 E0= -.12101326E+04  d E =-.381044E-58  mag=     7.0000

  free  energy   TOTEN  =     -1210.13264477 eV
  energy  without entropy=    -1210.13264477  energy(sigma->0) =    -1210.13264477
```

It has 1 electron more than the nominal charges would give. It started from PET-MAD's structure, with the bonds round one or two ions bent to hold the extra charge, slightly shaken. In 24 steps F fell by 0.72 eV, E0 ended at −1210.1326 eV, and the largest force ended at 0.268 eV/Å. The cell's moment is 7.00 μB, against 6.00 without the defect. The relaxation and the second sampling of k took 131 min of wall time on 16 CPU cores.

Its atoms are C 1 to 2, F 3 to 73, Na 74 to 81, Si 82 to 83, Mn 84 to 85, Se 86 to 87, Pt 88 to 91 and Pb 92 to 99. These are the relaxed atoms nearest to the defect, and any others that moved far, with the moments that VASP found in their spheres.

| Atom | From the defect (Å) | Offset x, y, z (Å) | Moved (Å) | Moment (μB) |
|---|---|---|---|---|
| F6 | 2.31 | 0.59 −1.21 −1.87 | 0.40 | 0.00 |
| F37 | 2.46 | −1.74 −0.75 1.58 | 0.33 | 0.00 |
| F36 | 2.64 | −0.10 1.57 −2.12 | 0.27 | 0.00 |
| Pb95 | 2.69 | −0.82 2.04 1.54 | 0.20 | 0.00 |
| F20 | 2.73 | 1.59 1.91 1.12 | 0.10 | 0.00 |
| Pb92 | 2.78 | 2.40 0.57 −1.28 | 0.29 | 0.00 |
| F47 | 2.88 | 0.52 −0.62 2.77 | 0.24 | 0.00 |
| Pb94 | 3.06 | −1.66 −2.52 −0.50 | 0.73 | 0.00 |
| F7 | 3.16 | 1.78 −2.58 0.36 | 0.09 | 0.00 |
| F49 | 3.43 | −0.41 −2.71 2.06 | 0.16 | 0.00 |
| F33 | 3.47 | 2.99 −1.09 1.38 | 0.14 | 0.00 |
| F62 | 3.61 | −0.26 3.60 −0.19 | 0.27 | 0.00 |
| Se87 | 3.66 | −1.03 −1.51 3.17 | 0.20 | 0.00 |
| F18 | 3.78 | −1.39 −2.01 −2.88 | 0.23 | 0.00 |
| F52 | 4.01 | −3.57 −1.43 −1.16 | 0.39 | 0.00 |
| F28 | 4.38 | 0.25 −0.95 −4.27 | 0.35 | 0.00 |
| F21 | 4.66 | 1.92 −2.48 −3.45 | 0.33 | 0.00 |
| F10 | 5.68 | −1.89 2.03 −4.96 | 0.32 | 0.04 |
| Mn85 | 5.77 | −3.72 1.35 −4.20 | 0.07 | 3.81 |
| F43 | 6.57 | −5.56 0.78 −3.41 | 0.30 | 0.05 |

VASP's levels round the last filled one were these, in eV.

```
 spin component 1
 k-point     1 :       0.2300    0.2700   -0.3750
  band No.  band energies     occupation
    378      -0.4049      1.00000
    379      -0.3689      1.00000
    380      -0.3375      1.00000
    381      -0.2928      1.00000
    382      -0.2642      1.00000
    383       0.5649      1.00000
    384       1.6866      0.00000
    385       1.9121      0.00000
    386       2.5393      0.00000
    387       2.6276      0.00000
    388       2.7582      0.00000
    389       2.8132      0.00000
 spin component 2
 k-point     1 :       0.2300    0.2700   -0.3750
  band No.  band energies     occupation
    371      -0.4266      1.00000
    372      -0.4052      1.00000
    373      -0.3752      1.00000
    374      -0.3424      1.00000
    375      -0.3013      1.00000
    376      -0.2818      1.00000
    377       2.5202      0.00000
    378       2.6565      0.00000
    379       2.7666      0.00000
    380       2.8075      0.00000
    381       2.8383      0.00000
    382       2.8575      0.00000
```

The mean potential at the atoms differs from the perfect cell's so that −0.023 eV is added to each, and the perfect cell's highest filled level, −0.242 eV, is taken away. The shares are from VASP's projections on the atoms.

| Spin | Band | Level (eV) | Filling | Atoms spanned | Largest shares |
|---|---|---|---|---|---|
| up | 383 | 0.78 | 1.00 | 2.8 | Mn85 56%, F43 16%, F10 13% |
| up | 384 | 1.91 | 0.00 | 2.2 | Mn84 65%, F45 8%, F8 8% |
| down | 376 | −0.06 | 1.00 | 6.1 | Pt88 36%, F63 11%, F60 10% |
| down | 377 | 2.74 | 0.00 | 3 | Pt88 56%, F3 8%, F19 8% |

The extra carrier sits on Mn85, 5.8 Å away, so this state is a polaron at a distance from the defect, and a nearer ion might bind it more strongly.

E_defect − E_perfect = −1210.1326 − (−1215.3589) = 5.226 eV.

With the second sampling of k the same atoms gave this.

```
   1 F= -.12100520E+04 E0= -.12100520E+04  d E =-.933744E-39  mag=     7.0000
```

There the difference is −1210.0520 − (−1215.2737) = 5.222 eV. The error bar is √(0.005² + 0.006²), which is rounded to 0.01 eV.

Against the pure elements, with E_F = 0, E_f = 5.226 + (−2.857) = 2.37 ± 0.01 eV. It becomes 2.37 + (−1.53) = 0.84 eV when fixed by the rival phases.

##### Charge −1

VASP printed this energy after each step of the relaxation, in eV, and then these last iterations.

```
   1 F= -.12070158E+04 E0= -.12070158E+04  d E =-.408822E-17  mag=     8.0000
   1 F= -.12083987E+04 E0= -.12083987E+04  d E =-.120840E+04  mag=     8.0000
   2 F= -.12089383E+04 E0= -.12089383E+04  d E =-.120894E+04  mag=     8.0000
   3 F= -.12090082E+04 E0= -.12090082E+04  d E =-.120901E+04  mag=     8.0000
   4 F= -.12090914E+04 E0= -.12090914E+04  d E =-.120909E+04  mag=     8.0000
   5 F= -.12091124E+04 E0= -.12091124E+04  d E =-.120911E+04  mag=     8.0000
   6 F= -.12091322E+04 E0= -.12091322E+04  d E =-.120913E+04  mag=     8.0000
   7 F= -.12091484E+04 E0= -.12091484E+04  d E =-.120915E+04  mag=     8.0000
   8 F= -.12091548E+04 E0= -.12091548E+04  d E =-.120915E+04  mag=     8.0000
   9 F= -.12091612E+04 E0= -.12091612E+04  d E =-.120916E+04  mag=     8.0000
  10 F= -.12091700E+04 E0= -.12091700E+04  d E =-.120917E+04  mag=     8.0000
  11 F= -.12088332E+04 E0= -.12088332E+04  d E =-.120883E+04  mag=     8.0000
  12 F= -.12091743E+04 E0= -.12091743E+04  d E =-.120917E+04  mag=     8.0000
  13 F= -.12090818E+04 E0= -.12090818E+04  d E =-.120908E+04  mag=     8.0000
  14 F= -.12091770E+04 E0= -.12091770E+04  d E =-.120918E+04  mag=     8.0000
  15 F= -.12091752E+04 E0= -.12091752E+04  d E =-.120918E+04  mag=     8.0000
  16 F= -.12091868E+04 E0= -.12091868E+04  d E =-.120919E+04  mag=     8.0000
  17 F= -.12091692E+04 E0= -.12091692E+04  d E =-.120917E+04  mag=     8.0000
  18 F= -.12091953E+04 E0= -.12091953E+04  d E =-.120920E+04  mag=     8.0000
  19 F= -.12091951E+04 E0= -.12091951E+04  d E =-.120920E+04  mag=     8.0000
  20 F= -.12091873E+04 E0= -.12091873E+04  d E =-.120919E+04  mag=     8.0000
  21 F= -.12091960E+04 E0= -.12091960E+04  d E =-.120920E+04  mag=     8.0000
  22 F= -.12091770E+04 E0= -.12091770E+04  d E =-.120918E+04  mag=     8.0000
  23 F= -.12091990E+04 E0= -.12091990E+04  d E =-.120920E+04  mag=     8.0000
  24 F= -.12091967E+04 E0= -.12091967E+04  d E =-.120920E+04  mag=     8.0000
  25 F= -.12091843E+04 E0= -.12091843E+04  d E =-.120918E+04  mag=     8.0000
   1 F= -.12091851E+04 E0= -.12091851E+04  d E =-.259914E-55  mag=     8.0000

       N       E                     dE             d eps       ncg     rms          rms(c)
DAV:   1    -0.120918512531E+04   -0.12092E+04   -0.49257E-05   840   0.178E-02    0.154E-02
DAV:   2    -0.120918512628E+04   -0.97195E-06   -0.10310E-05   824   0.102E-02    0.143E-02
DAV:   3    -0.120918512608E+04    0.19830E-06   -0.38597E-06   816   0.511E-03
   1 F= -.12091851E+04 E0= -.12091851E+04  d E =-.259914E-55  mag=     8.0000

  free  energy   TOTEN  =     -1209.18512608 eV
  energy  without entropy=    -1209.18512608  energy(sigma->0) =    -1209.18512608
```

It has 2 electrons more than the nominal charges would give. It started from the perfect crystal's positions, with the bonds round one or two ions bent to hold the extra charge, slightly shaken. In 27 steps F fell by 2.17 eV, E0 ended at −1209.1851 eV, and the largest force ended at 0.799 eV/Å. The cell's moment is 8.00 μB, against 6.00 without the defect. The relaxation and the second sampling of k took 76 min of wall time on 16 CPU cores.

Its atoms are C 1 to 2, F 3 to 73, Na 74 to 81, Si 82 to 83, Mn 84 to 85, Se 86 to 87, Pt 88 to 91 and Pb 92 to 99. These are the relaxed atoms nearest to the defect, and any others that moved far, with the moments that VASP found in their spheres.

| Atom | From the defect (Å) | Offset x, y, z (Å) | Moved (Å) | Moment (μB) |
|---|---|---|---|---|
| F6 | 2.32 | 0.50 −1.21 −1.92 | 0.43 | 0.00 |
| F37 | 2.47 | −1.75 −0.77 1.57 | 0.32 | 0.00 |
| Pb95 | 2.62 | −0.76 1.97 1.56 | 0.11 | 0.00 |
| F36 | 2.66 | −0.25 1.62 −2.10 | 0.25 | 0.00 |
| F47 | 2.83 | 0.54 −0.69 2.69 | 0.32 | 0.00 |
| Pb92 | 2.84 | 2.44 0.57 −1.35 | 0.36 | 0.00 |
| F20 | 2.85 | 1.64 2.03 1.15 | 0.03 | 0.00 |
| Pb94 | 2.97 | −1.61 −2.44 −0.53 | 0.65 | 0.00 |
| F7 | 3.13 | 1.77 −2.56 0.34 | 0.08 | 0.00 |
| F49 | 3.47 | −0.49 −2.75 2.06 | 0.13 | 0.00 |
| F33 | 3.48 | 2.97 −1.11 1.44 | 0.09 | 0.00 |
| Se87 | 3.66 | −1.02 −1.51 3.17 | 0.20 | 0.00 |
| F62 | 3.67 | −0.39 3.65 −0.19 | 0.23 | 0.00 |
| C1 | 3.85 | 2.73 −2.41 1.27 | 0.08 | 0.00 |
| F52 | 3.94 | −3.51 −1.35 −1.16 | 0.31 | 0.00 |
| F28 | 4.46 | 0.19 −1.01 −4.34 | 0.30 | 0.00 |
| F21 | 4.64 | 1.92 −2.45 −3.44 | 0.35 | 0.00 |
| F10 | 5.60 | −1.84 2.05 −4.88 | 0.32 | 0.05 |
| Mn85 | 5.73 | −3.69 1.38 −4.17 | 0.09 | 3.81 |

VASP's levels round the last filled one were these, in eV.

```
 spin component 1
 k-point     1 :       0.2300    0.2700   -0.3750
  band No.  band energies     occupation
    379      -0.3525      1.00000
    380      -0.3233      1.00000
    381      -0.2908      1.00000
    382      -0.2768      1.00000
    383       0.3780      1.00000
    384       0.5050      1.00000
    385       2.5288      0.00000
    386       2.5857      0.00000
    387       2.6360      0.00000
    388       2.7333      0.00000
    389       2.7434      0.00000
    390       2.8155      0.00000
 spin component 2
 k-point     1 :       0.2300    0.2700   -0.3750
  band No.  band energies     occupation
    371      -0.4233      1.00000
    372      -0.3862      1.00000
    373      -0.3547      1.00000
    374      -0.3285      1.00000
    375      -0.3056      1.00000
    376      -0.2782      1.00000
    377       2.6031      0.00000
    378       2.6262      0.00000
    379       2.7320      0.00000
    380       2.7413      0.00000
    381       2.8396      0.00000
    382       2.8972      0.00000
```

The mean potential at the atoms differs from the perfect cell's so that −0.077 eV is added to each, and the perfect cell's highest filled level, −0.242 eV, is taken away. The shares are from VASP's projections on the atoms.

| Spin | Band | Level (eV) | Filling | Atoms spanned | Largest shares |
|---|---|---|---|---|---|
| up | 383 | 0.54 | 1.00 | 3 | Mn84 54%, F45 12%, F8 11% |
| up | 384 | 0.67 | 1.00 | 2.8 | Mn85 55%, F43 15%, F10 13% |
| up | 385 | 2.69 | 0.00 | 3.8 | Mn84 48%, Pt88 15%, F22 6% |
| down | 376 | −0.11 | 1.00 | 6 | Pt88 32%, Pt91 21%, F60 9% |
| down | 377 | 2.77 | 0.00 | 7.2 | Pt88 24%, Pt89 21%, Pt90 17% |

An extra carrier sits on Mn85, 5.7 Å away, so this state is a polaron at a distance from the defect, and a nearer ion might bind it more strongly.

VASP's potentials at the atoms were these, in eV.

```
       1 -61.8489       2 -62.1249       3 -82.8348       4 -82.4557       5 -82.8657
       6 -82.4754       7 -84.7929       8 -81.4794       9 -84.7482      10 -81.2357
      11 -82.6712      12 -82.5245      13 -82.8861      14 -83.7186      15 -82.5282
      16 -81.4591      17 -81.1468      18 -82.7557      19 -82.8341      20 -82.7417
      21 -82.4459      22 -81.6536      23 -82.4983      24 -82.3126      25 -81.7344
      26 -82.6309      27 -82.0378      28 -81.9695      29 -83.0774      30 -81.9483
      31 -85.0577      32 -81.6242      33 -84.7138      34 -82.7130      35 -82.3338
      36 -82.1348      37 -82.8334      38 -82.8480      39 -82.4789      40 -82.8930
      41 -82.6805      42 -85.0509      43 -81.1232      44 -85.0625      45 -81.3683
      46 -82.8312      47 -82.5368      48 -82.7471      49 -83.7472      50 -82.6726
      51 -81.1094      52 -81.3548      53 -81.4526      54 -82.5221      55 -83.0206
      56 -82.8504      57 -82.5014      58 -81.5469      59 -82.1451      60 -81.9299
      61 -81.7152      62 -82.5545      63 -81.8873      64 -81.8457      65 -82.2307
      66 -82.2881      67 -84.7893      68 -81.6384      69 -84.9441      70 -82.5860
      71 -82.4260      72 -82.2527      73 -82.8987      74 -51.2491      75 -50.7209
      76 -50.2982      77 -50.5202      78 -51.1602      79 -50.5883      80 -50.2490
      81 -50.4279      82 -91.6315      83 -91.5266      84 -79.3369      85 -79.1523
      86 -65.1275      87 -65.1338      88 -80.0380      89 -80.2497      90 -80.1649
      91 -80.0341      92-101.2856      93-100.8960      94-101.9756      95-101.3097
      96-101.1919      97-100.9605      98-101.5464      99-101.1165
```

Mn85, 5.7 Å away, lies 2.4 V from the far atoms' median, and its moment has gone from 2.92 to 3.81 μB, so it holds a carrier. So the alignment leaves out F10, F30, F43, F58, F61 and Mn85. Mn84, 5.8 Å away, lies 2.1 V from the far atoms' median, and its moment has gone from 2.92 to 3.80 μB, so it holds a carrier. So the alignment leaves out F22, F32, Mn84, F45 and F66.

The point-charge model gives +0.195 eV for the images. Beyond 5.07 Å the 49 remaining far atoms' potentials differ from the model's by −0.005 V, with a scatter of 0.183 V. So E_corr = 0.195 − (−1)(−0.005) = +0.190 eV.

E_defect − E_perfect = −1209.1851 − (−1215.3589) = 6.174 eV.

With the second sampling of k the same atoms gave this.

```
   1 F= -.12091048E+04 E0= -.12091048E+04  d E =-.317626E-14  mag=     8.0000
```

There the difference is −1209.1047 − (−1215.2737) = 6.169 eV. The error bar is √(0.005² + 0.183² + 0.020²), which is rounded to 0.19 eV.

Against the pure elements, with E_F = 0, E_f = 6.174 + (0.190) + (−2.857) + (−1)(−0.234) = 3.74 ± 0.19 eV. It becomes 3.74 + (−1.53) = 2.21 eV when fixed by the rival phases.

##### Its transition levels

Its lowest states cross where E_F = (2.37 − (1.03))/1 = 1.34 eV, from +1 to 0 and E_F = (3.74 − (2.37))/1 = 1.37 eV, from 0 to −1.

#### The F interstitial, from void 8

##### Charge +1

VASP printed this energy after each step of the relaxation, in eV, and then these last iterations.

```
   1 F= -.12065677E+04 E0= -.12065622E+04  d E =-.110722E-01  mag=     7.4675
   1 F= -.12140704E+04 E0= -.12140666E+04  d E =-.121407E+04  mag=     7.7990
   2 F= -.12159859E+04 E0= -.12159844E+04  d E =-.121599E+04  mag=     8.0000
   3 F= -.12167599E+04 E0= -.12167584E+04  d E =-.121676E+04  mag=     8.0000
   4 F= -.12171944E+04 E0= -.12171933E+04  d E =-.121719E+04  mag=     8.0000
   5 F= -.12164040E+04 E0= -.12164040E+04  d E =-.121640E+04  mag=     8.0000
   6 F= -.12177613E+04 E0= -.12177609E+04  d E =-.121776E+04  mag=     8.0000
   7 F= -.12180435E+04 E0= -.12180435E+04  d E =-.121804E+04  mag=     8.0000
   8 F= -.12174168E+04 E0= -.12174168E+04  d E =-.121742E+04  mag=     8.0000
   9 F= -.12182027E+04 E0= -.12182027E+04  d E =-.121820E+04  mag=     8.0000
  10 F= -.12182014E+04 E0= -.12182014E+04  d E =-.121820E+04  mag=     8.0000
  11 F= -.12183039E+04 E0= -.12183039E+04  d E =-.121830E+04  mag=     8.0000
  12 F= -.12182975E+04 E0= -.12182975E+04  d E =-.121830E+04  mag=     8.0000
  13 F= -.12183682E+04 E0= -.12183682E+04  d E =-.121837E+04  mag=     8.0000
  14 F= -.12183765E+04 E0= -.12183765E+04  d E =-.121838E+04  mag=     8.0000
  15 F= -.12183939E+04 E0= -.12183939E+04  d E =-.121839E+04  mag=     8.0000
  16 F= -.12184023E+04 E0= -.12184023E+04  d E =-.121840E+04  mag=     8.0000
  17 F= -.12184103E+04 E0= -.12184103E+04  d E =-.121841E+04  mag=     8.0000
  18 F= -.12184168E+04 E0= -.12184168E+04  d E =-.121842E+04  mag=     8.0000
  19 F= -.12184079E+04 E0= -.12184079E+04  d E =-.121841E+04  mag=     8.0000
  20 F= -.12184195E+04 E0= -.12184195E+04  d E =-.121842E+04  mag=     8.0000
  21 F= -.12181929E+04 E0= -.12181929E+04  d E =-.121819E+04  mag=     8.0000
  22 F= -.12184251E+04 E0= -.12184251E+04  d E =-.121843E+04  mag=     8.0000
  23 F= -.12183760E+04 E0= -.12183760E+04  d E =-.121838E+04  mag=     8.0000
  24 F= -.12184278E+04 E0= -.12184278E+04  d E =-.121843E+04  mag=     8.0000
  25 F= -.12184241E+04 E0= -.12184241E+04  d E =-.121842E+04  mag=     8.0000
  26 F= -.12184355E+04 E0= -.12184355E+04  d E =-.121844E+04  mag=     8.0000
  27 F= -.12184337E+04 E0= -.12184337E+04  d E =-.121843E+04  mag=     8.0000
  28 F= -.12184406E+04 E0= -.12184406E+04  d E =-.121844E+04  mag=     8.0000
  29 F= -.12184392E+04 E0= -.12184392E+04  d E =-.121844E+04  mag=     8.0000
  30 F= -.12184421E+04 E0= -.12184421E+04  d E =-.121844E+04  mag=     8.0000
  31 F= -.12184465E+04 E0= -.12184465E+04  d E =-.121845E+04  mag=     8.0000
  32 F= -.12184502E+04 E0= -.12184502E+04  d E =-.121845E+04  mag=     8.0000
  33 F= -.12184531E+04 E0= -.12184531E+04  d E =-.121845E+04  mag=     8.0000
  34 F= -.12184565E+04 E0= -.12184565E+04  d E =-.121846E+04  mag=     8.0000
  35 F= -.12184463E+04 E0= -.12184463E+04  d E =-.121845E+04  mag=     8.0000
  36 F= -.12184568E+04 E0= -.12184568E+04  d E =-.121846E+04  mag=     8.0000
  37 F= -.12184380E+04 E0= -.12184380E+04  d E =-.121844E+04  mag=     8.0000
  38 F= -.12184609E+04 E0= -.12184609E+04  d E =-.121846E+04  mag=     8.0000
  39 F= -.12184569E+04 E0= -.12184569E+04  d E =-.121846E+04  mag=     8.0000
  40 F= -.12184638E+04 E0= -.12184638E+04  d E =-.121846E+04  mag=     8.0000
  41 F= -.12184502E+04 E0= -.12184502E+04  d E =-.121845E+04  mag=     8.0000
  42 F= -.12184676E+04 E0= -.12184676E+04  d E =-.121847E+04  mag=     8.0000
  43 F= -.12184611E+04 E0= -.12184611E+04  d E =-.121846E+04  mag=     8.0000
  44 F= -.12184711E+04 E0= -.12184711E+04  d E =-.121847E+04  mag=     8.0000
  45 F= -.12184635E+04 E0= -.12184635E+04  d E =-.121846E+04  mag=     8.0000
  46 F= -.12184759E+04 E0= -.12184759E+04  d E =-.121848E+04  mag=     8.0000
  47 F= -.12184742E+04 E0= -.12184742E+04  d E =-.121847E+04  mag=     8.0000
  48 F= -.12184811E+04 E0= -.12184811E+04  d E =-.121848E+04  mag=     8.0000
  49 F= -.12184542E+04 E0= -.12184542E+04  d E =-.121845E+04  mag=     8.0000
  50 F= -.12184866E+04 E0= -.12184866E+04  d E =-.121849E+04  mag=     8.0000
  51 F= -.12184945E+04 E0= -.12184945E+04  d E =-.121849E+04  mag=     8.0000
  52 F= -.12184987E+04 E0= -.12184987E+04  d E =-.121850E+04  mag=     8.0000
  53 F= -.12185038E+04 E0= -.12185038E+04  d E =-.121850E+04  mag=     8.0000
  54 F= -.12185204E+04 E0= -.12185204E+04  d E =-.121852E+04  mag=     8.0000
  55 F= -.12185429E+04 E0= -.12185429E+04  d E =-.121854E+04  mag=     8.0000
  56 F= -.12185599E+04 E0= -.12185599E+04  d E =-.121856E+04  mag=     8.0000
  57 F= -.12185691E+04 E0= -.12185691E+04  d E =-.121857E+04  mag=     8.0000
  58 F= -.12185754E+04 E0= -.12185754E+04  d E =-.121858E+04  mag=     8.0000
  59 F= -.12185817E+04 E0= -.12185817E+04  d E =-.121858E+04  mag=     8.0000
   1 F= -.12185821E+04 E0= -.12185821E+04  d E =-.607996E-11  mag=     8.0000

       N       E                     dE             d eps       ncg     rms          rms(c)
DAV:   1    -0.121858206548E+04   -0.12186E+04   -0.11041E-05   832   0.641E-03    0.794E-03
DAV:   2    -0.121858206755E+04   -0.20632E-05   -0.25252E-06   832   0.416E-03    0.717E-03
DAV:   3    -0.121858206759E+04   -0.44514E-07   -0.94702E-07   808   0.222E-03
   1 F= -.12185821E+04 E0= -.12185821E+04  d E =-.607996E-11  mag=     8.0000

  free  energy   TOTEN  =     -1218.58206759 eV
  energy  without entropy=    -1218.58206759  energy(sigma->0) =    -1218.58206759
```

It has 2 holes more than the nominal charges would give. It started from PET-MAD's structure, with the bonds round one or two ions bent to hold the extra charge, slightly shaken. In 61 steps F fell by 12.01 eV, E0 ended at −1218.5821 eV, and the largest force ended at 0.191 eV/Å. The cell's moment is 8.00 μB, against 6.00 without the defect. The relaxation and the second sampling of k took 171 min of wall time on 16 CPU cores.

Its atoms are C 1 to 2, F 3 to 75, Na 76 to 83, Si 84 to 85, Mn 86 to 87, Se 88 to 89, Pt 90 to 93 and Pb 94 to 101. These are the relaxed atoms nearest to the defect, and any others that moved far, with the moments that VASP found in their spheres.

| Atom | From the defect (Å) | Offset x, y, z (Å) | Moved (Å) | Moment (μB) |
|---|---|---|---|---|
| F75 (the defect's) | 0.00 | 0.00 0.00 0.00 |  | 0.11 |
| Pb97 | 2.18 | 1.31 0.02 1.74 | 0.21 | 0.32 |
| Pb96 | 2.31 | 0.18 −2.11 −0.91 | 1.72 | 0.01 |
| F39 | 2.40 | −2.26 −0.59 0.52 | 0.93 | 0.08 |
| F63 | 2.53 | 1.93 1.64 0.03 | 0.55 | 0.02 |
| F69 | 2.60 | −1.32 −0.34 −2.21 | 0.23 | 0.00 |
| F16 | 2.71 | 2.19 −1.57 0.30 | 0.49 | 0.10 |
| F37 | 2.73 | 1.67 −0.34 −2.14 | 0.13 | 0.00 |
| F56 | 2.77 | −0.75 1.16 2.40 | 0.62 | 0.03 |
| Na77 | 2.86 | −1.71 1.83 −1.38 | 0.02 | 0.00 |
| F38 | 2.91 | 0.07 −2.28 1.81 | 0.36 | 0.04 |
| F11 | 3.15 | 0.31 2.19 −2.24 | 0.27 | 0.00 |
| Pt93 | 3.25 | 2.11 1.57 −1.91 | 0.16 | 0.01 |
| Pt92 | 3.31 | −2.59 0.72 1.93 | 0.36 | 0.06 |
| F25 | 3.38 | −2.52 2.16 0.64 | 0.36 | 0.00 |
| F53 | 3.80 | −2.26 −2.80 −1.24 | 0.76 | 0.13 |
| F28 | 4.24 | −2.62 −0.70 3.25 | 0.55 | 0.00 |
| Pb98 | 4.30 | −3.94 −1.38 −0.99 | 0.43 | 0.26 |
| F57 | 4.66 | −4.42 0.28 1.44 | 0.44 | 0.02 |
| F68 | 4.79 | −0.12 4.16 2.39 | 0.32 | 0.00 |
| F64 | 6.53 | 5.80 −0.13 2.99 | 0.48 | 0.00 |
| Pb101 | 6.98 | −6.72 0.08 1.90 | 0.33 | 0.00 |
| F18 | 7.00 | −1.44 1.75 −6.62 | 0.51 | 0.00 |
| F20 | 7.48 | 6.87 2.18 1.99 | 0.49 | 0.01 |

These pairs are much closer than any of their kind in the perfect crystal: Pb–Pb at 3.58 Å.

VASP's levels round the last filled one were these, in eV.

```
 spin component 1
 k-point     1 :       0.2300    0.2700   -0.3750
  band No.  band energies     occupation
    385      -0.5075      1.00000
    386      -0.3588      1.00000
    387      -0.2345      1.00000
    388      -0.1739      1.00000
    389      -0.1346      1.00000
    390       0.0206      1.00000
    391       1.8300      0.00000
    392       1.8641      0.00000
    393       2.0493      0.00000
    394       2.0772      0.00000
    395       2.5622      0.00000
    396       2.6350      0.00000
 spin component 2
 k-point     1 :       0.2300    0.2700   -0.3750
  band No.  band energies     occupation
    377      -0.5550      1.00000
    378      -0.5132      1.00000
    379      -0.4965      1.00000
    380      -0.3533      1.00000
    381      -0.1645      1.00000
    382      -0.1228      1.00000
    383       0.2871      0.00000
    384       0.5896      0.00000
    385       2.5709      0.00000
    386       2.6528      0.00000
    387       2.6910      0.00000
    388       2.7206      0.00000
```

The mean potential at the atoms differs from the perfect cell's so that +0.028 eV is added to each, and the perfect cell's highest filled level, −0.242 eV, is taken away. The shares are from VASP's projections on the atoms.

| Spin | Band | Level (eV) | Filling | Atoms spanned | Largest shares |
|---|---|---|---|---|---|
| up | 389 | 0.13 | 1.00 | 5 | Pt92 40%, F25 13%, F28 11% |
| up | 390 | 0.29 | 1.00 | 7.8 | Pb97 31%, F54 10%, F16 8% |
| up | 391 | 2.10 | 0.00 | 2.4 | Mn87 63%, F10 9%, F44 8% |
| down | 381 | 0.11 | 1.00 | 2.7 | Pt92 56%, F25 16%, F28 16% |
| down | 382 | 0.15 | 1.00 | 2.8 | Pt92 54%, F25 17%, F28 16% |
| down | 383 | 0.56 | 0.00 | 7.2 | Pb98 30%, F53 12%, F52 12% |
| down | 384 | 0.86 | 0.00 | 5.7 | Pb97 37%, F54 12%, F75 10% |

VASP's potentials at the atoms were these, in eV.

```
       1 -61.5861       2 -61.3504       3 -83.0014       4 -82.2471       5 -82.9953
       6 -82.3952       7 -84.4517       8 -82.4912       9 -84.5206      10 -82.5217
      11 -82.4003      12 -82.5725      13 -83.2454      14 -83.6811      15 -82.4864
      16 -81.8825      17 -81.4757      18 -81.2958      19 -82.0084      20 -82.8685
      21 -83.0498      22 -82.1391      23 -82.2268      24 -81.5375      25 -81.5828
      26 -82.5922      27 -82.4518      28 -81.6009      29 -81.4959      30 -82.1358
      31 -82.3451      32 -84.3130      33 -82.3455      34 -84.5062      35 -82.5712
      36 -81.9840      37 -82.7300      38 -82.2620      39 -82.9773      40 -82.5740
      41 -82.7487      42 -82.8974      43 -84.3587      44 -82.7255      45 -84.1790
      46 -82.4543      47 -82.9538      48 -82.4504      49 -82.7537      50 -83.4479
      51 -82.7389      52 -81.9278      53 -81.8363      54 -81.9647      55 -82.5162
      56 -82.8836      57 -82.9623      58 -82.5719      59 -82.2652      60 -82.2650
      61 -82.1956      62 -82.6174      63 -82.4220      64 -82.4423      65 -81.9837
      66 -82.6051      67 -82.4579      68 -84.5785      69 -82.6021      70 -84.2792
      71 -82.5862      72 -82.2753      73 -82.8411      74 -82.7923      75 -81.9125
      76 -51.0948      77 -50.3081      78 -50.2815      79 -50.3389      80 -51.1625
      81 -50.6194      82 -50.8811      83 -50.5055      84 -91.1354      85 -91.6126
      86 -81.5662      87 -81.6097      88 -65.0351      89 -64.9020      90 -80.2494
      91 -80.3513      92 -80.0571      93 -80.1425      94-101.5463      95-101.0598
      96-101.4586      97-101.5395      98-101.6878      99-101.2433     100-101.7024
     101-101.3354
```

The point-charge model gives +0.195 eV for the images. Beyond 5.07 Å the 56 far atoms' potentials differ from the model's by +0.111 V, with a scatter of 0.275 V. So E_corr = 0.195 − (+1)(0.111) = +0.084 eV.

E_defect − E_perfect = −1218.5821 − (−1215.3589) = −3.223 eV.

With the second sampling of k the same atoms gave this.

```
   1 F= -.12185103E+04 E0= -.12185103E+04  d E =-.288047E-16  mag=     8.0000
```

There the difference is −1218.5103 − (−1215.2737) = −3.237 eV. The error bar is √(0.013² + 0.275² + 0.037²), which is rounded to 0.28 eV.

Against the pure elements, with E_F = 0, E_f = −3.223 + (0.084) − (−2.857) + (+1)(−0.234) = −0.52 ± 0.28 eV. It becomes −0.52 − (−1.53) = 1.02 eV when fixed by the rival phases.

##### Charge 0

VASP printed this energy after each step of the relaxation, in eV, and then these last iterations.

```
   1 F= -.12076538E+04 E0= -.12076516E+04  d E =-.444069E-02  mag=     6.9736
   1 F= -.12145027E+04 E0= -.12144957E+04  d E =-.121450E+04  mag=     5.1201
   2 F= -.12167726E+04 E0= -.12167712E+04  d E =-.121677E+04  mag=     5.1357
   3 F= -.12172834E+04 E0= -.12172834E+04  d E =-.121728E+04  mag=     4.9989
   1 F= -.12170790E+04 E0= -.12170790E+04  d E =-.668079E-12  mag=     7.0000
   1 F= -.12178466E+04 E0= -.12178466E+04  d E =-.168414E-11  mag=     7.0000
   1 F= -.12179531E+04 E0= -.12179531E+04  d E =-.141289E-12  mag=     5.0004
   1 F= -.12182377E+04 E0= -.12182377E+04  d E =-.509860E-25  mag=     7.0050
   1 F= -.12182234E+04 E0= -.12182234E+04  d E =-.352638E-21  mag=     7.0000
   1 F= -.12184147E+04 E0= -.12184147E+04  d E =-.270373E-12  mag=     7.0000
   1 F= -.12184588E+04 E0= -.12184588E+04  d E =-.198721E-33  mag=     7.0001
   1 F= -.12184988E+04 E0= -.12184988E+04  d E =-.146525E-28  mag=     7.0002
   1 F= -.12185109E+04 E0= -.12185109E+04  d E =-.437423E-12  mag=     7.0000
   1 F= -.12185385E+04 E0= -.12185385E+04  d E =-.263404E-11  mag=     7.0000
   1 F= -.12185448E+04 E0= -.12185448E+04  d E =-.528443E-11  mag=     7.0000
   1 F= -.12185577E+04 E0= -.12185577E+04  d E =-.664967E-16  mag=     7.0000
   1 F= -.12185621E+04 E0= -.12185621E+04  d E =-.461785E-17  mag=     7.0000

       N       E                     dE             d eps       ncg     rms          rms(c)
...
DAV:   6    -0.121856759948E+04    0.84288E-02   -0.37969E-02  2104   0.526E-01    0.471E-01
DAV:   7    -0.121856552278E+04    0.20767E-02   -0.14997E-02  2000   0.332E-01    0.288E-01
DAV:   8    -0.121856402504E+04    0.14977E-02   -0.23279E-03  1840   0.248E-01    0.201E-01
DAV:   9    -0.121856221834E+04    0.18067E-02   -0.41003E-03  2272   0.365E-01    0.888E-02
DAV:  10    -0.121856204656E+04    0.17178E-03   -0.23192E-03  1736   0.158E-01    0.748E-02
DAV:  11    -0.121856205735E+04   -0.10784E-04   -0.81703E-04  1312   0.773E-02
   1 F= -.12185621E+04 E0= -.12185621E+04  d E =-.461785E-17  mag=     7.0000

  free  energy   TOTEN  =     -1218.56205735 eV
  energy  without entropy=    -1218.56205735  energy(sigma->0) =    -1218.56205735
```

It has 1 hole more than the nominal charges would give. It started from PET-MAD's structure, with the bonds round one or two ions bent to hold the extra charge, slightly shaken. In 17 steps F fell by 10.91 eV, E0 ended at −1218.5621 eV, and the largest force ended at 0.288 eV/Å. The cell's moment is 7.00 μB, against 6.00 without the defect. The relaxation and the second sampling of k took 116 min of wall time on 16 CPU cores.

Its atoms are C 1 to 2, F 3 to 75, Na 76 to 83, Si 84 to 85, Mn 86 to 87, Se 88 to 89, Pt 90 to 93 and Pb 94 to 101. These are the relaxed atoms nearest to the defect, and any others that moved far, with the moments that VASP found in their spheres.

| Atom | From the defect (Å) | Offset x, y, z (Å) | Moved (Å) | Moment (μB) |
|---|---|---|---|---|
| F75 (the defect's) | 0.00 | 0.00 0.00 0.00 |  | 0.14 |
| Pb97 | 2.24 | 1.05 0.84 1.78 | 0.25 | 0.27 |
| Pb96 | 2.28 | 0.24 −2.26 −0.20 | 0.46 | 0.01 |
| F39 | 2.42 | −2.12 1.06 0.44 | 0.32 | 0.00 |
| F16 | 2.53 | 2.23 −0.89 0.78 | 0.76 | 0.09 |
| F38 | 2.67 | −0.12 −1.47 2.22 | 0.25 | 0.02 |
| F37 | 2.68 | 1.51 0.69 −2.10 | 0.10 | 0.01 |
| F63 | 2.82 | 1.26 2.52 0.14 | 0.12 | 0.03 |
| F53 | 2.90 | −1.94 −1.93 −0.93 | 0.22 | 0.00 |
| F69 | 2.91 | −1.72 0.81 −2.20 | 0.10 | 0.01 |
| F6 | 3.60 | 2.40 −1.97 −1.82 | 0.16 | 0.00 |
| Pt93 | 3.60 | 1.78 2.59 −1.75 | 0.07 | 0.03 |
| F56 | 3.63 | −0.88 2.52 2.46 | 0.25 | 0.03 |
| Na77 | 3.70 | −2.01 2.90 −1.13 | 0.14 | 0.00 |
| F48 | 4.41 | 2.20 −1.60 3.48 | 0.32 | 0.00 |

VASP's levels round the last filled one were these, in eV.

```
 spin component 1
 k-point     1 :       0.2300    0.2700   -0.3750
  band No.  band energies     occupation
    385      -0.3412      1.00000
    386      -0.2713      1.00000
    387      -0.2134      1.00000
    388      -0.1966      1.00000
    389      -0.1514      1.00000
    390      -0.1072      1.00000
    391       1.9101      0.00000
    392       1.9805      0.00000
    393       2.0360      0.00000
    394       2.2007      0.00000
    395       2.6221      0.00000
    396       2.7296      0.00000
 spin component 2
 k-point     1 :       0.2300    0.2700   -0.3750
  band No.  band energies     occupation
    378      -0.3586      1.00000
    379      -0.3180      1.00000
    380      -0.2692      1.00000
    381      -0.1977      1.00000
    382      -0.1729      1.00000
    383      -0.1147      1.00000
    384       0.3274      0.00000
    385       2.6191      0.00000
    386       2.7413      0.00000
    387       2.8675      0.00000
    388       2.9094      0.00000
    389       2.9703      0.00000
```

The mean potential at the atoms differs from the perfect cell's so that −0.012 eV is added to each, and the perfect cell's highest filled level, −0.242 eV, is taken away. The shares are from VASP's projections on the atoms.

| Spin | Band | Level (eV) | Filling | Atoms spanned | Largest shares |
|---|---|---|---|---|---|
| up | 390 | 0.12 | 1.00 | 5.4 | Pt92 39%, F25 11%, F28 10% |
| up | 391 | 2.14 | 0.00 | 2.3 | Mn86 64%, F8 9%, F33 8% |
| down | 383 | 0.11 | 1.00 | 3.9 | Pt92 46%, F25 14%, F28 11% |
| down | 384 | 0.56 | 0.00 | 6.7 | Pb97 31%, F54 14%, F75 13% |

E_defect − E_perfect = −1218.5621 − (−1215.3589) = −3.203 eV.

With the second sampling of k the same atoms gave this.

```
   1 F= -.12184834E+04 E0= -.12184834E+04  d E =-.384792E-15  mag=     7.0000
```

There the difference is −1218.4834 − (−1215.2737) = −3.210 eV. The error bar is √(0.007² + 0.024²), which is rounded to 0.03 eV.

Against the pure elements, with E_F = 0, E_f = −3.203 − (−2.857) = −0.35 ± 0.03 eV. It becomes −0.35 − (−1.53) = 1.19 eV when fixed by the rival phases.

##### Charge −1

VASP printed this energy after each step of the relaxation, in eV, and then these last iterations.

```
   1 F= -.12182910E+04 E0= -.12182910E+04  d E =-.216447E-13  mag=     6.0000
   1 F= -.12183762E+04 E0= -.12183762E+04  d E =-.121838E+04  mag=     6.0000
   2 F= -.12184755E+04 E0= -.12184755E+04  d E =-.121848E+04  mag=     6.0000
   3 F= -.12184889E+04 E0= -.12184889E+04  d E =-.121849E+04  mag=     6.0000
   4 F= -.12185141E+04 E0= -.12185141E+04  d E =-.121851E+04  mag=     6.0000
   5 F= -.12185202E+04 E0= -.12185202E+04  d E =-.121852E+04  mag=     6.0000
   6 F= -.12185271E+04 E0= -.12185271E+04  d E =-.121853E+04  mag=     6.0000
   7 F= -.12185291E+04 E0= -.12185291E+04  d E =-.121853E+04  mag=     6.0000
   8 F= -.12185314E+04 E0= -.12185314E+04  d E =-.121853E+04  mag=     6.0000
   9 F= -.12185338E+04 E0= -.12185338E+04  d E =-.121853E+04  mag=     6.0000
  10 F= -.12185362E+04 E0= -.12185362E+04  d E =-.121854E+04  mag=     6.0000
  11 F= -.12185357E+04 E0= -.12185357E+04  d E =-.121854E+04  mag=     6.0000
  12 F= -.12185377E+04 E0= -.12185377E+04  d E =-.121854E+04  mag=     6.0000
  13 F= -.12185362E+04 E0= -.12185362E+04  d E =-.121854E+04  mag=     6.0000
  14 F= -.12185383E+04 E0= -.12185383E+04  d E =-.121854E+04  mag=     6.0000
  15 F= -.12185384E+04 E0= -.12185384E+04  d E =-.121854E+04  mag=     6.0000
  16 F= -.12185390E+04 E0= -.12185390E+04  d E =-.121854E+04  mag=     6.0000
   1 F= -.12185382E+04 E0= -.12185382E+04  d E =-.592933E-54  mag=     6.0000

       N       E                     dE             d eps       ncg     rms          rms(c)
...
DAV:   6    -0.121855108045E+04    0.50758E-02   -0.16120E-02  2200   0.326E-01    0.529E-01
DAV:   7    -0.121854498145E+04    0.60990E-02   -0.13266E-02  1760   0.380E-01    0.245E-01
DAV:   8    -0.121854299911E+04    0.19823E-02   -0.36483E-03  2184   0.228E-01    0.155E-01
DAV:   9    -0.121853912717E+04    0.38719E-02   -0.41294E-03  2184   0.488E-01    0.782E-02
DAV:  10    -0.121853822741E+04    0.89975E-03   -0.46281E-03  2120   0.279E-01    0.899E-02
DAV:  11    -0.121853823160E+04   -0.41823E-05   -0.13799E-03  1544   0.106E-01
   1 F= -.12185382E+04 E0= -.12185382E+04  d E =-.592933E-54  mag=     6.0000

  free  energy   TOTEN  =     -1218.53823160 eV
  energy  without entropy=    -1218.53823160  energy(sigma->0) =    -1218.53823160
```

At this charge every ion could keep its nominal one. It started from PET-MAD's structure, slightly shaken. In 18 steps F fell by 0.25 eV, E0 ended at −1218.5382 eV, and the largest force ended at 0.105 eV/Å. The cell's moment is 6.00 μB, against 6.00 without the defect. The relaxation and the second sampling of k took 43 min of wall time on 16 CPU cores.

Its atoms are C 1 to 2, F 3 to 75, Na 76 to 83, Si 84 to 85, Mn 86 to 87, Se 88 to 89, Pt 90 to 93 and Pb 94 to 101. These are the relaxed atoms nearest to the defect, and any others that moved far, with the moments that VASP found in their spheres.

| Atom | From the defect (Å) | Offset x, y, z (Å) | Moved (Å) | Moment (μB) |
|---|---|---|---|---|
| F75 (the defect's) | 0.00 | 0.00 0.00 0.00 |  | 0.00 |
| Pb96 | 2.16 | 0.38 −2.13 −0.07 | 0.39 | 0.00 |
| Pb97 | 2.41 | 1.02 1.08 1.90 | 0.17 | 0.00 |
| F39 | 2.44 | −1.95 1.36 0.58 | 0.29 | 0.00 |
| F16 | 2.57 | 2.31 −0.82 0.78 | 0.67 | 0.00 |
| F37 | 2.71 | 1.62 0.93 −1.96 | 0.09 | 0.00 |
| F38 | 2.74 | −0.08 −1.36 2.38 | 0.18 | 0.00 |
| F53 | 2.79 | −1.92 −1.86 −0.82 | 0.34 | 0.00 |
| F69 | 2.82 | −1.61 0.99 −2.09 | 0.09 | 0.01 |
| F63 | 3.08 | 1.36 2.76 0.20 | 0.05 | 0.00 |
| F6 | 3.55 | 2.52 −1.78 −1.77 | 0.11 | 0.00 |
| Pb98 | 3.67 | −3.60 −0.19 −0.69 | 0.02 | 0.00 |
| F19 | 3.72 | 0.47 −2.56 −2.67 | 0.04 | 0.00 |
| Na77 | 3.76 | −1.86 3.11 −1.00 | 0.12 | 0.00 |

VASP's levels round the last filled one were these, in eV.

```
 spin component 1
 k-point     1 :       0.2300    0.2700   -0.3750
  band No.  band energies     occupation
    385      -0.2696      1.00000
    386      -0.2500      1.00000
    387      -0.2258      1.00000
    388      -0.1694      1.00000
    389      -0.1265      1.00000
    390      -0.0866      1.00000
    391       1.9469      0.00000
    392       2.0368      0.00000
    393       2.0988      0.00000
    394       2.1965      0.00000
    395       2.6794      0.00000
    396       2.8427      0.00000
 spin component 2
 k-point     1 :       0.2300    0.2700   -0.3750
  band No.  band energies     occupation
    379      -0.2747      1.00000
    380      -0.2525      1.00000
    381      -0.2307      1.00000
    382      -0.1711      1.00000
    383      -0.1275      1.00000
    384      -0.0940      1.00000
    385       2.6568      0.00000
    386       2.8239      0.00000
    387       2.8898      0.00000
    388       2.9655      0.00000
    389       3.0066      0.00000
    390       3.0758      0.00000
```

The mean potential at the atoms differs from the perfect cell's so that −0.032 eV is added to each, and the perfect cell's highest filled level, −0.242 eV, is taken away. The shares are from VASP's projections on the atoms.

| Spin | Band | Level (eV) | Filling | Atoms spanned | Largest shares |
|---|---|---|---|---|---|
| up | 390 | 0.12 | 1.00 | 15.5 | Pt93 12%, Pb97 11%, F54 10% |
| up | 391 | 2.16 | 0.00 | 2.2 | Mn87 66%, F44 11%, F10 10% |
| down | 384 | 0.12 | 1.00 | 14.9 | Pt93 13%, Pb97 11%, F54 10% |
| down | 385 | 2.87 | 0.00 | 2.8 | Pt90 57%, F3 10%, F5 9% |

VASP's potentials at the atoms were these, in eV.

```
       1 -61.7182       2 -61.8611       3 -82.9374       4 -82.5069       5 -82.9430
       6 -82.5794       7 -84.6294       8 -82.4475       9 -84.5868      10 -82.5158
      11 -82.5393      12 -82.6734      13 -82.6138      14 -83.7936      15 -82.6696
      16 -80.9512      17 -81.2744      18 -81.0969      19 -82.3218      20 -82.8197
      21 -82.7354      22 -82.3991      23 -82.2649      24 -81.9812      25 -81.7072
      26 -82.2612      27 -82.5529      28 -81.8015      29 -81.8535      30 -81.9984
      31 -82.4962      32 -84.7998      33 -82.1685      34 -84.6054      35 -82.5867
      36 -82.2745      37 -82.0677      38 -82.9503      39 -82.7259      40 -82.5445
      41 -82.7802      42 -82.6281      43 -84.8174      44 -82.5265      45 -84.7052
      46 -82.4754      47 -82.5487      48 -82.5792      49 -82.6424      50 -83.5975
      51 -82.6473      52 -81.2216      53 -80.9162      54 -80.6792      55 -82.5035
      56 -82.5297      57 -82.7959      58 -82.4374      59 -82.2880      60 -82.1853
      61 -82.0572      62 -82.4589      63 -82.4811      64 -82.0183      65 -81.9411
      66 -82.1934      67 -82.4766      68 -84.6783      69 -82.2926      70 -84.7625
      71 -82.5297      72 -82.4398      73 -82.0035      74 -82.9425      75 -80.6265
      76 -51.1689      77 -50.6235      78 -50.6335      79 -50.2889      80 -51.0417
      81 -50.6083      82 -50.6398      83 -50.4923      84 -91.4802      85 -91.5548
      86 -81.4695      87 -81.5556      88 -65.1943      89 -65.0732      90 -80.0980
      91 -79.9341      92 -79.8814      93 -79.9590      94-101.3411      95-101.0791
      96-100.9417      97-100.9009      98-101.2852      99-100.9630     100-101.5435
     101-101.1746
```

The point-charge model gives +0.195 eV for the images. Beyond 5.07 Å the 57 far atoms' potentials differ from the model's by −0.060 V, with a scatter of 0.060 V. So E_corr = 0.195 − (−1)(−0.060) = +0.135 eV.

E_defect − E_perfect = −1218.5382 − (−1215.3589) = −3.179 eV.

With the second sampling of k the same atoms gave this.

```
   1 F= -.12184533E+04 E0= -.12184533E+04  d E =-.351532E-11  mag=     6.0002
```

There the difference is −1218.4533 − (−1215.2737) = −3.180 eV. The error bar is √(0.000² + 0.060² + 0.003²), which is rounded to 0.06 eV.

Against the pure elements, with E_F = 0, E_f = −3.179 + (0.135) − (−2.857) + (−1)(−0.234) = 0.05 ± 0.06 eV. It becomes 0.05 − (−1.53) = 1.58 eV when fixed by the rival phases.

##### Its transition levels

Its lowest states cross where E_F = (−0.35 − (−0.52))/1 = 0.17 eV, from +1 to 0 and E_F = (0.05 − (−0.35))/1 = 0.39 eV, from 0 to −1.

### Self-trapping

A carrier can trap itself in the perfect crystal, if the ions' relaxation pays for its confinement. To test that, it's added to the perfect supercell and started on one ion of the kind that makes up its band's edge, which needn't be the best site.

#### An added hole

VASP printed this energy after each step of the relaxation, in eV, and then these last iterations.

```
   1 F= -.12143299E+04 E0= -.12143253E+04  d E =-.930677E-02  mag=     6.9989
   1 F= -.12145987E+04 E0= -.12145982E+04  d E =-.121460E+04  mag=     5.8919
   1 F= -.12148810E+04 E0= -.12148759E+04  d E =-.101494E-01  mag=     5.0020
   1 F= -.12149547E+04 E0= -.12149497E+04  d E =-.999041E-02  mag=     6.7962
   1 F= -.12150370E+04 E0= -.12150321E+04  d E =-.978433E-02  mag=     7.0000
   1 F= -.12150353E+04 E0= -.12150315E+04  d E =-.760806E-02  mag=     7.0000
   1 F= -.12150355E+04 E0= -.12150312E+04  d E =-.853157E-02  mag=     7.0011
   1 F= -.12150017E+04 E0= -.12149971E+04  d E =-.121500E+04  mag=     6.9982
   2 F= -.12150659E+04 E0= -.12150617E+04  d E =-.121507E+04  mag=     6.9963
   3 F= -.12150683E+04 E0= -.12150639E+04  d E =-.121507E+04  mag=     7.0010
   4 F= -.12150732E+04 E0= -.12150689E+04  d E =-.121507E+04  mag=     7.0010
   5 F= -.12150722E+04 E0= -.12150679E+04  d E =-.121507E+04  mag=     6.9992
   6 F= -.12150739E+04 E0= -.12150695E+04  d E =-.121507E+04  mag=     7.0000
   1 F= -.12150746E+04 E0= -.12150703E+04  d E =-.869683E-02  mag=     7.0000
   1 F= -.12150716E+04 E0= -.12150673E+04  d E =-.860973E-02  mag=     7.0000
   1 F= -.12150753E+04 E0= -.12150711E+04  d E =-.853261E-02  mag=     7.0000
   1 F= -.12150683E+04 E0= -.12150634E+04  d E =-.970018E-02  mag=     7.0000
   1 F= -.12150751E+04 E0= -.12150708E+04  d E =-.844872E-02  mag=     6.9998
   1 F= -.12150714E+04 E0= -.12150671E+04  d E =-.862757E-02  mag=     6.9933

       N       E                     dE             d eps       ncg     rms          rms(c)
...
DAV:  14    -0.121507723873E+04    0.41147E-03   -0.10548E-02  1935   0.305E-01    0.770E-01
DAV:  15    -0.121507317150E+04    0.40672E-02   -0.87534E-03  2325   0.404E-01    0.494E-01
DAV:  16    -0.121507240327E+04    0.76823E-03   -0.52761E-03  1875   0.216E-01    0.354E-01
DAV:  17    -0.121507199012E+04    0.41315E-03   -0.23025E-03  1725   0.168E-01    0.176E-01
DAV:  18    -0.121507160927E+04    0.38085E-03   -0.14101E-03  1590   0.142E-01    0.191E-01
DAV:  19    -0.121507144757E+04    0.16170E-03   -0.83331E-04  1170   0.104E-01
   1 F= -.12150714E+04 E0= -.12150671E+04  d E =-.862757E-02  mag=     6.9933

  free  energy   TOTEN  =     -1215.07144757 eV
  energy  without entropy=    -1215.06282000  energy(sigma->0) =    -1215.06713378
```

It started from the perfect crystal's positions, with the bonds round one or two ions bent to hold the extra charge, slightly shaken. In 19 steps F fell by 0.74 eV, E0 ended at −1215.0671 eV, and the largest force ended at 0.259 eV/Å. The cell's moment is 7.00 μB, against 6.00 without the defect. The last 13 of those steps, a run of their own, and the second sampling of k took 25 min of wall time on 60 CPU cores.

Its atoms are C 1 to 2, F 3 to 74, Na 75 to 82, Si 83 to 84, Mn 85 to 86, Se 87 to 88, Pt 89 to 92 and Pb 93 to 100. None ended more than 0.06 Å from its place in the perfect crystal.

VASP's levels round the last filled one were these, in eV.

```
 spin component 1
 k-point     1 :       0.2300    0.2700   -0.3750
  band No.  band energies     occupation
    381      -0.5196      1.00000
    382      -0.5009      1.00000
    383      -0.4737      1.00000
    384      -0.4660      1.00000
    385      -0.4402      1.00000
    386      -0.4233      1.00000
    387       1.9547      0.00000
    388       1.9608      0.00000
    389       2.1083      0.00000
    390       2.1179      0.00000
    391       2.5401      0.00000
    392       2.5638      0.00000
 spin component 2
 k-point     1 :       0.2300    0.2700   -0.3750
  band No.  band energies     occupation
    374      -0.4883      1.00000
    375      -0.4584      1.00000
    376      -0.4484      1.00000
    377      -0.4012      1.00000
    378      -0.3763      0.99972
    379      -0.3378      0.76896
    380      -0.3170      0.23132
    381       2.5614      0.00000
    382       2.5663      0.00000
    383       2.7112      0.00000
    384       2.7308      0.00000
    385       2.8812      0.00000
```

The mean potential at the atoms differs from the perfect cell's so that +0.038 eV is added to each, and the perfect cell's highest filled level, −0.242 eV, is taken away. The shares are from VASP's projections on the atoms.

| Spin | Band | Level (eV) | Filling | Atoms spanned | Largest shares |
|---|---|---|---|---|---|
| up | 386 | −0.14 | 1.00 | 18.5 | Pt91 12%, Pt92 9%, Pb96 8% |
| up | 387 | 2.24 | 0.00 | 3.9 | Mn86 44%, Mn85 21%, F44 7% |
| down | 379 | −0.06 | 0.77 | 15.9 | Pt89 14%, Pt91 13%, Pt92 9% |
| down | 380 | −0.04 | 0.23 | 19.9 | Pt90 13%, Pt92 12%, Pt91 6% |

The orbital that holds the hole, or part of it, spans 15.9 atoms and lies near the valence band's edge, so the hole has gone to the band. It didn't trap itself from this one start, though another start might find a trapped state.

#### An added electron

VASP printed this energy after each step of the relaxation, in eV, and then these last iterations.

```
   1 F= -.12135641E+04 E0= -.12135629E+04  d E =-.240088E-02  mag=     7.0000
   1 F= -.12139444E+04 E0= -.12139444E+04  d E =-.121394E+04  mag=     7.0000
   2 F= -.12141060E+04 E0= -.12141060E+04  d E =-.121411E+04  mag=     7.0000
   3 F= -.12141501E+04 E0= -.12141501E+04  d E =-.121415E+04  mag=     7.0000
   4 F= -.12141716E+04 E0= -.12141716E+04  d E =-.121417E+04  mag=     7.0000
   5 F= -.12141783E+04 E0= -.12141783E+04  d E =-.121418E+04  mag=     7.0000
   6 F= -.12141769E+04 E0= -.12141769E+04  d E =-.121418E+04  mag=     7.0000
   7 F= -.12141865E+04 E0= -.12141865E+04  d E =-.121419E+04  mag=     7.0000
   8 F= -.12141798E+04 E0= -.12141798E+04  d E =-.121418E+04  mag=     7.0000
   9 F= -.12141879E+04 E0= -.12141879E+04  d E =-.121419E+04  mag=     7.0000
  10 F= -.12141806E+04 E0= -.12141806E+04  d E =-.121418E+04  mag=     7.0000
  11 F= -.12141904E+04 E0= -.12141904E+04  d E =-.121419E+04  mag=     7.0000
  12 F= -.12140834E+04 E0= -.12140834E+04  d E =-.121408E+04  mag=     7.0000
  13 F= -.12141904E+04 E0= -.12141904E+04  d E =-.121419E+04  mag=     7.0000
  14 F= -.12141763E+04 E0= -.12141763E+04  d E =-.121418E+04  mag=     7.0000
   1 F= -.12141770E+04 E0= -.12141770E+04  d E =-.901018E-11  mag=     7.0000

       N       E                     dE             d eps       ncg     rms          rms(c)
DAV:   1    -0.121417699757E+04   -0.12142E+04   -0.22734E-05   824   0.107E-02    0.876E-03
DAV:   2    -0.121417699819E+04   -0.62141E-06   -0.46365E-06   824   0.705E-03    0.844E-03
DAV:   3    -0.121417699815E+04    0.43830E-07   -0.18206E-06   824   0.331E-03
   1 F= -.12141770E+04 E0= -.12141770E+04  d E =-.901018E-11  mag=     7.0000

  free  energy   TOTEN  =     -1214.17699815 eV
  energy  without entropy=    -1214.17699815  energy(sigma->0) =    -1214.17699815
```

It started from the perfect crystal's positions, with the bonds round one or two ions bent to hold the extra charge, slightly shaken. In 16 steps F fell by 0.61 eV, E0 ended at −1214.1770 eV, and the largest force ended at 0.251 eV/Å. The cell's moment is 7.00 μB, against 6.00 without the defect. The relaxation and the second sampling of k took 87 min of wall time on 16 CPU cores.

Its atoms are C 1 to 2, F 3 to 74, Na 75 to 82, Si 83 to 84, Mn 85 to 86, Se 87 to 88, Pt 89 to 92 and Pb 93 to 100. These are the relaxed atoms nearest to the carrier, which is placed at the centre of the change in the moments, and any others that moved far, with the moments that VASP found in their spheres.

| Atom | From the carrier (Å) | Offset x, y, z (Å) | Moved (Å) | Moment (μB) |
|---|---|---|---|---|
| Mn85 | 0.00 | 0.00 0.00 0.00 | 0.04 | 3.81 |
| F23 | 1.84 | 0.46 −1.78 0.02 | 0.09 | 0.00 |
| F26 | 1.87 | −0.61 −0.22 −1.75 | 0.08 | 0.00 |
| F33 | 1.88 | 0.42 0.21 1.82 | 0.06 | 0.00 |
| F67 | 1.90 | −0.43 1.85 −0.09 | 0.06 | 0.00 |
| F8 | 2.07 | −1.85 −0.53 0.77 | 0.24 | 0.05 |
| F46 | 2.09 | 1.87 0.60 −0.71 | 0.29 | 0.05 |
| Pb98 | 3.47 | 1.66 2.90 −0.94 | 0.11 | 0.00 |
| Pb93 | 3.53 | −1.57 −0.91 3.03 | 0.15 | 0.00 |
| Na80 | 3.55 | 0.14 2.30 2.70 | 0.08 | 0.00 |
| F49 | 3.65 | −1.96 1.54 2.67 | 0.06 | 0.00 |
| F48 | 3.67 | 1.25 −2.15 −2.69 | 0.06 | 0.00 |
| F54 | 3.74 | 0.76 2.25 −2.89 | 0.08 | 0.00 |
| Na77 | 3.75 | −3.72 −0.30 −0.38 | 0.05 | 0.00 |

VASP's levels round the last filled one were these, in eV.

```
 spin component 1
 k-point     1 :       0.2300    0.2700   -0.3750
  band No.  band energies     occupation
    382      -0.3455      1.00000
    383      -0.3166      1.00000
    384      -0.2993      1.00000
    385      -0.2323      1.00000
    386      -0.1683      1.00000
    387       0.6270      1.00000
    388       1.8899      0.00000
    389       2.0464      0.00000
    390       2.6189      0.00000
    391       2.6835      0.00000
    392       2.8102      0.00000
    393       2.8437      0.00000
 spin component 2
 k-point     1 :       0.2300    0.2700   -0.3750
  band No.  band energies     occupation
    375      -0.3680      1.00000
    376      -0.3530      1.00000
    377      -0.3244      1.00000
    378      -0.3025      1.00000
    379      -0.2446      1.00000
    380      -0.1844      1.00000
    381       2.6016      0.00000
    382       2.7099      0.00000
    383       2.8301      0.00000
    384       2.8603      0.00000
    385       2.9684      0.00000
    386       3.0088      0.00000
```

The mean potential at the atoms differs from the perfect cell's so that −0.056 eV is added to each, and the perfect cell's highest filled level, −0.242 eV, is taken away. The shares are from VASP's projections on the atoms.

| Spin | Band | Level (eV) | Filling | Atoms spanned | Largest shares |
|---|---|---|---|---|---|
| up | 387 | 0.81 | 1.00 | 2.8 | Mn85 56%, F8 15%, F46 13% |
| up | 388 | 2.08 | 0.00 | 2.2 | Mn86 66%, F44 11%, F10 10% |
| down | 380 | 0.00 | 1.00 | 13.8 | Pt92 15%, Pb98 12%, F54 10% |
| down | 381 | 2.79 | 0.00 | 2.8 | Pt91 57%, F39 9%, F56 8% |

VASP's potentials at the atoms were these, in eV.

```
       1 -61.8824       2 -61.9723       3 -82.7566       4 -82.5816       5 -82.8103
       6 -82.6037       7 -84.8428       8 -81.0387       9 -84.7662      10 -82.5800
      11 -82.6725      12 -82.4731      13 -82.8212      14 -83.7339      15 -82.6518
      16 -81.0811      17 -81.2530      18 -81.1679      19 -82.4561      20 -82.8341
      21 -82.7245      22 -82.4731      23 -81.3832      24 -82.1567      25 -81.9737
      26 -81.7380      27 -82.6209      28 -81.9386      29 -81.8587      30 -82.2424
      31 -82.5339      32 -84.9189      33 -81.4846      34 -84.7411      35 -82.6076
      36 -82.3504      37 -82.0015      38 -82.8813      39 -82.8898      40 -82.4070
      41 -82.9159      42 -82.6400      43 -84.9140      44 -82.6165      45 -84.8344
      46 -81.1124      47 -82.6209      48 -82.7010      49 -82.6924      50 -83.7160
      51 -82.6080      52 -81.3040      53 -81.1847      54 -81.0547      55 -82.5061
      56 -82.8473      57 -82.8953      58 -82.3794      59 -82.3215      60 -82.1623
      61 -81.9647      62 -82.4961      63 -82.4940      64 -81.9435      65 -81.9302
      66 -82.2562      67 -81.8642      68 -84.8137      69 -82.3737      70 -84.8638
      71 -82.5808      72 -82.4521      73 -82.2055      74 -82.8973      75 -51.1963
      76 -50.6991      77 -50.4580      78 -50.5166      79 -51.0765      80 -50.5584
      81 -50.4073      82 -50.4196      83 -91.5421      84 -91.5131      85 -79.0654
      86 -81.6129      87 -65.1316      88 -65.1671      89 -80.0188      90 -80.0738
      91 -80.1032      92 -79.9967      93-101.1023      94-101.1682      95-101.5157
      96-101.0283      97-101.5357      98-100.7117      99-101.5823     100-101.2646
```

The point-charge model gives +0.195 eV for the images. Beyond 5.07 Å the 60 far atoms' potentials differ from the model's by −0.013 V, with a scatter of 0.055 V. So E_corr = 0.195 − (−1)(−0.013) = +0.182 eV.

E_defect − E_perfect = −1214.1770 − (−1215.3589) = 1.182 eV.

With the second sampling of k the same atoms gave this.

```
   1 F= -.12140924E+04 E0= -.12140924E+04  d E =-.158752E-11  mag=     7.0000
```

There the difference is −1214.0924 − (−1215.2737) = 1.181 eV. The error bar is √(0.001² + 0.055² + 0.019²), which is rounded to 0.06 eV.

Against a free electron at the band's edge its energy is 1.182 + 0.182 + (−1)(1.962) = −0.60 ± 0.06 eV. A negative value means that it traps itself.

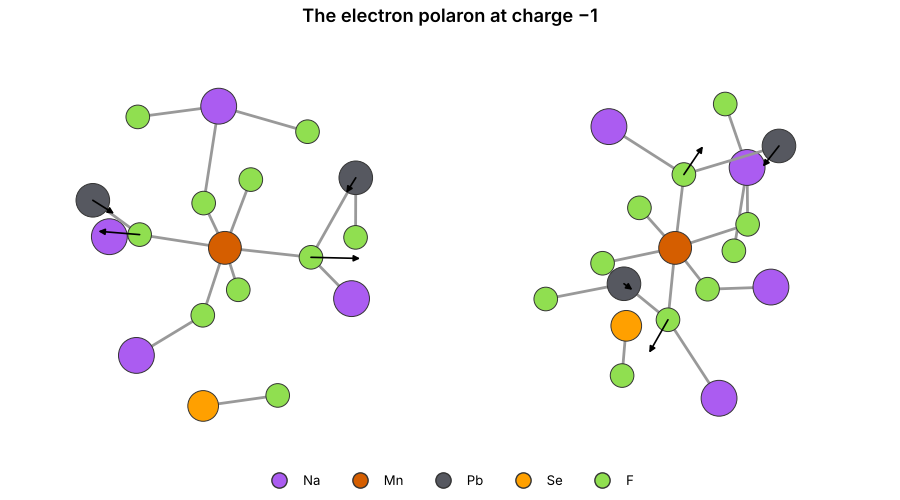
The relaxed atoms within 3.9 Å of the electron polaron at charge −1, in two views. An arrow starts at an atom's new place and shows the move that brought it there, 4 times enlarged, where that is over 0.1 Å.

### All the formation energies

| Defect | Charge | fixed by the rival phases (eV) | Error bar (eV) |
|---|---|---|---|
| Na vacancy | +1 | 1.33 | 0.30 |
| Na vacancy | −1 | 1.45 | 0.08 |
| Na interstitial | +1 | −0.68 | 0.08 |
| Na interstitial | 0 | 0.47 | 0.02 |
| Na interstitial | −1 | 1.97 | 0.14 |
| Na-on-Mn antisite | 0 | 3.33 | 0.02 |
| Na-on-Mn antisite | −1 | 4.48 | 0.23 |
| Na-on-Mn antisite | −2 | 5.29 | 0.44 |
| Na-on-Mn antisite | −3 | 6.77 | 0.75 |
| Na-on-Si antisite | 0 | 3.59 | 0.01 |
| Na-on-Si antisite | −1 | 5.71 | 0.17 |
| Na-on-Si antisite | −2 | 5.58 | 0.49 |
| Na-on-Si antisite | −3 | 7.35 | 0.52 |
| Na-on-Pt antisite | 0 | 2.90 | 0.01 |
| Na-on-Pt antisite | −2 | 5.19 | 0.24 |
| Na-on-Pt antisite | −3 | 6.71 | 0.59 |
| Na-on-Pb antisite | +1 | 0.64 | 0.28 |
| Na-on-Pb antisite | 0 | 1.08 | 0.04 |
| Na-on-Pb antisite | −1 | 1.29 | 0.10 |
| Na-on-C antisite | 0 | 4.13 | 0.02 |
| Na-on-C antisite | −1 | 3.85 | 0.35 |
| Na-on-C antisite | −3 | 5.90 | 0.84 |
| Na-on-Se antisite | +1 | 2.27 | 0.24 |
| Na-on-Se antisite | 0 | 2.65 | 0.01 |
| Na-on-Se antisite | −1 | 3.83 | 0.21 |
| Na-on-Se antisite | −2 | 4.47 | 0.53 |
| Na-on-Se antisite | −3 | 5.70 | 0.87 |
| Mn vacancy | −1 | 6.64 | 0.12 |
| Mn vacancy | −2 | 5.28 | 0.62 |
| Mn vacancy | −3 | 8.23 | 0.56 |
| Mn vacancy | −4 | 9.90 | 0.82 |
| Mn interstitial | +4 | 2.08 | 1.13 |
| Mn interstitial | +2 | 0.62 | 0.32 |
| Mn interstitial | +1 | 0.83 | 0.11 |
| Mn interstitial | 0 | 2.08 | 0.01 |
| Mn interstitial | −1 | 4.25 | 0.17 |
| Mn-on-Na antisite | +2 | −0.21 | 0.26 |
| Mn-on-Na antisite | +1 | 0.19 | 0.13 |
| Mn-on-Na antisite | 0 | 1.49 | 0.01 |
| Mn-on-Na antisite | −1 | 2.90 | 0.17 |
| Mn-on-Si antisite | 0 | −0.07 | 0.01 |
| Mn-on-Si antisite | −1 | 1.50 | 0.07 |
| Mn-on-Pt antisite | +2 | 0.19 | 0.39 |
| Mn-on-Pt antisite | 0 | −0.11 | 0.01 |
| Mn-on-Pt antisite | −1 | 1.29 | 0.10 |
| Mn-on-Pb antisite | +1 | 0.07 | 0.25 |
| Mn-on-Pb antisite | 0 | 0.69 | 0.01 |
| Mn-on-Pb antisite | −1 | 2.47 | 0.10 |
| Mn-on-C antisite | 0 | 0.66 | 0.01 |
| Mn-on-C antisite | −1 | 2.41 | 0.11 |
| Mn-on-Se antisite | 0 | 0.88 | 0.01 |
| Mn-on-Se antisite | −1 | 1.87 | 0.10 |
| Si vacancy | −1 | 6.97 | 0.13 |
| Si vacancy | −2 | 7.07 | 0.40 |
| Si vacancy | −3 | 8.41 | 0.70 |
| Si vacancy | −4 | 10.74 | 0.88 |
| Si interstitial | +4 | 3.65 | 1.18 |
| Si interstitial | +3 | 3.15 | 0.95 |
| Si interstitial | +2 | 3.13 | 0.61 |
| Si-on-Na antisite | +3 | 1.40 | 0.67 |
| Si-on-Na antisite | +2 | 1.41 | 0.38 |
| Si-on-Na antisite | +1 | 2.81 | 0.17 |
| Si-on-Na antisite | 0 | 4.17 | 0.01 |
| Si-on-Mn antisite | +2 | 0.92 | 0.45 |
| Si-on-Mn antisite | 0 | 0.17 | 0.01 |
| Si-on-Mn antisite | −1 | 1.72 | 0.11 |
| Si-on-Pt antisite | 0 | 0.12 | 0.01 |
| Si-on-Pt antisite | −1 | 1.96 | 0.17 |
| Si-on-Pb antisite | +2 | 1.90 | 0.40 |
| Si-on-Pb antisite | +1 | 1.99 | 0.14 |
| Si-on-Pb antisite | 0 | 2.99 | 0.01 |
| Si-on-C antisite | 0 | 0.87 | 0.01 |
| Si-on-C antisite | −1 | 2.61 | 0.30 |
| Si-on-Se antisite | 0 | 1.06 | 0.01 |
| Si-on-Se antisite | −1 | 2.53 | 0.10 |
| Pt vacancy | −1 | 5.56 | 0.29 |
| Pt vacancy | −2 | 6.44 | 0.36 |
| Pt vacancy | −3 | 7.30 | 0.69 |
| Pt vacancy | −4 | 9.15 | 1.03 |
| Pt interstitial | +2 | 0.81 | 0.40 |
| Pt-on-Na antisite | +3 | 1.23 | 0.67 |
| Pt-on-Na antisite | +2 | 1.18 | 0.29 |
| Pt-on-Na antisite | +1 | 1.55 | 0.13 |
| Pt-on-Mn antisite | +2 | 0.63 | 0.54 |
| Pt-on-Mn antisite | 0 | 0.16 | 0.01 |
| Pt-on-Mn antisite | −1 | 1.73 | 0.13 |
| Pt-on-Si antisite | 0 | 0.20 | 0.01 |
| Pt-on-Si antisite | −1 | 1.76 | 0.10 |
| Pt-on-Pb antisite | +1 | 1.39 | 0.14 |
| Pt-on-Pb antisite | 0 | 2.18 | 0.01 |
| Pt-on-Pb antisite | −1 | 4.54 | 0.10 |
| Pt-on-C antisite | 0 | 1.02 | 0.01 |
| Pt-on-C antisite | −1 | 3.06 | 0.14 |
| Pt-on-Se antisite | +1 | 0.93 | 0.12 |
| Pt-on-Se antisite | 0 | 0.94 | 0.01 |
| Pt-on-Se antisite | −1 | 2.82 | 0.09 |
| Pb vacancy | 0 | 1.73 | 0.01 |
| Pb vacancy | −1 | 2.51 | 0.18 |
| Pb vacancy | −2 | 3.22 | 0.29 |
| Pb interstitial | +2 | −0.55 | 0.30 |
| Pb interstitial | +1 | 0.32 | 0.15 |
| Pb interstitial | 0 | 1.43 | 0.01 |
| Pb interstitial | −1 | 3.79 | 0.18 |
| Pb-on-Na antisite | +1 | −0.36 | 0.09 |
| Pb-on-Na antisite | 0 | 0.60 | 0.01 |
| Pb-on-Na antisite | −1 | 2.07 | 0.15 |
| Pb-on-Mn antisite | 0 | 0.64 | 0.01 |
| Pb-on-Mn antisite | −1 | 2.22 | 0.13 |
| Pb-on-Mn antisite | −2 | 5.05 | 0.34 |
| Pb-on-Si antisite | 0 | 0.57 | 0.01 |
| Pb-on-Si antisite | −1 | 2.04 | 0.09 |
| Pb-on-Pt antisite | 0 | −0.21 | 0.01 |
| Pb-on-Pt antisite | −1 | 1.30 | 0.15 |
| Pb-on-Pt antisite | −2 | 3.12 | 0.33 |
| Pb-on-C antisite | 0 | 0.97 | 0.01 |
| Pb-on-C antisite | −1 | 2.65 | 0.17 |
| Pb-on-C antisite | −2 | 4.40 | 0.35 |
| Pb-on-Se antisite | 0 | 0.88 | 0.01 |
| Pb-on-Se antisite | −1 | 1.93 | 0.10 |
| Pb-on-Se antisite | −2 | 3.73 | 0.33 |
| C vacancy | −1 | 6.91 | 0.13 |
| C vacancy | −2 | 7.07 | 0.40 |
| C vacancy | −3 | 9.60 | 0.59 |
| C interstitial | +2 | 4.55 | 0.39 |
| C-on-Na antisite | +3 | 4.75 | 0.81 |
| C-on-Na antisite | +2 | 4.31 | 0.54 |
| C-on-Na antisite | +1 | 5.59 | 0.17 |
| C-on-Na antisite | 0 | 5.85 | 0.01 |
| C-on-Mn antisite | +1 | 1.33 | 0.12 |
| C-on-Mn antisite | 0 | 1.79 | 0.01 |
| C-on-Mn antisite | −1 | 3.42 | 0.22 |
| C-on-Si antisite | +1 | 1.33 | 0.10 |
| C-on-Si antisite | 0 | 1.94 | 0.01 |
| C-on-Si antisite | −1 | 3.55 | 0.18 |
| C-on-Pt antisite | +1 | 1.03 | 0.16 |
| C-on-Pt antisite | 0 | 1.19 | 0.01 |
| C-on-Pt antisite | −1 | 2.61 | 0.14 |
| C-on-Pb antisite | +1 | 5.60 | 0.26 |
| C-on-Pb antisite | 0 | 4.92 | 0.01 |
| C-on-Se antisite | +1 | 0.91 | 0.14 |
| C-on-Se antisite | 0 | 0.99 | 0.01 |
| C-on-Se antisite | −1 | 5.49 | 0.13 |
| Se vacancy | −1 | 4.99 | 0.29 |
| Se vacancy | −2 | 6.49 | 0.36 |
| Se vacancy | −3 | 7.70 | 0.67 |
| Se vacancy | −4 | 10.34 | 0.88 |
| Se interstitial | +4 | 2.30 | 1.33 |
| Se interstitial | +2 | 1.66 | 0.31 |
| Se-on-Na antisite | +3 | 1.10 | 0.74 |
| Se-on-Na antisite | +2 | 2.06 | 0.34 |
| Se-on-Na antisite | +1 | 2.05 | 0.12 |
| Se-on-Na antisite | 0 | 3.31 | 0.01 |
| Se-on-Mn antisite | +1 | 0.44 | 0.06 |
| Se-on-Mn antisite | 0 | 0.63 | 0.01 |
| Se-on-Mn antisite | −1 | 2.22 | 0.13 |
| Se-on-Si antisite | +2 | 0.66 | 0.30 |
| Se-on-Si antisite | +1 | 0.51 | 0.09 |
| Se-on-Si antisite | 0 | 0.57 | 0.01 |
| Se-on-Si antisite | −1 | 2.13 | 0.08 |
| Se-on-Pt antisite | +2 | 0.62 | 0.27 |
| Se-on-Pt antisite | +1 | 0.36 | 0.07 |
| Se-on-Pt antisite | 0 | 0.04 | 0.01 |
| Se-on-Pt antisite | −1 | 1.49 | 0.11 |
| Se-on-Pb antisite | +2 | 0.76 | 0.24 |
| Se-on-Pb antisite | +1 | 1.29 | 0.09 |
| Se-on-Pb antisite | 0 | 2.18 | 0.01 |
| Se-on-Pb antisite | −1 | 4.84 | 0.14 |
| Se-on-C antisite | +2 | −0.10 | 0.42 |
| Se-on-C antisite | 0 | 0.08 | 0.01 |
| Se-on-C antisite | −1 | 1.87 | 0.13 |
| F vacancy | +1 | −0.51 | 0.12 |
| F vacancy | 0 | 0.84 | 0.01 |
| F vacancy | −1 | 2.21 | 0.19 |
| F interstitial | +1 | 1.02 | 0.28 |
| F interstitial | 0 | 1.19 | 0.03 |
| F interstitial | −1 | 1.58 | 0.06 |

These are for a Fermi level at the valence band's top, and each grows by its charge times the Fermi level.

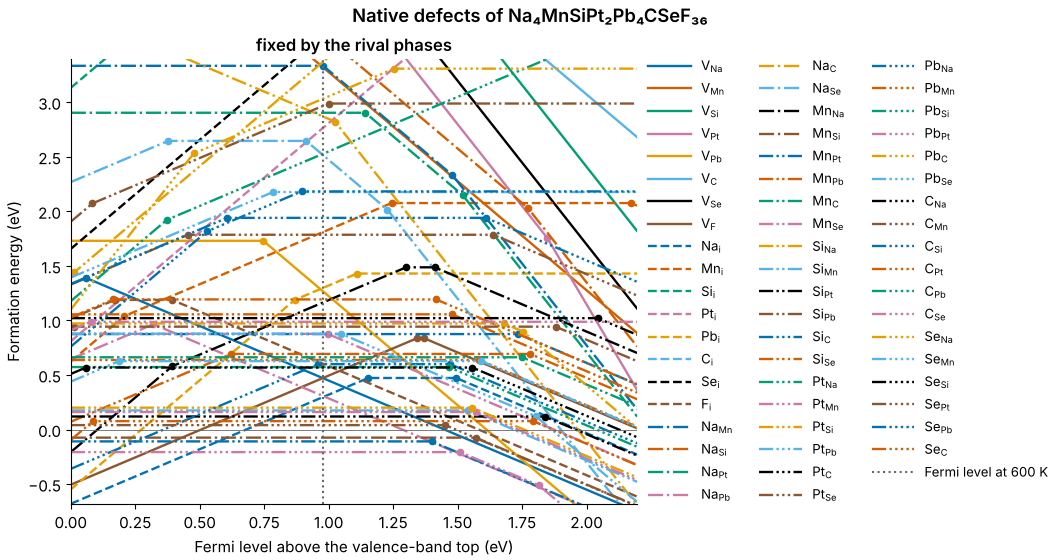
Each defect's formation energy against the Fermi level, in the lowest of the charge states that gave an energy, at the chemical potentials that the neighbouring phases fix. A line's slope is the charge, and a dot is a transition level. Vacancies (V) are solid, interstitials (i) dashed and antisites dash-dotted. The dotted line is the Fermi level at which the undoped crystal is neutral at 600 K. Lines above 3.4 eV or below −0.7 eV are cut off.

| Defect | Transition levels (eV above the valence band's top) |
|---|---|
| Na vacancy | (+1/−1) at 0.06 ± 0.15 (at +1 a hole is on a host Pb 3.4 Å away) |
| Na interstitial | (+1/0) at 1.15 ± 0.08; (0/−1) at 1.49 ± 0.14 (at −1 an electron is on a host Mn 6.2 Å away) |
| Na-on-Mn antisite | (0/−2) at 0.98 ± 0.22; (−2/−3) at 1.48 ± 0.87 (at 0 a hole is on a host Pb 3.5 Å away) (at −2 the hole is on a host Pb 4.1 Å away) |
| Na-on-Si antisite | (0/−2) at 0.99 ± 0.24; (−2/−3) at 1.77 ± 0.71 (at 0 a hole is on a host Pb 3.3 Å away) (at −2 the hole is on a host Pb 3.3 Å away) |
| Na-on-Pt antisite | (0/−2) at 1.14 ± 0.12; (−2/−3) at 1.52 ± 0.63 (at 0 a hole is on a host Pb 3.6 Å away) (at −2 the hole is on a host Pb 3.7 Å away) (no energy for charge −1) |
| Na-on-Pb antisite | (+1/−1) at 0.32 ± 0.15 |
| Na-on-C antisite | (−1/−3) at 1.02 ± 0.45 (no energy for charge −2) |
| Na-on-Se antisite | (+1/0) at 0.38 ± 0.24; (0/−2) at 0.91 ± 0.26; (−2/−3) at 1.23 ± 1.02 (at +1 a hole is on a host Pb 4.0 Å away) (at 0 a hole is on a host Pb 3.6 Å away) (at −2 the hole is on a host Pb 3.4 Å away) |
| Mn vacancy | −2 throughout, of the charges tried |
| Mn interstitial | (+2/+1) at 0.21 ± 0.33; (+1/0) at 1.24 ± 0.11; (0/−1) at 2.17 ± 0.17 (at 0 an electron is on a host Mn 5.6 Å away) |
| Mn-on-Na antisite | (+2/+1) at 0.39 ± 0.28; (+1/0) at 1.30 ± 0.12; (0/−1) at 1.41 ± 0.17 (at 0 an electron is on a host Mn 6.9 Å away) (at −1 an electron is on a host Mn 6.9 Å away) |
| Mn-on-Si antisite | (0/−1) at 1.57 ± 0.07 |
| Mn-on-Pt antisite | (0/−1) at 1.40 ± 0.10 |
| Mn-on-Pb antisite | (+1/0) at 0.62 ± 0.25; (0/−1) at 1.78 ± 0.10 |
| Mn-on-C antisite | (0/−1) at 1.75 ± 0.11 |
| Mn-on-Se antisite | (0/−1) at 1.00 ± 0.10 |
| Si vacancy | (−1/−2) at 0.11 ± 0.42; (−2/−3) at 1.33 ± 0.80 |
| Si interstitial | +2 throughout, of the charges tried (at +2 an electron is on a host Mn 3.7 Å away) |
| Si-on-Na antisite | (+3/+2) at 0.01 ± 0.76; (+2/0) at 1.38 ± 0.19 (at 0 an electron is on a host Mn 3.8 Å away) |
| Si-on-Mn antisite | (0/−1) at 1.54 ± 0.11 (at −1 the electron is on a host Mn 7.6 Å away) |
| Si-on-Pt antisite | (0/−1) at 1.84 ± 0.17 (doubtful: partly filled orbitals at −1) (at −1 the electron is on a host Mn 4.9 Å away) |
| Si-on-Pb antisite | (+2/+1) at 0.08 ± 0.42; (+1/0) at 1.00 ± 0.14 |
| Si-on-C antisite | (0/−1) at 1.74 ± 0.30 (doubtful: partly filled orbitals at −1) (at −1 the electron is on a host Mn 6.8 Å away) |
| Si-on-Se antisite | (0/−1) at 1.48 ± 0.10 (at −1 the electron is on a host Mn 7.4 Å away) |
| Pt vacancy | (−1/−3) at 0.87 ± 0.37; (−3/−4) at 1.85 ± 1.24 (at −1 a hole is on a host Pb 3.3 Å away) (at −3 the hole is on a host Pb 3.7 Å away) |
| Pt interstitial | only +2 is known (no energy for charge +3) |
| Pt-on-Na antisite | (+2/+1) at 0.37 ± 0.31 (at +1 an electron is on a host Mn 3.9 Å away) (no energy for charge 0) |
| Pt-on-Mn antisite | (0/−1) at 1.57 ± 0.12 (at −1 the electron is on a host Mn 7.6 Å away) |
| Pt-on-Si antisite | (0/−1) at 1.56 ± 0.10 (at −1 the electron is on a host Mn 5.1 Å away) |
| Pt-on-Pb antisite | (+1/0) at 0.78 ± 0.13 |
| Pt-on-C antisite | (0/−1) at 2.04 ± 0.13 |
| Pt-on-Se antisite | (+1/0) at 0.01 ± 0.12; (0/−1) at 1.88 ± 0.09 |
| Pb vacancy | (0/−2) at 0.75 ± 0.15 |
| Pb interstitial | (+2/+1) at 0.87 ± 0.33; (+1/0) at 1.11 ± 0.15 (at +1 the electron is on a host Mn 3.4 Å away) (at 0 an electron is on a host Mn 3.4 Å away) |
| Pb-on-Na antisite | (+1/0) at 0.96 ± 0.09; (0/−1) at 1.47 ± 0.14 (at 0 the electron is on a host Mn 3.6 Å away) (at −1 an electron is on a host Mn 4.2 Å away) |
| Pb-on-Mn antisite | (0/−1) at 1.58 ± 0.13 (at −1 an electron is on a host Mn 7.5 Å away) |
| Pb-on-Si antisite | (0/−1) at 1.47 ± 0.08 (at −1 an electron is on a host Mn 4.9 Å away) (no energy for charge −2) |
| Pb-on-Pt antisite | (0/−1) at 1.51 ± 0.15; (−1/−2) at 1.82 ± 0.36 (at −1 an electron is on a host Mn 5.7 Å away) (at −2 an electron is on a host Mn 5.4 Å away) |
| Pb-on-C antisite | (0/−1) at 1.68 ± 0.17; (−1/−2) at 1.75 ± 0.39 (at −1 an electron is on a host Mn 6.6 Å away) (at −2 an electron is on a host Mn 6.7 Å away) |
| Pb-on-Se antisite | (0/−1) at 1.05 ± 0.09; (−1/−2) at 1.80 ± 0.34 (at −2 an electron is on a host Mn 7.6 Å away) |
| C vacancy | (−1/−2) at 0.16 ± 0.42 (at −1 a hole is on a host Pb 3.8 Å away) (no energy for charge −4) |
| C interstitial | +2 throughout, of the charges tried |
| C-on-Na antisite | (+2/0) at 0.77 ± 0.27 |
| C-on-Mn antisite | (+1/0) at 0.45 ± 0.11; (0/−1) at 1.64 ± 0.22 (at +1 the hole is on a host Pb 4.1 Å away) (at −1 the electron is on a host Mn 7.5 Å away) |
| C-on-Si antisite | (+1/0) at 0.61 ± 0.10; (0/−1) at 1.61 ± 0.18 (at +1 the hole is on a host Pb 4.2 Å away) |
| C-on-Pt antisite | (+1/0) at 0.17 ± 0.16; (0/−1) at 1.42 ± 0.13 (at +1 the hole is on a host Pb 4.7 Å away) (at −1 the electron is on a host Mn 5.8 Å away) |
| C-on-Pb antisite | 0 throughout, of the charges tried |
| C-on-Se antisite | (+1/0) at 0.08 ± 0.13 (at +1 the hole is on a host Pb 3.9 Å away) |
| Se vacancy | (−1/−3) at 1.35 ± 0.36 |
| Se interstitial | +2 throughout, of the charges tried |
| Se-on-Na antisite | (+3/+1) at 0.48 ± 0.38; (+1/0) at 1.25 ± 0.12 |
| Se-on-Mn antisite | (+1/0) at 0.19 ± 0.05; (0/−1) at 1.59 ± 0.13 (at −1 the electron is on a host Mn 7.6 Å away) |
| Se-on-Si antisite | (+1/0) at 0.06 ± 0.08; (0/−1) at 1.56 ± 0.08 (at −1 the electron is on a host Mn 5.2 Å away) |
| Se-on-Pt antisite | (0/−1) at 1.45 ± 0.11 (at −1 the electron is on a host Mn 5.6 Å away) |
| Se-on-Pb antisite | (+2/+1) at 0.53 ± 0.26; (+1/0) at 0.89 ± 0.09 |
| Se-on-C antisite | (+2/0) at 0.09 ± 0.21; (0/−1) at 1.79 ± 0.12 (at −1 the electron is on a host Mn 6.4 Å away) |
| F vacancy | (+1/0) at 1.34 ± 0.12; (0/−1) at 1.37 ± 0.18 (at 0 the electron is on a host Mn 5.8 Å away) (at −1 an electron is on a host Mn 5.7 Å away) |
| F interstitial | (+1/0) at 0.17 ± 0.28; (0/−1) at 0.39 ± 0.06 (at +1 a hole is on a host Pb 4.3 Å away) |

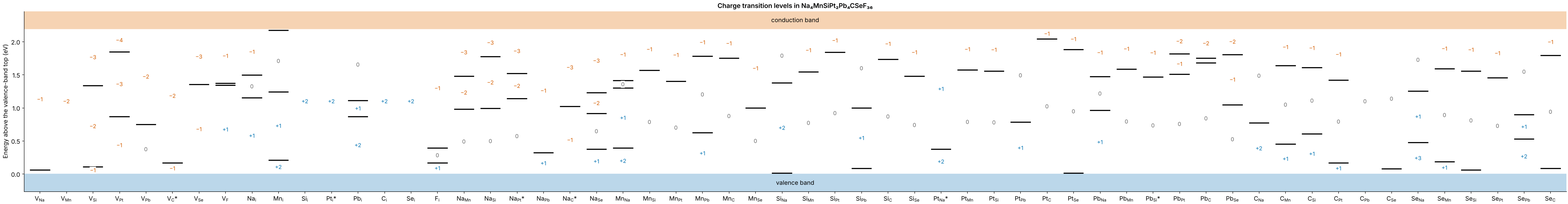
Each defect's transition levels in the gap, as black bars, with the charge that it takes for a Fermi level between them. Only some charges were tried, so a level can be missing, most of all for a dear defect. A defect without a bar keeps one of those charges across the gap, and a range too narrow for a label has none. A star marks one for which some charge gave no energy, so that its levels may be incomplete or misplaced. No error bars are drawn, though for 2 of these levels they exceed 1 eV.

### Disorder that keeps the composition

A set of defects that changes neither the composition nor the charge has an energy that depends on no chemical potential or band edge. Its members are far apart, and take the cheapest of their calculated charges that cancel, one for each kind. Where a charge gave no energy, that can force unlikely ones, and the sum is only an upper bound. In its error bar their changes with k add with their signs.

| Set | Defects | Their E_f against the pure elements (eV) | Sum (eV) | For each defect (eV) |
|---|---|---|---|---|
| Mn–Pt exchange | Mn-on-Pt antisite at 0, Pt-on-Mn antisite at 0 | (−5.99) + (6.04) | 0.05 ± 0.01 | 0.03 |
| Mn–Si exchange | Mn-on-Si antisite at 0, Si-on-Mn antisite at 0 | (3.63) + (−3.53) | 0.10 ± 0.01 | 0.05 |
| Si–Pt exchange | Si-on-Pt antisite at 0, Pt-on-Si antisite at 0 | (−9.46) + (9.78) | 0.32 ± 0.02 | 0.16 |
| Na Frenkel pair | Na vacancy at −1, Na interstitial at +1 | (6.06) + (−5.30) | 0.77 ± 0.12 | 0.38 |
| Na–Pb exchange | Na-on-Pb antisite at −1, Pb-on-Na antisite at +1 | (1.23) + (−0.31) | 0.92 ± 0.14 | 0.46 |
| Pt–Se exchange | Pt-on-Se antisite at 0, Se-on-Pt antisite at 0 | (1.95) + (−0.96) | 0.98 ± 0.02 | 0.49 |
| C–Se exchange | C-on-Se antisite at 0, Se-on-C antisite at 0 | (0.45) + (0.61) | 1.06 ± 0.01 | 0.53 |
| F Frenkel pair | F vacancy at +1, F interstitial at −1 | (1.03) + (0.05) | 1.08 ± 0.14 | 0.54 |
| Mn–Pb exchange | Mn-on-Pb antisite at 0, Pb-on-Mn antisite at 0 | (−2.31) + (3.64) | 1.33 ± 0.02 | 0.66 |
| Mn–Se exchange | Mn-on-Se antisite at 0, Se-on-Mn antisite at 0 | (−4.00) + (5.50) | 1.50 ± 0.02 | 0.75 |
| Si–Se exchange | Si-on-Se antisite at 0, Se-on-Si antisite at 0 | (−7.52) + (9.15) | 1.62 ± 0.01 | 0.81 |
| Pt–Pb exchange | Pt-on-Pb antisite at 0, Pb-on-Pt antisite at 0 | (5.05) + (−3.08) | 1.97 ± 0.02 | 0.98 |
| Pt–C exchange | Pt-on-C antisite at 0, C-on-Pt antisite at 0 | (2.56) + (−0.34) | 2.21 ± 0.01 | 1.11 |
| Mn–C exchange | Mn-on-C antisite at 0, C-on-Mn antisite at 0 | (−3.68) + (6.13) | 2.45 ± 0.01 | 1.22 |
| Pb Frenkel pair | Pb vacancy at −2, Pb interstitial at +2 | (7.78) + (−5.11) | 2.67 ± 0.42 | 1.34 |
| Si–C exchange | Si-on-C antisite at 0, C-on-Si antisite at 0 | (−7.17) + (9.99) | 2.81 ± 0.01 | 1.41 |
| Pb–Se exchange | Pb-on-Se antisite at 0, Se-on-Pb antisite at 0 | (−1.00) + (4.06) | 3.06 ± 0.01 | 1.53 |
| Si–Pb exchange | Si-on-Pb antisite at 0, Pb-on-Si antisite at 0 | (−3.72) + (7.28) | 3.56 ± 0.02 | 1.78 |
| Na–Mn exchange | Na-on-Mn antisite at −1, Mn-on-Na antisite at +1 | (7.42) + (−2.76) | 4.66 ± 0.26 | 2.33 |
| Na–Se exchange | Na-on-Se antisite at −1, Se-on-Na antisite at +1 | (1.90) + (3.98) | 5.88 ± 0.24 | 2.94 |
| Pb–C exchange | Pb-on-C antisite at 0, C-on-Pb antisite at 0 | (−0.37) + (6.26) | 5.89 ± 0.02 | 2.95 |
| Mn Frenkel pair | Mn vacancy at −2, Mn interstitial at +2 | (12.84) + (−6.94) | 5.90 ± 0.70 | 2.95 |
| Na–Pt exchange | Na-on-Pt antisite at −2, Pt-on-Na antisite at +2 | (2.26) + (4.11) | 6.36 ± 0.37 | 3.18 |
| Na–Si exchange | Na-on-Si antisite at −2, Si-on-Na antisite at +2 | (12.23) + (−5.24) | 6.99 ± 0.62 | 3.49 |
| Pt Frenkel pair | Pt vacancy at −2, Pt interstitial at +2 | (8.13) + (−0.88) | 7.25 ± 0.54 | 3.63 |
| Se Frenkel pair | Se vacancy at −2, Se interstitial at +2 | (9.18) + (−1.03) | 8.15 ± 0.48 | 4.07 |
| Na–C exchange | Na-on-C antisite at −1, C-on-Na antisite at +1 | (2.45) + (6.98) | 9.44 ± 0.39 | 4.72 |
| Si Frenkel pair | Si vacancy at −2, Si interstitial at +2 | (18.34) + (−8.14) | 10.21 ± 0.73 | 5.10 |
| C Frenkel pair | C vacancy at −2, C interstitial at +2 | (10.29) + (1.33) | 11.62 ± 0.56 | 5.81 |

### Limits

## Dopants and hydrogen in polymorph F3 of Na₄MnSiPt₂Pb₄CSeF₃₆

### The set-up

A dopant is useful if it takes a site as an ion of another charge, and leaves its spare electron or hole in a band. For each of the crystal's ions, the ion of one charge more or less that is nearest to it in tabulated radius, from a list of common dopants, was tried where one was near enough. Hydrogen, which gets into most crystals, was put between the sites.

The supercell of 100 atoms, the settings of VASP's r²SCAN+rVV10+U, the formation energy and the crystal's chemical potentials are those of the native point defects. There the perfect cell's energy was −1215.3589 eV, and the band edges gave E_v = −0.234 eV and a gap of 2.20 eV.

### The dopants' chemical potentials

Each dopant is as rich as it can be without forming its pure element, or one of a few of its binaries with the crystal's elements. Unlike the crystal's own competing phases, these keep their calculated energies. Its other compounds weren't calculated, and any that form first would raise its formation energy, so these values favour dissolving it. The transition levels don't depend on that. A substitute was tried ionised and neutral, and with one more carrier if the neutral one kept its first, since two carriers together can be cheaper than one.

VASP's last line for each pure dopant is this, with the cell that it's for.

```
Al1     1 F= -.66687393E+01 E0= -.66677537E+01  d E =-.197128E-02
Ga4     1 F= -.44131874E+02 E0= -.44129737E+02  d E =-.427402E-02
Nb1     1 F= -.24539908E+02 E0= -.24535747E+02  d E =-.832239E-02
Ca1     1 F= -.67510948E+01 E0= -.67486531E+01  d E =-.488345E-02
Ag1     1 F= -.21035940E+02 E0= -.21035164E+02  d E =-.155172E-02
H2      1 F= -.68199768E+01 E0= -.68199768E+01  d E =-.303716E-40
```

So for each atom they have −6.6678 eV for Al, −11.0324 eV for Ga, −24.5357 eV for Nb, −6.7487 eV for Ca, −21.0352 eV for Ag and −3.4100 eV for H.

For the binaries it printed these.

```
Al2F6       1 F= -.61549853E+02 E0= -.61549853E+02  d E =-.320089E-23
F6Ga2       1 F= -.62293002E+02 E0= -.62293002E+02  d E =-.572706E-27
Nb4F20      1 F= -.23115054E+03 E0= -.23115054E+03  d E =-.956431E-17
Ca1F2       1 F= -.25227987E+02 E0= -.25227987E+02  d E =-.231537E-21
Ag1F1       1 F= -.26122686E+02 E0= -.26122084E+02  d E =-.120432E-02
Ag2F1       1 F= -.47460718E+02 E0= -.47460114E+02  d E =-.120843E-02
Ag4F8       1 F= -.12247185E+03 E0= -.12246064E+03  d E =-.224289E-01  mag=     2.9581
Na1H1       1 F= -.73089194E+01 E0= -.73089194E+01  d E =-.969110E-75
Si4H16      1 F= -.89436378E+02 E0= -.89436378E+02  d E =-.165643E-15
H4C1        1 F= -.24767849E+02 E0= -.24767849E+02  d E =-.156417E-31
F2H2        1 F= -.19069991E+02 E0= -.19069991E+02  d E =-.144227E-22
```

A binary D_m X_n with a formation energy ΔH from the pure elements allows at most Δμ(D) = (ΔH − n Δμ(X))/m.

| Binary | ΔH (eV for its formula) | Most Δμ of the dopant, fixed by the rival phases (eV) |
|---|---|---|
| AlF₃ | −15.54 | −10.93 |
| GaF₃ | −11.54 | −6.94 |
| NbF₅ | −18.97 | −11.30 |
| CaF₂ | −12.77 | −9.70 |
| AgF | −2.23 | −0.70 |
| Ag₂F | −2.53 | −0.50 |
| AgF₂ | −3.87 | −0.80 |
| NaH | −0.62 | 3.99 |
| SiH₄ | −0.02 | 2.81 |
| H₄C | −1.26 | 0.49 |
| HF | −3.27 | −1.73 |

The lowest limit counts, and the pure element's is 0.

| Dopant | Δμ, fixed by the rival phases (eV) |
|---|---|
| Al | −10.93, by AlF₃ |
| Ga | −6.94, by GaF₃ |
| Nb | −11.30, by NbF₅ |
| Ca | −9.70, by CaF₂ |
| Ag | −0.80, by AgF₂ |
| H | −1.73, by HF |

### Choosing each dopant's site

Each was first relaxed on every distinct site, neutral, in the potential PET-MAD, which returned these energies in eV. A star marks a relaxation that hadn't ended. An element's distinct sites are numbered, and so are the voids between the atoms, the widest first.

| Dopant | Sites |
|---|---|
| Al-on-Mn substitute | Mn1 −521.523 |
| Ga-on-Pt substitute | Pt1 −523.451; Pt2 −523.514 |
| Nb-on-Pt substitute | Pt1 −535.912; Pt2 −535.424 |
| Ca-on-Na substitute | Na1 −526.236; Na2 −526.386; Na3 −526.606; Na4 −526.353 |
| Al-on-Se substitute | Se1 −529.235 |
| Ag-on-Pb substitute | Pb1 −517.232; Pb2 −517.321; Pb3 −517.290; Pb4 −517.108 |
| H interstitial | void 1 −522.627*; void 2 −522.095*; void 3 −526.297*; void 4 −522.804*; void 5 −526.132; void 6 −526.379; void 7 −525.229*; void 8 −526.710 |

Together these 22 relaxations took 2 min of wall time on 60 CPU cores.

### The dopants, one by one

Each cell's orbitals, correction and error bar are found as for the native defects.

#### The Al-on-Mn substitute, on site Mn1

##### Charge +1, started with one Pb oxidised by two

VASP printed this energy after each step of the relaxation, in eV, and then these last iterations.

```
   1 F= -.12091933E+04 E0= -.12091933E+04  d E =-.670703E-32  mag=     2.9993
   1 F= -.12109436E+04 E0= -.12109436E+04  d E =-.121094E+04  mag=     3.0000
   2 F= -.12111676E+04 E0= -.12111676E+04  d E =-.121117E+04  mag=     3.0000
   3 F= -.12113469E+04 E0= -.12113469E+04  d E =-.121135E+04  mag=     3.0000
   4 F= -.12113825E+04 E0= -.12113825E+04  d E =-.121138E+04  mag=     3.0000
   5 F= -.12115356E+04 E0= -.12115356E+04  d E =-.121154E+04  mag=     3.0000
   6 F= -.12115546E+04 E0= -.12115546E+04  d E =-.121155E+04  mag=     3.0000
   7 F= -.12115685E+04 E0= -.12115685E+04  d E =-.121157E+04  mag=     3.0000
   8 F= -.12115789E+04 E0= -.12115789E+04  d E =-.121158E+04  mag=     3.0000
   9 F= -.12115910E+04 E0= -.12115910E+04  d E =-.121159E+04  mag=     3.0000
  10 F= -.12116128E+04 E0= -.12116128E+04  d E =-.121161E+04  mag=     3.0000
  11 F= -.12115904E+04 E0= -.12115904E+04  d E =-.121159E+04  mag=     3.0000
  12 F= -.12116587E+04 E0= -.12116587E+04  d E =-.121166E+04  mag=     3.0000
  13 F= -.12116913E+04 E0= -.12116913E+04  d E =-.121169E+04  mag=     3.0000
  14 F= -.12117227E+04 E0= -.12117227E+04  d E =-.121172E+04  mag=     3.0000
  15 F= -.12117537E+04 E0= -.12117537E+04  d E =-.121175E+04  mag=     3.0000
  16 F= -.12117593E+04 E0= -.12117593E+04  d E =-.121176E+04  mag=     3.0000
  17 F= -.12117945E+04 E0= -.12117945E+04  d E =-.121179E+04  mag=     3.0000
  18 F= -.12118017E+04 E0= -.12118017E+04  d E =-.121180E+04  mag=     3.0000
  19 F= -.12118116E+04 E0= -.12118116E+04  d E =-.121181E+04  mag=     3.0000
  20 F= -.12118171E+04 E0= -.12118171E+04  d E =-.121182E+04  mag=     3.0000
  21 F= -.12118214E+04 E0= -.12118214E+04  d E =-.121182E+04  mag=     3.0000
  22 F= -.12118245E+04 E0= -.12118245E+04  d E =-.121182E+04  mag=     3.0000
   1 F= -.12118261E+04 E0= -.12118261E+04  d E =-.175362E-19  mag=     3.0000

       N       E                     dE             d eps       ncg     rms          rms(c)
...
DAV:   5    -0.121182905387E+04   -0.54985E-02   -0.66018E-02  1744   0.549E-01    0.425E-01
DAV:   6    -0.121182747200E+04    0.15819E-02   -0.80529E-03  1832   0.228E-01    0.252E-01
DAV:   7    -0.121182686698E+04    0.60502E-03   -0.27588E-03  1632   0.149E-01    0.144E-01
DAV:   8    -0.121182644460E+04    0.42238E-03   -0.12500E-03  1408   0.132E-01    0.721E-02
DAV:   9    -0.121182618222E+04    0.26238E-03   -0.66794E-04  1088   0.130E-01    0.441E-02
DAV:  10    -0.121182612876E+04    0.53458E-04   -0.75833E-04  1136   0.943E-02
   1 F= -.12118261E+04 E0= -.12118261E+04  d E =-.175362E-19  mag=     3.0000

  free  energy   TOTEN  =     -1211.82612876 eV
  energy  without entropy=    -1211.82612876  energy(sigma->0) =    -1211.82612876
```

It has 2 holes more than the nominal charges would give. It started from the atoms of charge 0, with that cation's neighbours drawn in. In 24 steps F fell by 2.63 eV, E0 ended at −1211.8261 eV, and the largest force ended at 0.080 eV/Å. The cell's moment is 3.00 μB, against 6.00 without the defect. The relaxation and the second sampling of k took 66 min of wall time on 16 CPU cores.

Its atoms are C 1 to 2, F 3 to 74, Na 75 to 82, Al 83, Si 84 to 85, Mn 86, Se 87 to 88, Pt 89 to 92 and Pb 93 to 100. These are the relaxed atoms nearest to the defect, and any others that moved far, with the moments that VASP found in their spheres.

| Atom | From the defect (Å) | Offset x, y, z (Å) | Moved (Å) | Moment (μB) |
|---|---|---|---|---|
| Al83 (the defect's) | 0.00 | 0.00 0.00 0.00 | 0.22 | 0.00 |
| F23 | 1.77 | 0.31 −1.74 0.06 | 0.21 | 0.00 |
| F46 | 1.81 | 1.68 0.42 −0.53 | 0.16 | 0.00 |
| F8 | 1.81 | −1.69 −0.35 0.55 | 0.28 | 0.00 |
| F33 | 1.82 | 0.37 0.27 1.76 | 0.22 | 0.00 |
| F67 | 1.82 | −0.41 1.76 −0.22 | 0.35 | 0.00 |
| F26 | 1.90 | −0.51 −0.22 −1.81 | 0.33 | 0.00 |
| Pb93 | 3.32 | −1.33 −0.88 2.91 | 0.55 | 0.00 |
| Pb98 | 3.43 | 1.68 2.90 −0.71 | 0.10 | 0.00 |
| F54 | 3.62 | 0.98 1.98 −2.86 | 0.35 | 0.00 |
| F48 | 3.70 | 1.26 −1.56 −3.11 | 0.87 | 0.00 |
| Se88 | 3.72 | −0.29 −3.00 −2.18 | 0.13 | 0.00 |
| Na80 | 3.73 | 0.20 2.30 2.92 | 0.07 | 0.00 |
| F49 | 3.74 | −1.90 1.55 2.83 | 0.09 | 0.00 |
| Pb96 | 3.79 | 0.36 0.26 −3.76 | 0.33 | 0.00 |
| F56 | 4.02 | −1.47 1.62 −3.37 | 0.56 | 0.00 |
| F36 | 4.76 | −1.72 −3.98 −1.96 | 0.39 | 0.00 |
| F16 | 5.47 | −0.02 −0.91 −5.40 | 1.05 | 0.00 |
| F25 | 6.52 | −3.42 2.65 −4.88 | 0.32 | 0.00 |

VASP's levels round the last filled one were these, in eV.

```
 spin component 1
 k-point     1 :       0.2300    0.2700   -0.3750
  band No.  band energies     occupation
    374      -0.3745      1.00000
    375      -0.3611      1.00000
    376      -0.3394      1.00000
    377      -0.3077      1.00000
    378      -0.2836      1.00000
    379      -0.2649      1.00000
    380       1.0734      0.00000
    381       1.9407      0.00000
    382       2.1664      0.00000
    383       2.4996      0.00000
    384       2.6195      0.00000
    385       2.7345      0.00000
 spin component 2
 k-point     1 :       0.2300    0.2700   -0.3750
  band No.  band energies     occupation
    371      -0.3750      1.00000
    372      -0.3622      1.00000
    373      -0.3408      1.00000
    374      -0.3075      1.00000
    375      -0.2868      1.00000
    376      -0.2661      1.00000
    377       1.0735      0.00000
    378       2.4952      0.00000
    379       2.6049      0.00000
    380       2.7282      0.00000
    381       2.8374      0.00000
    382       2.9393      0.00000
```

The mean potential at the atoms differs from the perfect cell's so that +0.041 eV is added to each, and the perfect cell's highest filled level, −0.242 eV, is taken away. The shares are from VASP's projections on the atoms.

| Spin | Band | Level (eV) | Filling | Atoms spanned | Largest shares |
|---|---|---|---|---|---|
| up | 379 | 0.02 | 1.00 | 6.3 | Pt91 32%, Pt90 19%, F25 9% |
| up | 380 | 1.36 | 0.00 | 5.4 | Pb96 38%, F16 12%, F54 10% |
| down | 376 | 0.02 | 1.00 | 6 | Pt91 33%, Pt90 18%, F25 9% |
| down | 377 | 1.36 | 0.00 | 5.4 | Pb96 38%, F16 12%, F54 10% |

VASP's potentials at the atoms were these, in eV.

```
       1 -61.5941       2 -61.8509       3 -82.8100       4 -82.4557       5 -82.7492
       6 -82.5271       7 -84.5358       8 -81.5497       9 -84.5043      10 -82.6047
      11 -82.6219      12 -82.4006      13 -82.7277      14 -83.5859      15 -82.4245
      16 -82.7434      17 -81.3288      18 -81.1473      19 -82.5816      20 -82.9889
      21 -83.4087      22 -82.3440      23 -81.1891      24 -82.1832      25 -81.8227
      26 -82.6230      27 -82.4505      28 -81.7480      29 -81.8591      30 -82.3362
      31 -82.4962      32 -84.8058      33 -81.6956      34 -84.4498      35 -82.5409
      36 -84.1940      37 -82.0709      38 -83.2827      39 -82.6614      40 -82.3364
      41 -82.7462      42 -82.5552      43 -84.7705      44 -82.5264      45 -84.7995
      46 -81.6796      47 -82.7654      48 -82.3569      49 -82.7063      50 -84.4257
      51 -82.8198      52 -81.1960      53 -81.4801      54 -82.7631      55 -82.3872
      56 -83.5426      57 -82.9289      58 -82.4389      59 -82.1985      60 -82.0131
      61 -81.8334      62 -82.3453      63 -82.9073      64 -81.8356      65 -81.7697
      66 -82.0919      67 -81.7529      68 -84.6112      69 -82.2033      70 -84.7287
      71 -82.8049      72 -82.2650      73 -82.1236      74 -82.7633      75 -51.0685
      76 -50.4171      77 -50.3393      78 -50.4014      79 -51.0258      80 -50.4902
      81 -50.4609      82 -50.3468      83 -80.2769      84 -91.5041      85 -91.3815
      86 -81.5061      87 -64.9629      88 -65.8381      89 -80.1298      90 -80.0244
      91 -80.0713      92 -80.1199      93-101.3228      94-101.3231      95-101.8829
      96-102.6922      97-101.2650      98-101.2028      99-101.3923     100-101.1695
```

The point-charge model gives +0.195 eV for the images. Beyond 5.07 Å the 58 far atoms' potentials differ from the model's by +0.106 V, with a scatter of 0.262 V. So E_corr = 0.195 − (+1)(0.106) = +0.089 eV.

E_defect − E_perfect = −1211.8261 − (−1215.3589) = 3.533 eV.

With the second sampling of k the same atoms gave this.

```
   1 F= -.12117469E+04 E0= -.12117469E+04  d E =-.253915E-18  mag=     2.9999
```

There the difference is −1211.7469 − (−1215.2737) = 3.527 eV. The error bar is √(0.006² + 0.262² + 0.001²), which is rounded to 0.26 eV.

Against the pure elements, with E_F = 0, E_f = 3.533 + (0.089) + (−12.609) − (−6.668) + (+1)(−0.234) = −2.55 ± 0.26 eV. It becomes −2.55 + (−7.56) − (−10.93) = 0.82 eV when fixed by the rival phases.

##### Charge 0

VASP printed this energy after each step of the relaxation, in eV, and then these last iterations.

```
   1 F= -.12105764E+04 E0= -.12105730E+04  d E =-.685618E-02  mag=     4.0000
   1 F= -.12109185E+04 E0= -.12109183E+04  d E =-.121092E+04  mag=     3.9999
   2 F= -.12111550E+04 E0= -.12111549E+04  d E =-.121115E+04  mag=     4.0000
   3 F= -.12113923E+04 E0= -.12113923E+04  d E =-.121139E+04  mag=     4.0000
   4 F= -.12114768E+04 E0= -.12114768E+04  d E =-.121148E+04  mag=     4.0000
   5 F= -.12115062E+04 E0= -.12115062E+04  d E =-.121151E+04  mag=     4.0000
   6 F= -.12115298E+04 E0= -.12115298E+04  d E =-.121153E+04  mag=     4.0000
   7 F= -.12115405E+04 E0= -.12115405E+04  d E =-.121154E+04  mag=     4.0000
   8 F= -.12115539E+04 E0= -.12115539E+04  d E =-.121155E+04  mag=     4.0000
   9 F= -.12115593E+04 E0= -.12115593E+04  d E =-.121156E+04  mag=     4.0000
  10 F= -.12115659E+04 E0= -.12115659E+04  d E =-.121157E+04  mag=     4.0000
  11 F= -.12115695E+04 E0= -.12115695E+04  d E =-.121157E+04  mag=     4.0000
  12 F= -.12115695E+04 E0= -.12115695E+04  d E =-.121157E+04  mag=     4.0000
  13 F= -.12115734E+04 E0= -.12115734E+04  d E =-.121157E+04  mag=     4.0000
  14 F= -.12115697E+04 E0= -.12115697E+04  d E =-.121157E+04  mag=     4.0000
  15 F= -.12115754E+04 E0= -.12115754E+04  d E =-.121158E+04  mag=     4.0000
  16 F= -.12114961E+04 E0= -.12114961E+04  d E =-.121150E+04  mag=     4.0000
  17 F= -.12115758E+04 E0= -.12115758E+04  d E =-.121158E+04  mag=     4.0000
  18 F= -.12115589E+04 E0= -.12115589E+04  d E =-.121156E+04  mag=     4.0000
  19 F= -.12115754E+04 E0= -.12115754E+04  d E =-.121158E+04  mag=     4.0000
  20 F= -.12115446E+04 E0= -.12115446E+04  d E =-.121154E+04  mag=     4.0000
   1 F= -.12115759E+04 E0= -.12115759E+04  d E =-.488876E-13  mag=     4.0000

       N       E                     dE             d eps       ncg     rms          rms(c)
DAV:   1    -0.121157591197E+04   -0.12116E+04   -0.17820E-04   800   0.353E-02    0.144E-02
DAV:   2    -0.121157591535E+04   -0.33779E-05   -0.39644E-05   832   0.218E-02    0.152E-02
DAV:   3    -0.121157591601E+04   -0.66159E-06   -0.15719E-05   824   0.116E-02
   1 F= -.12115759E+04 E0= -.12115759E+04  d E =-.488876E-13  mag=     4.0000

  free  energy   TOTEN  =     -1211.57591601 eV
  energy  without entropy=    -1211.57591601  energy(sigma->0) =    -1211.57591601
```

It has 1 hole more than the nominal charges would give. It started from PET-MAD's structure, with the bonds round one or two ions bent to hold the extra charge, slightly shaken. In 22 steps F fell by 1.00 eV, E0 ended at −1211.5759 eV, and the largest force ended at 0.081 eV/Å. The cell's moment is 4.00 μB, against 6.00 without the defect. The relaxation and the second sampling of k took 119 min of wall time on 16 CPU cores.

Its atoms are C 1 to 2, F 3 to 74, Na 75 to 82, Al 83, Si 84 to 85, Mn 86, Se 87 to 88, Pt 89 to 92 and Pb 93 to 100. These are the relaxed atoms nearest to the defect, and any others that moved far, with the moments that VASP found in their spheres.

| Atom | From the defect (Å) | Offset x, y, z (Å) | Moved (Å) | Moment (μB) |
|---|---|---|---|---|
| Al83 (the defect's) | 0.00 | 0.00 0.00 0.00 | 0.13 | 0.00 |
| F23 | 1.75 | 0.39 −1.71 0.09 | 0.09 | 0.00 |
| F8 | 1.82 | −1.69 −0.36 0.57 | 0.17 | 0.00 |
| F46 | 1.82 | 1.69 0.47 −0.49 | 0.05 | 0.00 |
| F33 | 1.83 | 0.36 0.28 1.77 | 0.14 | 0.00 |
| F67 | 1.83 | −0.43 1.77 −0.19 | 0.23 | 0.01 |
| F26 | 1.84 | −0.48 −0.24 −1.76 | 0.22 | 0.07 |
| Pb93 | 3.36 | −1.39 −0.86 2.94 | 0.42 | 0.00 |
| Pb98 | 3.41 | 1.63 2.88 −0.81 | 0.12 | 0.03 |
| Na80 | 3.66 | 0.18 2.30 2.84 | 0.02 | 0.00 |
| F54 | 3.66 | 0.91 2.10 −2.86 | 0.19 | 0.12 |
| F48 | 3.66 | 1.25 −2.14 −2.69 | 0.13 | 0.01 |
| F49 | 3.72 | −1.93 1.57 2.76 | 0.07 | 0.00 |
| Se88 | 3.76 | −0.29 −3.02 −2.23 | 0.06 | 0.00 |
| Pb96 | 3.92 | 0.18 0.31 −3.90 | 0.13 | 0.25 |
| F16 | 5.69 | 0.59 −1.26 −5.52 | 0.36 | 0.16 |

VASP's levels round the last filled one were these, in eV.

```
 spin component 1
 k-point     1 :       0.2300    0.2700   -0.3750
  band No.  band energies     occupation
    375      -0.4217      1.00000
    376      -0.4067      1.00000
    377      -0.3800      1.00000
    378      -0.3533      1.00000
    379      -0.3301      1.00000
    380      -0.3022      1.00000
    381       1.9498      0.00000
    382       2.1036      0.00000
    383       2.5509      0.00000
    384       2.5909      0.00000
    385       2.7200      0.00000
    386       2.7966      0.00000
 spin component 2
 k-point     1 :       0.2300    0.2700   -0.3750
  band No.  band energies     occupation
    371      -0.4248      1.00000
    372      -0.4106      1.00000
    373      -0.3934      1.00000
    374      -0.3680      1.00000
    375      -0.3354      1.00000
    376      -0.3161      1.00000
    377       0.1080      0.00000
    378       2.5524      0.00000
    379       2.6052      0.00000
    380       2.7498      0.00000
    381       2.7953      0.00000
    382       2.9420      0.00000
```

The mean potential at the atoms differs from the perfect cell's so that +0.004 eV is added to each, and the perfect cell's highest filled level, −0.242 eV, is taken away. The shares are from VASP's projections on the atoms.

| Spin | Band | Level (eV) | Filling | Atoms spanned | Largest shares |
|---|---|---|---|---|---|
| up | 380 | −0.06 | 1.00 | 15 | Pt92 16%, Pt89 13%, Pb96 10% |
| up | 381 | 2.20 | 0.00 | 2.2 | Mn86 66%, F44 11%, F10 10% |
| down | 376 | −0.07 | 1.00 | 5.5 | Pt89 37%, Pt92 14%, F61 11% |
| down | 377 | 0.35 | 0.00 | 7.5 | Pb96 29%, F16 15%, F54 12% |

E_defect − E_perfect = −1211.5759 − (−1215.3589) = 3.783 eV.

With the second sampling of k the same atoms gave this.

```
   1 F= -.12114993E+04 E0= -.12114993E+04  d E =-.381105E-15  mag=     4.0000
```

There the difference is −1211.4993 − (−1215.2737) = 3.774 eV. The error bar is √(0.009² + 0.006²), which is rounded to 0.01 eV.

Against the pure elements, with E_F = 0, E_f = 3.783 + (−12.609) − (−6.668) = −2.16 ± 0.01 eV. It becomes −2.16 + (−7.56) − (−10.93) = 1.21 eV when fixed by the rival phases.

##### Charge −1

VASP printed this energy after each step of the relaxation, in eV, and then these last iterations.

```
   1 F= -.12110816E+04 E0= -.12110816E+04  d E =-.756235E-61  mag=     3.0000
   1 F= -.12114594E+04 E0= -.12114594E+04  d E =-.121146E+04  mag=     3.0000
   2 F= -.12116052E+04 E0= -.12116052E+04  d E =-.121161E+04  mag=     3.0000
   3 F= -.12116230E+04 E0= -.12116230E+04  d E =-.121162E+04  mag=     3.0000
   4 F= -.12116610E+04 E0= -.12116610E+04  d E =-.121166E+04  mag=     3.0000
   5 F= -.12116663E+04 E0= -.12116663E+04  d E =-.121167E+04  mag=     3.0000
   6 F= -.12116726E+04 E0= -.12116726E+04  d E =-.121167E+04  mag=     3.0000
   7 F= -.12116738E+04 E0= -.12116738E+04  d E =-.121167E+04  mag=     3.0000
   8 F= -.12116756E+04 E0= -.12116756E+04  d E =-.121168E+04  mag=     3.0000
   9 F= -.12116763E+04 E0= -.12116763E+04  d E =-.121168E+04  mag=     3.0000
  10 F= -.12116774E+04 E0= -.12116774E+04  d E =-.121168E+04  mag=     3.0000
  11 F= -.12116769E+04 E0= -.12116769E+04  d E =-.121168E+04  mag=     3.0000
  12 F= -.12116772E+04 E0= -.12116772E+04  d E =-.121168E+04  mag=     3.0000
  13 F= -.12116776E+04 E0= -.12116776E+04  d E =-.121168E+04  mag=     3.0000
   1 F= -.12116780E+04 E0= -.12116780E+04  d E =-.155248E-18  mag=     3.0000

       N       E                     dE             d eps       ncg     rms          rms(c)
...
DAV:   5    -0.121168047340E+04   -0.57428E-02   -0.78291E-02  1728   0.637E-01    0.458E-01
DAV:   6    -0.121167914860E+04    0.13248E-02   -0.80764E-03  1856   0.209E-01    0.310E-01
DAV:   7    -0.121167857751E+04    0.57109E-03   -0.21650E-03  1680   0.132E-01    0.187E-01
DAV:   8    -0.121167830509E+04    0.27242E-03   -0.58880E-04  1096   0.798E-02    0.100E-01
DAV:   9    -0.121167806945E+04    0.23564E-03   -0.91263E-04  1312   0.110E-01    0.523E-02
DAV:  10    -0.121167804109E+04    0.28368E-04   -0.40575E-04   968   0.737E-02
   1 F= -.12116780E+04 E0= -.12116780E+04  d E =-.155248E-18  mag=     3.0000

  free  energy   TOTEN  =     -1211.67804109 eV
  energy  without entropy=    -1211.67804109  energy(sigma->0) =    -1211.67804109
```

At this charge every ion could keep its nominal one. It started from the perfect crystal's positions, slightly shaken. In 15 steps F fell by 0.60 eV, E0 ended at −1211.6780 eV, and the largest force ended at 0.115 eV/Å. The cell's moment is 3.00 μB, against 6.00 without the defect. The relaxation and the second sampling of k took 48 min of wall time on 16 CPU cores.

Its atoms are C 1 to 2, F 3 to 74, Na 75 to 82, Al 83, Si 84 to 85, Mn 86, Se 87 to 88, Pt 89 to 92 and Pb 93 to 100. These are the relaxed atoms nearest to the defect, and any others that moved far, with the moments that VASP found in their spheres.

| Atom | From the defect (Å) | Offset x, y, z (Å) | Moved (Å) | Moment (μB) |
|---|---|---|---|---|
| Al83 (the defect's) | 0.00 | 0.00 0.00 0.00 | 0.06 | 0.00 |
| F23 | 1.76 | 0.41 −1.71 0.05 | 0.08 | 0.00 |
| F26 | 1.80 | −0.53 −0.19 −1.71 | 0.05 | 0.00 |
| F33 | 1.82 | 0.39 0.25 1.76 | 0.10 | 0.00 |
| F8 | 1.83 | −1.68 −0.38 0.60 | 0.08 | 0.00 |
| F46 | 1.84 | 1.70 0.47 −0.52 | 0.02 | 0.00 |
| F67 | 1.84 | −0.40 1.79 −0.11 | 0.08 | 0.00 |
| Pb93 | 3.40 | −1.45 −0.84 2.96 | 0.28 | 0.00 |
| Pb98 | 3.42 | 1.65 2.87 −0.86 | 0.15 | 0.00 |
| Na80 | 3.57 | 0.18 2.30 2.73 | 0.08 | 0.00 |
| F48 | 3.65 | 1.29 −2.13 −2.66 | 0.05 | 0.00 |
| F49 | 3.65 | −1.92 1.59 2.67 | 0.09 | 0.00 |
| F54 | 3.70 | 0.81 2.24 −2.84 | 0.07 | 0.00 |
| Na77 | 3.72 | −3.68 −0.30 −0.38 | 0.02 | 0.00 |

VASP's levels round the last filled one were these, in eV.

```
 spin component 1
 k-point     1 :       0.2300    0.2700   -0.3750
  band No.  band energies     occupation
    375      -0.3817      1.00000
    376      -0.3545      1.00000
    377      -0.3313      1.00000
    378      -0.3093      1.00000
    379      -0.2740      1.00000
    380      -0.1926      1.00000
    381       1.8687      0.00000
    382       2.0131      0.00000
    383       2.5947      0.00000
    384       2.6871      0.00000
    385       2.8177      0.00000
    386       2.8942      0.00000
 spin component 2
 k-point     1 :       0.2300    0.2700   -0.3750
  band No.  band energies     occupation
    372      -0.3828      1.00000
    373      -0.3577      1.00000
    374      -0.3332      1.00000
    375      -0.3120      1.00000
    376      -0.2756      1.00000
    377      -0.1927      1.00000
    378       2.5751      0.00000
    379       2.6824      0.00000
    380       2.8094      0.00000
    381       2.8919      0.00000
    382       2.9590      0.00000
    383       3.0050      0.00000
```

The mean potential at the atoms differs from the perfect cell's so that −0.029 eV is added to each, and the perfect cell's highest filled level, −0.242 eV, is taken away. The shares are from VASP's projections on the atoms.

| Spin | Band | Level (eV) | Filling | Atoms spanned | Largest shares |
|---|---|---|---|---|---|
| up | 380 | 0.02 | 1.00 | 11.7 | Pt92 22%, Pb96 10%, F54 8% |
| up | 381 | 2.08 | 0.00 | 2.2 | Mn86 66%, F44 11%, F10 10% |
| down | 377 | 0.02 | 1.00 | 11.6 | Pt92 22%, Pb96 10%, F54 8% |
| down | 378 | 2.79 | 0.00 | 2.7 | Pt91 59%, F39 9%, F56 9% |

VASP's potentials at the atoms were these, in eV.

```
       1 -61.8466       2 -61.9748       3 -82.8041       4 -82.5773       5 -82.8002
       6 -82.5601       7 -84.8036       8 -81.4401       9 -84.7334      10 -82.5624
      11 -82.6821      12 -82.5034      13 -82.8390      14 -83.7727      15 -82.6840
      16 -81.0021      17 -81.2830      18 -81.2070      19 -82.4631      20 -82.8060
      21 -82.6643      22 -82.4441      23 -80.8235      24 -82.1436      25 -81.9823
      26 -81.2631      27 -82.6386      28 -81.9355      29 -81.8895      30 -82.2637
      31 -82.5661      32 -84.9207      33 -81.2890      34 -84.7127      35 -82.6725
      36 -82.2916      37 -82.0666      38 -82.7967      39 -82.9112      40 -82.5065
      41 -82.9274      42 -82.7011      43 -84.9189      44 -82.5807      45 -84.8376
      46 -81.5734      47 -82.6699      48 -82.7257      49 -82.7519      50 -83.6488
      51 -82.6384      52 -81.3156      53 -81.2433      54 -81.0373      55 -82.5342
      56 -82.8353      57 -82.9304      58 -82.4541      59 -82.3580      60 -82.2384
      61 -81.9609      62 -82.5572      63 -82.4126      64 -81.9427      65 -81.9756
      66 -82.2413      67 -81.5201      68 -84.7754      69 -82.3729      70 -84.8653
      71 -82.5757      72 -82.4516      73 -82.2206      74 -82.8831      75 -51.2229
      76 -50.7180      77 -50.5224      78 -50.5612      79 -51.0277      80 -50.5665
      81 -50.6075      82 -50.3234      83 -79.8838      84 -91.5413      85 -91.5786
      86 -81.6354      87 -65.1495      88 -65.1338      89 -80.0245      90 -80.1010
      91 -80.1161      92 -79.9975      93-101.2282      94-101.1622      95-101.4693
      96-100.9670      97-101.5459      98-100.8693      99-101.5965     100-101.2768
```

The point-charge model gives +0.195 eV for the images. Beyond 5.07 Å the 60 far atoms' potentials differ from the model's by −0.010 V, with a scatter of 0.064 V. So E_corr = 0.195 − (−1)(−0.010) = +0.185 eV.

E_defect − E_perfect = −1211.6780 − (−1215.3589) = 3.681 eV.

With the second sampling of k the same atoms gave this.

```
   1 F= -.12115967E+04 E0= -.12115967E+04  d E =-.892263E-18  mag=     3.0000
```

There the difference is −1211.5967 − (−1215.2737) = 3.677 eV. The error bar is √(0.004² + 0.064² + 0.001²), which is rounded to 0.07 eV.

Against the pure elements, with E_F = 0, E_f = 3.681 + (0.185) + (−12.609) − (−6.668) + (−1)(−0.234) = −1.84 ± 0.07 eV. It becomes −1.84 + (−7.56) − (−10.93) = 1.53 eV when fixed by the rival phases.

##### Its transition levels

Its lowest states cross where E_F = (−1.84 − (−2.55))/2 = 0.36 eV, from +1 to −1.

#### The Ga-on-Pt substitute, on site Pt2

##### Charge +1, started with one Pb oxidised by two

VASP printed this energy after each step of the relaxation, in eV, and then these last iterations.

```
   1 F= -.11757447E+04 E0= -.11757419E+04  d E =-.554721E-02  mag=     6.0000
   1 F= -.11782320E+04 E0= -.11782320E+04  d E =-.117823E+04  mag=     6.0001
   2 F= -.11789271E+04 E0= -.11789271E+04  d E =-.117893E+04  mag=     6.0000
   3 F= -.11790778E+04 E0= -.11790778E+04  d E =-.117908E+04  mag=     6.0000
   4 F= -.11791882E+04 E0= -.11791882E+04  d E =-.117919E+04  mag=     6.0000
   5 F= -.11792458E+04 E0= -.11792458E+04  d E =-.117925E+04  mag=     6.0000
   6 F= -.11792826E+04 E0= -.11792826E+04  d E =-.117928E+04  mag=     6.0000
   7 F= -.11792894E+04 E0= -.11792894E+04  d E =-.117929E+04  mag=     6.0000
   8 F= -.11793324E+04 E0= -.11793324E+04  d E =-.117933E+04  mag=     6.0000
   9 F= -.11793555E+04 E0= -.11793555E+04  d E =-.117936E+04  mag=     6.0000
  10 F= -.11793871E+04 E0= -.11793871E+04  d E =-.117939E+04  mag=     6.0000
  11 F= -.11794008E+04 E0= -.11794008E+04  d E =-.117940E+04  mag=     6.0000
  12 F= -.11793977E+04 E0= -.11793977E+04  d E =-.117940E+04  mag=     6.0000
  13 F= -.11794182E+04 E0= -.11794182E+04  d E =-.117942E+04  mag=     6.0000
  14 F= -.11794207E+04 E0= -.11794207E+04  d E =-.117942E+04  mag=     6.0000
  15 F= -.11794292E+04 E0= -.11794292E+04  d E =-.117943E+04  mag=     6.0000
  16 F= -.11794265E+04 E0= -.11794265E+04  d E =-.117943E+04  mag=     6.0000
  17 F= -.11794358E+04 E0= -.11794358E+04  d E =-.117944E+04  mag=     6.0000
  18 F= -.11794305E+04 E0= -.11794305E+04  d E =-.117943E+04  mag=     6.0000
  19 F= -.11794391E+04 E0= -.11794391E+04  d E =-.117944E+04  mag=     6.0000
  20 F= -.11794328E+04 E0= -.11794328E+04  d E =-.117943E+04  mag=     6.0000
  21 F= -.11794422E+04 E0= -.11794422E+04  d E =-.117944E+04  mag=     6.0000
  22 F= -.11794398E+04 E0= -.11794398E+04  d E =-.117944E+04  mag=     6.0000
  23 F= -.11794434E+04 E0= -.11794434E+04  d E =-.117944E+04  mag=     6.0000
  24 F= -.11792265E+04 E0= -.11792265E+04  d E =-.117923E+04  mag=     6.0000
  25 F= -.11794421E+04 E0= -.11794421E+04  d E =-.117944E+04  mag=     6.0000
  26 F= -.11794274E+04 E0= -.11794274E+04  d E =-.117943E+04  mag=     6.0000
   1 F= -.11794280E+04 E0= -.11794280E+04  d E =-.519079E-45  mag=     6.0000
   1 F= -.11794437E+04 E0= -.11794437E+04  d E =-.110583E-41  mag=     6.0000

       N       E                     dE             d eps       ncg     rms          rms(c)
DAV:   1    -0.117944368739E+04   -0.11794E+04   -0.19958E-04   832   0.391E-02    0.205E-02
DAV:   2    -0.117944369523E+04   -0.78424E-05   -0.43226E-05   848   0.224E-02    0.188E-02
DAV:   3    -0.117944369806E+04   -0.28306E-05   -0.17167E-05   848   0.121E-02
   1 F= -.11794437E+04 E0= -.11794437E+04  d E =-.110583E-41  mag=     6.0000

  free  energy   TOTEN  =     -1179.44369806 eV
  energy  without entropy=    -1179.44369806  energy(sigma->0) =    -1179.44369806
```

It has 2 holes more than the nominal charges would give. It started from the atoms of charge 0, with that cation's neighbours drawn in. In 29 steps F fell by 3.70 eV, E0 ended at −1179.4437 eV, and the largest force ended at 0.090 eV/Å. The cell's moment is 6.00 μB, against 6.00 without the defect. The relaxation and the second sampling of k took 132 min of wall time on 16 CPU cores.

Its atoms are C 1 to 2, F 3 to 74, Na 75 to 82, Si 83 to 84, Mn 85 to 86, Ga 87, Se 88 to 89, Pt 90 to 92 and Pb 93 to 100. These are the relaxed atoms nearest to the defect, and any others that moved far, with the moments that VASP found in their spheres.

| Atom | From the defect (Å) | Offset x, y, z (Å) | Moved (Å) | Moment (μB) |
|---|---|---|---|---|
| Ga87 (the defect's) | 0.00 | 0.00 0.00 0.00 | 0.22 | 0.00 |
| F30 | 1.83 | 0.35 1.77 0.30 | 0.28 | 0.00 |
| F73 | 1.85 | −0.15 −1.77 −0.49 | 0.40 | 0.00 |
| F27 | 1.89 | −0.96 −0.21 1.61 | 0.66 | 0.00 |
| F13 | 1.89 | 1.78 −0.46 0.44 | 0.30 | 0.00 |
| F35 | 2.07 | 0.04 0.53 −2.00 | 0.80 | 0.00 |
| F47 | 2.09 | −1.95 0.29 −0.70 | 0.48 | 0.00 |
| Pb98 | 3.51 | −2.05 0.69 −2.77 | 0.28 | 0.00 |
| Na80 | 3.56 | −3.43 0.08 0.92 | 0.24 | 0.00 |
| F58 | 3.65 | −1.98 2.72 −1.43 | 0.40 | 0.00 |
| Pb97 | 3.65 | 2.12 −2.83 0.92 | 0.32 | 0.00 |
| F46 | 3.67 | −1.99 −1.59 −2.64 | 0.14 | −0.01 |
| Na78 | 3.68 | 0.00 3.57 −0.87 | 0.10 | 0.00 |
| F44 | 3.71 | 2.12 −2.56 −1.65 | 0.23 | 0.00 |
| Na81 | 3.77 | −0.02 −2.83 −2.50 | 0.42 | 0.00 |
| F5 | 4.44 | −0.48 0.20 −4.41 | 0.31 | 0.00 |
| F15 | 4.47 | 0.66 3.06 −3.19 | 0.42 | 0.00 |
| F72 | 4.97 | −1.82 2.41 −3.94 | 0.69 | 0.00 |
| F40 | 5.07 | −4.04 2.02 −2.31 | 0.33 | 0.00 |
| F54 | 5.42 | −3.19 0.17 −4.38 | 0.62 | 0.00 |
| F65 | 5.56 | 0.68 −4.93 −2.48 | 0.41 | 0.00 |

VASP's levels round the last filled one were these, in eV.

```
 spin component 1
 k-point     1 :       0.2300    0.2700   -0.3750
  band No.  band energies     occupation
    382      -0.3848      1.00000
    383      -0.3693      1.00000
    384      -0.3293      1.00000
    385      -0.2944      1.00000
    386      -0.2732      1.00000
    387      -0.2451      1.00000
    388       1.0402      0.00000
    389       1.5393      0.00000
    390       1.9083      0.00000
    391       1.9424      0.00000
    392       2.0180      0.00000
    393       2.6006      0.00000
 spin component 2
 k-point     1 :       0.2300    0.2700   -0.3750
  band No.  band energies     occupation
    376      -0.3874      1.00000
    377      -0.3702      1.00000
    378      -0.3306      1.00000
    379      -0.2985      1.00000
    380      -0.2748      1.00000
    381      -0.2465      1.00000
    382       1.0228      0.00000
    383       2.5777      0.00000
    384       2.6647      0.00000
    385       2.8268      0.00000
    386       2.8609      0.00000
    387       2.8944      0.00000
```

The mean potential at the atoms differs from the perfect cell's so that +0.102 eV is added to each, and the perfect cell's highest filled level, −0.242 eV, is taken away. The shares are from VASP's projections on the atoms.

| Spin | Band | Level (eV) | Filling | Atoms spanned | Largest shares |
|---|---|---|---|---|---|
| up | 387 | 0.10 | 1.00 | 3.9 | Pt92 48%, F37 8%, F66 7% |
| up | 388 | 1.38 | 0.00 | 5.1 | Pb98 40%, F54 11%, F47 9% |
| up | 389 | 1.88 | 0.00 | 2.3 | Mn85 65%, F8 12%, F46 9% |
| down | 381 | 0.10 | 1.00 | 3.8 | Pt92 49%, F37 9%, F66 7% |
| down | 382 | 1.37 | 0.00 | 4.8 | Pb98 41%, F54 12%, F47 9% |

VASP's potentials at the atoms were these, in eV.

```
       1 -61.8059       2 -61.6921       3 -83.0442       4 -82.4348       5 -83.1734
       6 -82.5765       7 -84.7304       8 -82.9055       9 -84.7309      10 -82.4824
      11 -82.3948      12 -84.0005      13 -81.8354      14 -84.2126      15 -83.2511
      16 -81.5055      17 -81.2914      18 -81.1398      19 -82.4184      20 -82.8766
      21 -82.9904      22 -82.3282      23 -82.5322      24 -82.0448      25 -81.8283
      26 -82.4842      27 -81.9398      28 -81.9042      29 -81.8478      30 -81.4412
      31 -82.5719      32 -84.6352      33 -82.3529      34 -84.7085      35 -82.7936
      36 -82.4902      37 -82.1206      38 -82.9096      39 -82.8288      40 -83.1977
      41 -82.7854      42 -82.7811      43 -84.6427      44 -82.5203      45 -84.6284
      46 -83.3716      47 -83.0642      48 -82.5896      49 -82.6122      50 -83.7523
      51 -82.6950      52 -81.2994      53 -80.9021      54 -82.3544      55 -82.7072
      56 -82.7284      57 -82.8134      58 -83.1049      59 -82.4671      60 -82.3410
      61 -81.9191      62 -82.4383      63 -82.4593      64 -81.9148      65 -82.1512
      66 -82.1096      67 -82.8305      68 -84.7712      69 -82.3175      70 -84.5756
      71 -82.4808      72 -82.6615      73 -81.3434      74 -82.8752      75 -51.0824
      76 -50.4325      77 -50.6876      78 -50.4062      79 -51.1243      80 -50.6356
      81 -50.6318      82 -50.5708      83 -91.4382      84 -91.8572      85 -81.8144
      86 -81.6035      87 -72.8115      88 -65.7288      89 -65.1477      90 -80.1762
      91 -79.9975      92 -79.9154      93-101.5355      94-101.0656      95-101.4223
      96-101.5425      97-101.3859      98-102.8470      99-101.5729     100-101.1693
```

Pb98, 3.5 Å away, lies 1.6 V from the far atoms' median. So the alignment leaves out F54.

The point-charge model gives +0.195 eV for the images. Beyond 5.07 Å the 54 remaining far atoms' potentials differ from the model's by +0.160 V, with a scatter of 0.235 V. So E_corr = 0.195 − (+1)(0.160) = +0.035 eV.

E_defect − E_perfect = −1179.4437 − (−1215.3589) = 35.915 eV.

With the second sampling of k the same atoms gave this.

```
   1 F= -.11793613E+04 E0= -.11793613E+04  d E =-.517520E-19  mag=     6.0000
```

There the difference is −1179.3613 − (−1215.2737) = 35.912 eV. The error bar is √(0.003² + 0.235² + 0.004²), which is rounded to 0.24 eV.

Against the pure elements, with E_F = 0, E_f = 35.915 + (0.035) + (−51.349) − (−11.032) + (+1)(−0.234) = −4.60 ± 0.24 eV. It becomes −4.60 + (−1.68) − (−6.94) = 0.66 eV when fixed by the rival phases.

##### Charge 0

VASP printed this energy after each step of the relaxation, in eV, and then these last iterations.

```
   1 F= -.11780732E+04 E0= -.11780678E+04  d E =-.107621E-01  mag=     6.1283
   1 F= -.11784570E+04 E0= -.11784557E+04  d E =-.117846E+04  mag=     5.0000
   2 F= -.11789656E+04 E0= -.11789642E+04  d E =-.117897E+04  mag=     5.0000
   3 F= -.11789623E+04 E0= -.11789610E+04  d E =-.117896E+04  mag=     5.0000
   4 F= -.11790634E+04 E0= -.11790623E+04  d E =-.117906E+04  mag=     5.0000
   5 F= -.11790513E+04 E0= -.11790503E+04  d E =-.117905E+04  mag=     5.0000
   6 F= -.11790115E+04 E0= -.11790110E+04  d E =-.117901E+04  mag=     5.0000
   7 F= -.11790858E+04 E0= -.11790851E+04  d E =-.117909E+04  mag=     5.0000
   8 F= -.11790771E+04 E0= -.11790768E+04  d E =-.117908E+04  mag=     5.0000
   9 F= -.11791019E+04 E0= -.11791015E+04  d E =-.117910E+04  mag=     5.0000
  10 F= -.11790120E+04 E0= -.11790119E+04  d E =-.117901E+04  mag=     5.0000
  11 F= -.11791165E+04 E0= -.11791164E+04  d E =-.117912E+04  mag=     5.0000
  12 F= -.11791241E+04 E0= -.11791241E+04  d E =-.117912E+04  mag=     5.0000
  13 F= -.11791282E+04 E0= -.11791282E+04  d E =-.117913E+04  mag=     5.0000
  14 F= -.11791571E+04 E0= -.11791571E+04  d E =-.117916E+04  mag=     5.0000
  15 F= -.11791790E+04 E0= -.11791790E+04  d E =-.117918E+04  mag=     5.0000
  16 F= -.11791928E+04 E0= -.11791928E+04  d E =-.117919E+04  mag=     5.0000
  17 F= -.11792005E+04 E0= -.11792005E+04  d E =-.117920E+04  mag=     5.0000
  18 F= -.11792068E+04 E0= -.11792068E+04  d E =-.117921E+04  mag=     5.0000
  19 F= -.11792092E+04 E0= -.11792092E+04  d E =-.117921E+04  mag=     5.0000
  20 F= -.11792118E+04 E0= -.11792118E+04  d E =-.117921E+04  mag=     5.0000
  21 F= -.11792146E+04 E0= -.11792146E+04  d E =-.117921E+04  mag=     5.0000
  22 F= -.11792169E+04 E0= -.11792169E+04  d E =-.117922E+04  mag=     5.0000
  23 F= -.11791964E+04 E0= -.11791964E+04  d E =-.117920E+04  mag=     5.0000
  24 F= -.11792170E+04 E0= -.11792170E+04  d E =-.117922E+04  mag=     5.0000
  25 F= -.11792153E+04 E0= -.11792153E+04  d E =-.117922E+04  mag=     5.0000
  26 F= -.11792138E+04 E0= -.11792138E+04  d E =-.117921E+04  mag=     5.0000
  27 F= -.11791801E+04 E0= -.11791801E+04  d E =-.117918E+04  mag=     5.0000
   1 F= -.11792143E+04 E0= -.11792143E+04  d E =-.103256E-44  mag=     5.0000

       N       E                     dE             d eps       ncg     rms          rms(c)
DAV:   1    -0.117921423987E+04   -0.11792E+04   -0.40899E-04   832   0.464E-02    0.199E-02
DAV:   2    -0.117921425171E+04   -0.11833E-04   -0.89805E-05   848   0.305E-02    0.209E-02
DAV:   3    -0.117921425597E+04   -0.42606E-05   -0.35876E-05   840   0.173E-02
   1 F= -.11792143E+04 E0= -.11792143E+04  d E =-.103256E-44  mag=     5.0000

  free  energy   TOTEN  =     -1179.21425597 eV
  energy  without entropy=    -1179.21425597  energy(sigma->0) =    -1179.21425597
```

It has 1 hole more than the nominal charges would give. It started from PET-MAD's structure, with the bonds round one or two ions bent to hold the extra charge, slightly shaken. In 29 steps F fell by 1.14 eV, E0 ended at −1179.2143 eV, and the largest force ended at 0.210 eV/Å. The cell's moment is 5.00 μB, against 6.00 without the defect. The relaxation and the second sampling of k took 169 min of wall time on 16 CPU cores.

Its atoms are C 1 to 2, F 3 to 74, Na 75 to 82, Si 83 to 84, Mn 85 to 86, Ga 87, Se 88 to 89, Pt 90 to 92 and Pb 93 to 100. These are the relaxed atoms nearest to the defect, and any others that moved far, with the moments that VASP found in their spheres.

| Atom | From the defect (Å) | Offset x, y, z (Å) | Moved (Å) | Moment (μB) |
|---|---|---|---|---|
| Ga87 (the defect's) | 0.00 | 0.00 0.00 0.00 | 0.14 | 0.00 |
| F30 | 1.85 | 0.39 1.80 0.23 | 0.18 | 0.00 |
| F13 | 1.90 | 1.78 −0.44 0.50 | 0.22 | 0.00 |
| F73 | 1.90 | −0.13 −1.88 −0.22 | 0.19 | 0.00 |
| F27 | 1.91 | −0.86 −0.15 1.70 | 0.45 | −0.01 |
| F35 | 1.95 | 0.24 0.11 −1.93 | 0.29 | −0.04 |
| F47 | 1.97 | −1.84 0.37 −0.61 | 0.29 | −0.12 |
| Na81 | 3.49 | 0.02 −2.50 −2.43 | 0.08 | 0.00 |
| Pb97 | 3.53 | 1.93 −2.81 0.94 | 0.37 | 0.00 |
| Na80 | 3.59 | −3.50 0.15 0.80 | 0.15 | 0.00 |
| Pb98 | 3.61 | −2.07 0.75 −2.86 | 0.18 | −0.32 |
| F44 | 3.67 | 2.11 −2.55 −1.59 | 0.16 | 0.00 |
| Na78 | 3.70 | −0.13 3.59 −0.89 | 0.08 | 0.00 |
| F46 | 3.74 | −2.12 −1.70 −2.57 | 0.03 | −0.03 |

VASP's levels round the last filled one were these, in eV.

```
 spin component 1
 k-point     1 :       0.2300    0.2700   -0.3750
  band No.  band energies     occupation
    382      -0.4831      1.00000
    383      -0.4568      1.00000
    384      -0.4246      1.00000
    385      -0.4030      1.00000
    386      -0.3619      1.00000
    387      -0.3523      1.00000
    388       0.1544      0.00000
    389       1.7213      0.00000
    390       1.9029      0.00000
    391       1.9389      0.00000
    392       2.0906      0.00000
    393       2.5402      0.00000
 spin component 2
 k-point     1 :       0.2300    0.2700   -0.3750
  band No.  band energies     occupation
    377      -0.4749      1.00000
    378      -0.4488      1.00000
    379      -0.4095      1.00000
    380      -0.3973      1.00000
    381      -0.3650      1.00000
    382      -0.3472      1.00000
    383       2.4861      0.00000
    384       2.5902      0.00000
    385       2.7575      0.00000
    386       2.8909      0.00000
    387       2.9086      0.00000
    388       2.9234      0.00000
```

The mean potential at the atoms differs from the perfect cell's so that +0.064 eV is added to each, and the perfect cell's highest filled level, −0.242 eV, is taken away. The shares are from VASP's projections on the atoms.

| Spin | Band | Level (eV) | Filling | Atoms spanned | Largest shares |
|---|---|---|---|---|---|
| up | 387 | −0.05 | 1.00 | 6.8 | Pt91 29%, Pt92 22%, F25 7% |
| up | 388 | 0.46 | 0.00 | 5.5 | Pb98 37%, F54 14%, F47 11% |
| up | 389 | 2.03 | 0.00 | 2.2 | Mn85 66%, F8 12%, F46 10% |
| down | 382 | −0.04 | 1.00 | 7.8 | Pt91 29%, Pt92 16%, F25 8% |
| down | 383 | 2.79 | 0.00 | 2.5 | Pt90 61%, F3 10%, F20 9% |

E_defect − E_perfect = −1179.2143 − (−1215.3589) = 36.145 eV.

With the second sampling of k the same atoms gave this.

```
   1 F= -.11791301E+04 E0= -.11791301E+04  d E =-.651076E-19  mag=     5.0000
```

There the difference is −1179.1301 − (−1215.2737) = 36.144 eV. The error bar is √(0.001² + 0.009²), which is rounded to 0.01 eV.

Against the pure elements, with E_F = 0, E_f = 36.145 + (−51.349) − (−11.032) = −4.17 ± 0.01 eV. It becomes −4.17 + (−1.68) − (−6.94) = 1.08 eV when fixed by the rival phases.

##### Charge −1

VASP printed this energy after each step of the relaxation, in eV, and then these last iterations.

```
   1 F= -.11787503E+04 E0= -.11787503E+04  d E =-.251790E-18  mag=     6.0000
   1 F= -.11791698E+04 E0= -.11791698E+04  d E =-.117917E+04  mag=     5.9998
   2 F= -.11793786E+04 E0= -.11793786E+04  d E =-.117938E+04  mag=     5.9999
   3 F= -.11794287E+04 E0= -.11794287E+04  d E =-.117943E+04  mag=     6.0003
   4 F= -.11794649E+04 E0= -.11794649E+04  d E =-.117946E+04  mag=     5.9999
   5 F= -.11794757E+04 E0= -.11794757E+04  d E =-.117948E+04  mag=     6.0002
   6 F= -.11794838E+04 E0= -.11794838E+04  d E =-.117948E+04  mag=     5.9999
   7 F= -.11794879E+04 E0= -.11794879E+04  d E =-.117949E+04  mag=     6.0000
   8 F= -.11794899E+04 E0= -.11794899E+04  d E =-.117949E+04  mag=     5.9999
   9 F= -.11794907E+04 E0= -.11794907E+04  d E =-.117949E+04  mag=     6.0001
  10 F= -.11794917E+04 E0= -.11794917E+04  d E =-.117949E+04  mag=     6.0001
  11 F= -.11794922E+04 E0= -.11794922E+04  d E =-.117949E+04  mag=     5.9999
  12 F= -.11794928E+04 E0= -.11794928E+04  d E =-.117949E+04  mag=     6.0002
  13 F= -.11794926E+04 E0= -.11794926E+04  d E =-.117949E+04  mag=     5.9999
  14 F= -.11794934E+04 E0= -.11794934E+04  d E =-.117949E+04  mag=     5.9998
   1 F= -.11794934E+04 E0= -.11794934E+04  d E =-.215737E-68  mag=     6.0000

       N       E                     dE             d eps       ncg     rms          rms(c)
...
DAV:   6    -0.117949857433E+04    0.19643E-02   -0.95851E-03  2128   0.241E-01    0.434E-01
DAV:   7    -0.117949605928E+04    0.25150E-02   -0.32989E-03  1616   0.182E-01    0.276E-01
DAV:   8    -0.117949458985E+04    0.14694E-02   -0.47694E-03  2088   0.236E-01    0.122E-01
DAV:   9    -0.117949379929E+04    0.79056E-03   -0.21169E-03  1936   0.236E-01    0.798E-02
DAV:  10    -0.117949357606E+04    0.22322E-03   -0.26230E-03  1888   0.197E-01    0.813E-02
DAV:  11    -0.117949343904E+04    0.13703E-03   -0.53431E-04   984   0.751E-02
   1 F= -.11794934E+04 E0= -.11794934E+04  d E =-.215737E-68  mag=     6.0000

  free  energy   TOTEN  =     -1179.49343904 eV
  energy  without entropy=    -1179.49343904  energy(sigma->0) =    -1179.49343904
```

At this charge every ion could keep its nominal one. It started from the perfect crystal's positions, slightly shaken. In 16 steps F fell by 0.74 eV, E0 ended at −1179.4934 eV, and the largest force ended at 0.135 eV/Å. The cell's moment is 6.00 μB, against 6.00 without the defect. The relaxation and the second sampling of k took 35 min of wall time on 16 CPU cores.

Its atoms are C 1 to 2, F 3 to 74, Na 75 to 82, Si 83 to 84, Mn 85 to 86, Ga 87, Se 88 to 89, Pt 90 to 92 and Pb 93 to 100. These are the relaxed atoms nearest to the defect, and any others that moved far, with the moments that VASP found in their spheres.

| Atom | From the defect (Å) | Offset x, y, z (Å) | Moved (Å) | Moment (μB) |
|---|---|---|---|---|
| Ga87 (the defect's) | 0.00 | 0.00 0.00 0.00 | 0.08 | 0.00 |
| F30 | 1.88 | 0.47 1.80 0.23 | 0.06 | 0.00 |
| F47 | 1.89 | −1.78 0.40 −0.48 | 0.09 | 0.00 |
| F27 | 1.91 | −0.65 −0.16 1.79 | 0.13 | 0.00 |
| F13 | 1.91 | 1.78 −0.49 0.48 | 0.14 | 0.00 |
| F35 | 1.93 | 0.32 0.04 −1.90 | 0.10 | 0.00 |
| F73 | 1.93 | −0.16 −1.91 −0.19 | 0.21 | 0.00 |
| Na81 | 3.41 | −0.02 −2.35 −2.47 | 0.12 | 0.00 |
| Pb97 | 3.51 | 1.85 −2.84 0.92 | 0.34 | 0.00 |
| Na78 | 3.65 | −0.21 3.51 −0.98 | 0.01 | 0.00 |
| Na80 | 3.67 | −3.61 0.14 0.66 | 0.09 | 0.00 |
| F44 | 3.68 | 2.07 −2.59 −1.60 | 0.10 | 0.00 |
| Pb98 | 3.72 | −2.13 0.81 −2.94 | 0.15 | 0.00 |
| F46 | 3.86 | −2.21 −1.74 −2.64 | 0.04 | 0.01 |

VASP's levels round the last filled one were these, in eV.

```
 spin component 1
 k-point     1 :       0.2300    0.2700   -0.3750
  band No.  band energies     occupation
    383      -0.5074      1.00000
    384      -0.4874      1.00000
    385      -0.4662      1.00000
    386      -0.4369      1.00000
    387      -0.4258      1.00000
    388      -0.3829      1.00000
    389       1.8457      0.00000
    390       1.8937      0.00000
    391       1.9948      0.00000
    392       2.1108      0.00000
    393       2.5633      0.00000
    394       2.5806      0.00000
 spin component 2
 k-point     1 :       0.2300    0.2700   -0.3750
  band No.  band energies     occupation
    377      -0.5087      1.00000
    378      -0.4915      1.00000
    379      -0.4716      1.00000
    380      -0.4411      1.00000
    381      -0.4326      1.00000
    382      -0.3857      1.00000
    383       2.5462      0.00000
    384       2.5592      0.00000
    385       2.7055      0.00000
    386       2.8568      0.00000
    387       2.9242      0.00000
    388       2.9492      0.00000
```

The mean potential at the atoms differs from the perfect cell's so that +0.031 eV is added to each, and the perfect cell's highest filled level, −0.242 eV, is taken away. The shares are from VASP's projections on the atoms.

| Spin | Band | Level (eV) | Filling | Atoms spanned | Largest shares |
|---|---|---|---|---|---|
| up | 388 | −0.11 | 1.00 | 13.2 | Pt92 21%, Pt90 12%, Pt91 4% |
| up | 389 | 2.12 | 0.00 | 2.2 | Mn85 66%, F8 11%, F46 10% |
| down | 382 | −0.11 | 1.00 | 12.4 | Pt92 22%, Pt90 13%, Pt91 4% |
| down | 383 | 2.82 | 0.00 | 3.5 | Pt91 51%, Pt92 11%, F39 8% |

VASP's potentials at the atoms were these, in eV.

```
       1 -62.0445       2 -61.8776       3 -82.8980       4 -82.6580       5 -82.8755
       6 -82.7259       7 -84.9656       8 -82.6472       9 -84.9188      10 -82.6371
      11 -82.6988      12 -82.5740      13 -81.6934      14 -83.7583      15 -82.6625
      16 -81.1048      17 -81.2871      18 -81.2114      19 -82.6188      20 -82.9463
      21 -83.0246      22 -82.6352      23 -82.3901      24 -82.2775      25 -82.0340
      26 -82.5236      27 -81.4941      28 -82.0655      29 -82.0840      30 -81.2043
      31 -82.5401      32 -84.7952      33 -82.3710      34 -84.9412      35 -81.4204
      36 -82.5762      37 -82.3387      38 -83.0563      39 -82.7659      40 -82.5734
      41 -82.9759      42 -82.7009      43 -84.8365      44 -82.6683      45 -84.7713
      46 -82.6395      47 -81.4269      48 -82.7586      49 -82.8177      50 -83.8551
      51 -82.6251      52 -81.4346      53 -80.8773      54 -81.0049      55 -82.5805
      56 -82.9884      57 -82.9611      58 -82.5318      59 -82.3254      60 -82.1768
      61 -82.0519      62 -82.3874      63 -82.6809      64 -82.0245      65 -81.9578
      66 -82.4053      67 -82.5809      68 -84.9884      69 -82.2020      70 -84.7470
      71 -82.7431      72 -82.3856      73 -81.2703      74 -82.9116      75 -51.0343
      76 -50.5528      77 -50.8407      78 -50.4367      79 -51.2836      80 -50.5949
      81 -50.5602      82 -50.6180      83 -91.6799      84 -91.6105      85 -81.6622
      86 -81.5798      87 -72.1974      88 -65.1565      89 -65.2770      90 -80.1674
      91 -80.1564      92 -80.1722      93-101.5567      94-101.1995      95-101.4785
      96-101.2966      97-101.2529      98-101.0758      99-101.6687     100-101.0863
```

The point-charge model gives +0.195 eV for the images. Beyond 5.07 Å the 57 far atoms' potentials differ from the model's by +0.058 V, with a scatter of 0.077 V. So E_corr = 0.195 − (−1)(0.058) = +0.253 eV.

E_defect − E_perfect = −1179.4934 − (−1215.3589) = 35.865 eV.

With the second sampling of k the same atoms gave this.

```
   1 F= -.11794105E+04 E0= -.11794105E+04  d E =-.111728E-11  mag=     6.0000
```

There the difference is −1179.4105 − (−1215.2737) = 35.863 eV. The error bar is √(0.002² + 0.077² + 0.001²), which is rounded to 0.08 eV.

Against the pure elements, with E_F = 0, E_f = 35.865 + (0.253) + (−51.349) − (−11.032) + (−1)(−0.234) = −3.96 ± 0.08 eV. It becomes −3.96 + (−1.68) − (−6.94) = 1.29 eV when fixed by the rival phases.

##### Its transition levels

Its lowest states cross where E_F = (−3.96 − (−4.60))/2 = 0.32 eV, from +1 to −1.

#### The Nb-on-Pt substitute, on site Pt1

##### Charge +1

VASP printed this energy after each step of the relaxation, in eV, and then these last iterations.

```
   1 F= -.11980415E+04 E0= -.11980415E+04  d E =-.187684E-12  mag=     6.0000
   1 F= -.11984615E+04 E0= -.11984615E+04  d E =-.119846E+04  mag=     6.0000
   2 F= -.11986355E+04 E0= -.11986355E+04  d E =-.119864E+04  mag=     6.0000
   3 F= -.11986635E+04 E0= -.11986635E+04  d E =-.119866E+04  mag=     6.0000
   4 F= -.11987134E+04 E0= -.11987134E+04  d E =-.119871E+04  mag=     6.0000
   5 F= -.11987466E+04 E0= -.11987466E+04  d E =-.119875E+04  mag=     6.0000
   6 F= -.11988053E+04 E0= -.11988053E+04  d E =-.119881E+04  mag=     6.0000
   7 F= -.11989320E+04 E0= -.11989320E+04  d E =-.119893E+04  mag=     6.0000
   8 F= -.11990223E+04 E0= -.11990223E+04  d E =-.119902E+04  mag=     6.0000
   9 F= -.11990697E+04 E0= -.11990697E+04  d E =-.119907E+04  mag=     6.0000
  10 F= -.11991816E+04 E0= -.11991816E+04  d E =-.119918E+04  mag=     6.0000
  11 F= -.11993839E+04 E0= -.11993839E+04  d E =-.119938E+04  mag=     6.0000
  12 F= -.11995189E+04 E0= -.11995189E+04  d E =-.119952E+04  mag=     6.0000
  13 F= -.11995701E+04 E0= -.11995701E+04  d E =-.119957E+04  mag=     6.0000
  14 F= -.11996158E+04 E0= -.11996158E+04  d E =-.119962E+04  mag=     6.0000
  15 F= -.11996380E+04 E0= -.11996380E+04  d E =-.119964E+04  mag=     6.0000
  16 F= -.11996555E+04 E0= -.11996555E+04  d E =-.119966E+04  mag=     6.0000
  17 F= -.11996671E+04 E0= -.11996671E+04  d E =-.119967E+04  mag=     6.0000
  18 F= -.11996781E+04 E0= -.11996781E+04  d E =-.119968E+04  mag=     6.0000
  19 F= -.11996876E+04 E0= -.11996876E+04  d E =-.119969E+04  mag=     6.0000
  20 F= -.11996948E+04 E0= -.11996948E+04  d E =-.119969E+04  mag=     6.0000
  21 F= -.11996994E+04 E0= -.11996994E+04  d E =-.119970E+04  mag=     6.0000
  22 F= -.11997051E+04 E0= -.11997051E+04  d E =-.119971E+04  mag=     6.0000
  23 F= -.11997094E+04 E0= -.11997094E+04  d E =-.119971E+04  mag=     6.0000
  24 F= -.11997118E+04 E0= -.11997118E+04  d E =-.119971E+04  mag=     6.0000
  25 F= -.11997140E+04 E0= -.11997140E+04  d E =-.119971E+04  mag=     6.0000
   1 F= -.11997144E+04 E0= -.11997144E+04  d E =-.701305E-16  mag=     6.0000

       N       E                     dE             d eps       ncg     rms          rms(c)
DAV:   1    -0.119971440570E+04   -0.11997E+04   -0.46575E-04   872   0.467E-02    0.451E-02
DAV:   2    -0.119971441552E+04   -0.98144E-05   -0.98653E-05   920   0.330E-02    0.327E-02
DAV:   3    -0.119971442115E+04   -0.56290E-05   -0.36724E-05   920   0.164E-02
   1 F= -.11997144E+04 E0= -.11997144E+04  d E =-.701305E-16  mag=     6.0000

  free  energy   TOTEN  =     -1199.71442115 eV
  energy  without entropy=    -1199.71442115  energy(sigma->0) =    -1199.71442115
```

At this charge every ion could keep its nominal one. It started from the perfect crystal's positions, slightly shaken. In 27 steps F fell by 1.67 eV, E0 ended at −1199.7144 eV, and the largest force ended at 0.073 eV/Å. The cell's moment is 6.00 μB, against 6.00 without the defect. The relaxation and the second sampling of k took 104 min of wall time on 16 CPU cores.

Its atoms are C 1 to 2, F 3 to 74, Na 75 to 82, Si 83 to 84, Mn 85 to 86, Se 87 to 88, Nb 89, Pt 90 to 92 and Pb 93 to 100. These are the relaxed atoms nearest to the defect, and any others that moved far, with the moments that VASP found in their spheres.

| Atom | From the defect (Å) | Offset x, y, z (Å) | Moved (Å) | Moment (μB) |
|---|---|---|---|---|
| Nb89 (the defect's) | 0.00 | 0.00 0.00 0.00 | 0.49 | 0.00 |
| F64 | 1.93 | 0.29 −1.32 1.38 | 0.50 | 0.00 |
| F61 | 1.93 | −0.12 1.50 −1.21 | 0.41 | 0.00 |
| F20 | 2.00 | 1.94 0.41 0.24 | 0.48 | 0.00 |
| F5 | 2.01 | 0.15 1.31 1.51 | 0.42 | 0.00 |
| F3 | 2.01 | 0.98 −0.85 −1.53 | 0.34 | 0.00 |
| F21 | 2.01 | −1.22 −1.40 −0.78 | 0.53 | 0.00 |
| F54 | 2.02 | −1.88 0.42 0.61 | 1.15 | 0.00 |
| Na80 | 3.50 | 1.22 0.88 −3.16 | 0.12 | 0.00 |
| Na75 | 3.58 | 2.25 1.48 2.35 | 0.54 | 0.00 |
| F49 | 3.59 | −0.82 0.10 −3.49 | 0.14 | 0.00 |
| F63 | 3.71 | −3.09 0.44 −2.00 | 0.20 | 0.00 |
| Pb98 | 3.87 | −1.88 1.64 2.95 | 0.14 | 0.00 |
| F46 | 3.92 | −1.94 −0.90 3.29 | 0.06 | 0.00 |
| Pb96 | 3.96 | −3.70 −1.34 −0.43 | 0.41 | 0.00 |
| F62 | 4.09 | 3.11 −1.38 2.28 | 0.31 | 0.01 |
| F18 | 4.61 | 4.33 0.94 1.27 | 0.47 | 0.00 |
| F16 | 4.73 | −3.11 −2.99 −1.94 | 0.34 | 0.00 |

VASP's levels round the last filled one were these, in eV.

```
 spin component 1
 k-point     1 :       0.2300    0.2700   -0.3750
  band No.  band energies     occupation
    381      -0.3872      1.00000
    382      -0.3408      1.00000
    383      -0.3170      1.00000
    384      -0.2872      1.00000
    385      -0.2583      1.00000
    386      -0.2368      1.00000
    387       1.9388      0.00000
    388       1.9456      0.00000
    389       2.0993      0.00000
    390       2.1074      0.00000
    391       2.6918      0.00000
    392       2.7426      0.00000
 spin component 2
 k-point     1 :       0.2300    0.2700   -0.3750
  band No.  band energies     occupation
    375      -0.3881      1.00000
    376      -0.3419      1.00000
    377      -0.3188      1.00000
    378      -0.2944      1.00000
    379      -0.2594      1.00000
    380      -0.2390      1.00000
    381       2.6723      0.00000
    382       2.7314      0.00000
    383       2.8976      0.00000
    384       2.9343      0.00000
    385       2.9748      0.00000
    386       2.9947      0.00000
```

The mean potential at the atoms differs from the perfect cell's so that +0.037 eV is added to each, and the perfect cell's highest filled level, −0.242 eV, is taken away. The shares are from VASP's projections on the atoms.

| Spin | Band | Level (eV) | Filling | Atoms spanned | Largest shares |
|---|---|---|---|---|---|
| up | 386 | 0.04 | 1.00 | 3.8 | Pt91 47%, F25 12%, F28 11% |
| up | 387 | 2.22 | 0.00 | 4.2 | Mn86 40%, Mn85 26%, F44 7% |
| down | 380 | 0.04 | 1.00 | 3.6 | Pt91 49%, F25 13%, F28 12% |
| down | 381 | 2.95 | 0.00 | 2.8 | Pt91 58%, F39 9%, F41 8% |

VASP's potentials at the atoms were these, in eV.

```
       1 -61.7025       2 -61.8165       3 -82.6802       4 -82.3773       5 -82.7111
       6 -82.4749       7 -84.6485       8 -82.5361       9 -84.6023      10 -82.4797
      11 -82.5150      12 -82.6472      13 -82.6492      14 -83.7300      15 -82.8333
      16 -81.3764      17 -81.3298      18 -81.2228      19 -82.4122      20 -82.6366
      21 -83.0399      22 -82.3912      23 -82.2546      24 -82.0748      25 -81.8790
      26 -82.3766      27 -82.5526      28 -81.8836      29 -81.7890      30 -82.2718
      31 -82.5034      32 -84.7617      33 -82.2827      34 -84.6041      35 -82.5777
      36 -82.4582      37 -82.1313      38 -82.9071      39 -82.9351      40 -82.4562
      41 -82.8552      42 -82.6011      43 -84.7725      44 -82.5282      45 -84.7007
      46 -82.5664      47 -82.8542      48 -82.5557      49 -82.6840      50 -83.6960
      51 -82.6726      52 -81.2707      53 -81.1448      54 -82.7340      55 -82.4834
      56 -82.5256      57 -82.8022      58 -82.6592      59 -82.3193      60 -82.1756
      61 -82.8902      62 -82.3707      63 -82.5063      64 -82.8677      65 -81.9285
      66 -82.1079      67 -82.4888      68 -84.6623      69 -82.2763      70 -84.7373
      71 -82.5685      72 -82.4040      73 -82.0935      74 -82.5487      75 -50.8855
      76 -50.4612      77 -50.5299      78 -50.3838      79 -50.9395      80 -50.8668
      81 -50.5467      82 -50.4768      83 -91.4068      84 -91.5462      85 -81.5481
      86 -81.5491      87 -65.1091      88 -65.1161      89 -46.9780      90 -80.0331
      91 -79.9985      92 -79.9383      93-101.3654      94-101.0655      95-101.3563
      96-101.3397      97-101.4087      98-101.5891      99-101.4993     100-101.2842
```

The point-charge model gives +0.195 eV for the images. Beyond 5.07 Å the 62 far atoms' potentials differ from the model's by +0.060 V, with a scatter of 0.082 V. So E_corr = 0.195 − (+1)(0.060) = +0.135 eV.

E_defect − E_perfect = −1199.7144 − (−1215.3589) = 15.644 eV.

With the second sampling of k the same atoms gave this.

```
   1 F= -.11996356E+04 E0= -.11996356E+04  d E =-.793025E-21  mag=     6.0001
```

There the difference is −1199.6356 − (−1215.2737) = 15.638 eV. The error bar is √(0.006² + 0.082² + 0.002²), which is rounded to 0.08 eV.

Against the pure elements, with E_F = 0, E_f = 15.644 + (0.135) + (−51.349) − (−24.536) + (+1)(−0.234) = −11.27 ± 0.08 eV. It becomes −11.27 + (−1.68) − (−11.30) = −1.66 eV when fixed by the rival phases.

##### Charge 0

VASP printed this energy after each step of the relaxation, in eV, and then these last iterations.

```
   1 F= -.11975303E+04 E0= -.11975274E+04  d E =-.589365E-02  mag=     7.0000
   1 F= -.11981589E+04 E0= -.11981589E+04  d E =-.119816E+04  mag=     7.0000
   2 F= -.11983580E+04 E0= -.11983580E+04  d E =-.119836E+04  mag=     7.0000
   3 F= -.11984319E+04 E0= -.11984319E+04  d E =-.119843E+04  mag=     7.0000
   4 F= -.11984711E+04 E0= -.11984711E+04  d E =-.119847E+04  mag=     7.0000
   5 F= -.11984875E+04 E0= -.11984875E+04  d E =-.119849E+04  mag=     7.0000
   6 F= -.11985079E+04 E0= -.11985079E+04  d E =-.119851E+04  mag=     7.0000
   7 F= -.11985231E+04 E0= -.11985231E+04  d E =-.119852E+04  mag=     7.0000
   8 F= -.11985389E+04 E0= -.11985389E+04  d E =-.119854E+04  mag=     7.0000
   9 F= -.11985518E+04 E0= -.11985518E+04  d E =-.119855E+04  mag=     7.0000
  10 F= -.11985640E+04 E0= -.11985640E+04  d E =-.119856E+04  mag=     7.0000
  11 F= -.11985639E+04 E0= -.11985639E+04  d E =-.119856E+04  mag=     7.0000
  12 F= -.11985754E+04 E0= -.11985754E+04  d E =-.119858E+04  mag=     7.0000
  13 F= -.11985811E+04 E0= -.11985811E+04  d E =-.119858E+04  mag=     7.0000
  14 F= -.11985842E+04 E0= -.11985842E+04  d E =-.119858E+04  mag=     7.0000
  15 F= -.11985863E+04 E0= -.11985863E+04  d E =-.119859E+04  mag=     7.0000
  16 F= -.11984532E+04 E0= -.11984532E+04  d E =-.119845E+04  mag=     7.0000
  17 F= -.11985854E+04 E0= -.11985854E+04  d E =-.119859E+04  mag=     7.0000
  18 F= -.11985061E+04 E0= -.11985061E+04  d E =-.119851E+04  mag=     7.0000
  19 F= -.11985809E+04 E0= -.11985809E+04  d E =-.119858E+04  mag=     7.0000
  20 F= -.11985351E+04 E0= -.11985351E+04  d E =-.119854E+04  mag=     7.0000
   1 F= -.11985820E+04 E0= -.11985820E+04  d E =-.651319E-54  mag=     7.0000

       N       E                     dE             d eps       ncg     rms          rms(c)
DAV:   1    -0.119858202053E+04   -0.11986E+04   -0.37813E-04   840   0.610E-02    0.282E-02
DAV:   2    -0.119858202587E+04   -0.53382E-05   -0.89235E-05   848   0.346E-02    0.238E-02
DAV:   3    -0.119858202739E+04   -0.15224E-05   -0.33879E-05   848   0.191E-02
   1 F= -.11985820E+04 E0= -.11985820E+04  d E =-.651319E-54  mag=     7.0000

  free  energy   TOTEN  =     -1198.58202739 eV
  energy  without entropy=    -1198.58202739  energy(sigma->0) =    -1198.58202739
```

It has 1 electron more than the nominal charges would give. It started from PET-MAD's structure, with the bonds round one or two ions bent to hold the extra charge, slightly shaken. In 22 steps F fell by 1.05 eV, E0 ended at −1198.5820 eV, and the largest force ended at 0.175 eV/Å. The cell's moment is 7.00 μB, against 6.00 without the defect. The relaxation and the second sampling of k took 117 min of wall time on 16 CPU cores.

Its atoms are C 1 to 2, F 3 to 74, Na 75 to 82, Si 83 to 84, Mn 85 to 86, Se 87 to 88, Nb 89, Pt 90 to 92 and Pb 93 to 100. These are the relaxed atoms nearest to the defect, and any others that moved far, with the moments that VASP found in their spheres.

| Atom | From the defect (Å) | Offset x, y, z (Å) | Moved (Å) | Moment (μB) |
|---|---|---|---|---|
| Nb89 (the defect's) | 0.00 | 0.00 0.00 0.00 | 0.48 | 0.00 |
| F64 | 1.92 | 0.26 −1.34 1.34 | 0.49 | 0.00 |
| F61 | 1.93 | −0.09 1.52 −1.19 | 0.37 | 0.00 |
| F20 | 1.99 | 1.94 0.40 0.22 | 0.50 | 0.00 |
| F3 | 2.01 | 0.96 −0.85 −1.55 | 0.33 | 0.00 |
| F5 | 2.01 | 0.18 1.29 1.54 | 0.42 | 0.00 |
| F21 | 2.01 | −1.24 −1.36 −0.81 | 0.53 | 0.00 |
| F54 | 2.01 | −1.87 0.46 0.60 | 1.17 | 0.00 |
| Na80 | 3.47 | 1.29 0.89 −3.10 | 0.21 | 0.00 |
| F49 | 3.60 | −0.79 0.19 −3.51 | 0.20 | 0.00 |
| Na75 | 3.60 | 2.27 1.45 2.39 | 0.59 | 0.00 |
| F63 | 3.68 | −3.06 0.46 −2.00 | 0.26 | 0.00 |
| Pb98 | 3.88 | −1.89 1.71 2.93 | 0.16 | 0.00 |
| F46 | 3.89 | −1.92 −0.84 3.28 | 0.11 | 0.00 |
| Pb96 | 3.98 | −3.72 −1.33 −0.46 | 0.44 | 0.00 |
| F62 | 3.99 | 3.04 −1.34 2.21 | 0.34 | 0.00 |
| F18 | 4.60 | 4.30 1.05 1.23 | 0.49 | 0.00 |
| F16 | 4.75 | −3.13 −2.97 −1.98 | 0.36 | 0.00 |
| F31 | 5.43 | 3.58 0.54 4.05 | 0.31 | −0.01 |
| F44 | 5.49 | 2.03 −1.82 4.77 | 0.38 | 0.05 |
| Mn86 | 5.66 | 3.86 −1.32 3.92 | 0.07 | 3.81 |

VASP's levels round the last filled one were these, in eV.

```
 spin component 1
 k-point     1 :       0.2300    0.2700   -0.3750
  band No.  band energies     occupation
    382      -0.3686      1.00000
    383      -0.3265      1.00000
    384      -0.3069      1.00000
    385      -0.2633      1.00000
    386      -0.2232      1.00000
    387       0.5050      1.00000
    388       1.8692      0.00000
    389       2.0281      0.00000
    390       2.6653      0.00000
    391       2.7079      0.00000
    392       2.8236      0.00000
    393       2.8512      0.00000
 spin component 2
 k-point     1 :       0.2300    0.2700   -0.3750
  band No.  band energies     occupation
    375      -0.3934      1.00000
    376      -0.3706      1.00000
    377      -0.3305      1.00000
    378      -0.3109      1.00000
    379      -0.2704      1.00000
    380      -0.2367      1.00000
    381       2.6995      0.00000
    382       2.7225      0.00000
    383       2.8417      0.00000
    384       2.8757      0.00000
    385       2.9249      0.00000
    386       2.9925      0.00000
```

The mean potential at the atoms differs from the perfect cell's so that −0.019 eV is added to each, and the perfect cell's highest filled level, −0.242 eV, is taken away. The shares are from VASP's projections on the atoms.

| Spin | Band | Level (eV) | Filling | Atoms spanned | Largest shares |
|---|---|---|---|---|---|
| up | 387 | 0.73 | 1.00 | 2.8 | Mn86 55%, F44 16%, F10 13% |
| up | 388 | 2.09 | 0.00 | 2.2 | Mn85 66%, F8 11%, F46 10% |
| down | 380 | −0.01 | 1.00 | 12.3 | Pt92 19%, Pb94 12%, Pt91 10% |
| down | 381 | 2.92 | 0.00 | 5.7 | Pt90 32%, Pt91 24%, Nb89 5% |

The extra carrier sits on Mn86, 5.7 Å away, so this state is a polaron at a distance from the defect, and a nearer ion might bind it more strongly.

E_defect − E_perfect = −1198.5820 − (−1215.3589) = 16.777 eV.

With the second sampling of k the same atoms gave this.

```
   1 F= -.11985043E+04 E0= -.11985043E+04  d E =-.450355E-28  mag=     7.0000
```

There the difference is −1198.5043 − (−1215.2737) = 16.769 eV. The error bar is √(0.007² + 0.008²), which is rounded to 0.01 eV.

Against the pure elements, with E_F = 0, E_f = 16.777 + (−51.349) − (−24.536) = −10.04 ± 0.01 eV. It becomes −10.04 + (−1.68) − (−11.30) = −0.42 eV when fixed by the rival phases.

##### Charge −1

VASP printed this energy after each step of the relaxation, in eV, and then these last iterations.

```
   1 F= -.11961942E+04 E0= -.11961916E+04  d E =-.507668E-02  mag=     8.0000
   1 F= -.11971707E+04 E0= -.11971707E+04  d E =-.119717E+04  mag=     8.0000
   2 F= -.11972390E+04 E0= -.11972390E+04  d E =-.119724E+04  mag=     8.0000
   3 F= -.11974485E+04 E0= -.11974485E+04  d E =-.119745E+04  mag=     8.0000
   4 F= -.11974906E+04 E0= -.11974906E+04  d E =-.119749E+04  mag=     8.0000
   5 F= -.11975099E+04 E0= -.11975099E+04  d E =-.119751E+04  mag=     8.0000
   6 F= -.11975171E+04 E0= -.11975171E+04  d E =-.119752E+04  mag=     8.0000
   7 F= -.11975087E+04 E0= -.11975087E+04  d E =-.119751E+04  mag=     8.0000
   8 F= -.11975242E+04 E0= -.11975242E+04  d E =-.119752E+04  mag=     8.0000
   9 F= -.11975242E+04 E0= -.11975242E+04  d E =-.119752E+04  mag=     8.0000
  10 F= -.11975251E+04 E0= -.11975251E+04  d E =-.119753E+04  mag=     8.0000
  11 F= -.11960701E+04 E0= -.11960701E+04  d E =-.119607E+04  mag=     8.0000
  12 F= -.11974778E+04 E0= -.11974778E+04  d E =-.119748E+04  mag=     8.0000
  13 F= -.11975234E+04 E0= -.11975234E+04  d E =-.119752E+04  mag=     8.0000
  14 F= -.11975235E+04 E0= -.11975235E+04  d E =-.119752E+04  mag=     8.0000
  15 F= -.11975047E+04 E0= -.11975047E+04  d E =-.119750E+04  mag=     8.0000
   1 F= -.11975056E+04 E0= -.11975056E+04  d E =-.452220E-65  mag=     8.0000
   1 F= -.11975274E+04 E0= -.11975274E+04  d E =-.684266E-41  mag=     8.0000

       N       E                     dE             d eps       ncg     rms          rms(c)
DAV:   1    -0.119752734458E+04   -0.11975E+04   -0.29769E-04   856   0.451E-02    0.287E-02
DAV:   2    -0.119752735078E+04   -0.61948E-05   -0.56953E-05   872   0.267E-02    0.262E-02
DAV:   3    -0.119752735209E+04   -0.13136E-05   -0.20970E-05   872   0.138E-02
   1 F= -.11975274E+04 E0= -.11975274E+04  d E =-.684266E-41  mag=     8.0000

  free  energy   TOTEN  =     -1197.52735209 eV
  energy  without entropy=    -1197.52735209  energy(sigma->0) =    -1197.52735209
```

It has 2 electrons more than the nominal charges would give. It started from the neutral state's atoms. In 18 steps F fell by 1.33 eV, E0 ended at −1197.5274 eV, and the largest force ended at 0.176 eV/Å. The cell's moment is 8.00 μB, against 6.00 without the defect. The relaxation and the second sampling of k took 143 min of wall time on 16 CPU cores.

Its atoms are C 1 to 2, F 3 to 74, Na 75 to 82, Si 83 to 84, Mn 85 to 86, Se 87 to 88, Nb 89, Pt 90 to 92 and Pb 93 to 100. These are the relaxed atoms nearest to the defect, and any others that moved far, with the moments that VASP found in their spheres.

| Atom | From the defect (Å) | Offset x, y, z (Å) | Moved (Å) | Moment (μB) |
|---|---|---|---|---|
| Nb89 (the defect's) | 0.00 | 0.00 0.00 0.00 | 0.46 | 0.00 |
| F64 | 1.92 | 0.34 −1.38 1.29 | 0.38 | 0.00 |
| F61 | 1.94 | −0.06 1.53 −1.19 | 0.32 | 0.00 |
| F3 | 2.00 | 0.97 −0.85 −1.52 | 0.31 | 0.00 |
| F21 | 2.00 | −1.25 −1.34 −0.79 | 0.51 | 0.00 |
| F5 | 2.01 | 0.18 1.25 1.56 | 0.41 | 0.00 |
| F20 | 2.01 | 1.95 0.44 0.22 | 0.48 | 0.00 |
| F54 | 2.01 | −1.86 0.51 0.57 | 1.18 | 0.00 |
| Na80 | 3.48 | 1.26 0.85 −3.13 | 0.16 | 0.00 |
| F49 | 3.56 | −0.85 0.20 −3.45 | 0.16 | 0.00 |
| Na75 | 3.60 | 2.28 1.43 2.39 | 0.62 | 0.00 |
| F46 | 3.68 | −1.71 −0.69 3.18 | 0.39 | 0.04 |
| F63 | 3.72 | −3.12 0.57 −1.96 | 0.19 | 0.00 |
| Pb98 | 3.87 | −1.91 1.60 2.96 | 0.15 | 0.00 |
| Pb96 | 3.97 | −3.72 −1.31 −0.43 | 0.42 | 0.00 |
| F62 | 4.01 | 3.05 −1.32 2.23 | 0.33 | 0.01 |
| Pb93 | 4.03 | −0.56 −2.32 −3.25 | 0.40 | 0.00 |
| F18 | 4.61 | 4.31 1.04 1.25 | 0.47 | 0.00 |
| F16 | 4.79 | −3.19 −2.98 −1.95 | 0.41 | 0.00 |
| F26 | 4.80 | −4.10 −1.59 1.92 | 0.32 | 0.00 |
| Mn85 | 5.35 | −3.63 −1.31 3.72 | 0.19 | 3.81 |
| F67 | 5.37 | −4.06 0.51 3.48 | 0.33 | −0.01 |
| F31 | 5.44 | 3.57 0.54 4.07 | 0.32 | −0.01 |
| F44 | 5.50 | 2.05 −1.82 4.77 | 0.36 | 0.05 |

VASP's levels round the last filled one were these, in eV.

```
 spin component 1
 k-point     1 :       0.2300    0.2700   -0.3750
  band No.  band energies     occupation
    383      -0.3497      1.00000
    384      -0.3413      1.00000
    385      -0.2807      1.00000
    386      -0.2617      1.00000
    387       0.4337      1.00000
    388       0.5081      1.00000
    389       2.5806      0.00000
    390       2.6724      0.00000
    391       2.7062      0.00000
    392       2.7619      0.00000
    393       2.8728      0.00000
    394       2.8985      0.00000
 spin component 2
 k-point     1 :       0.2300    0.2700   -0.3750
  band No.  band energies     occupation
    375      -0.4254      1.00000
    376      -0.3969      1.00000
    377      -0.3510      1.00000
    378      -0.3450      1.00000
    379      -0.2843      1.00000
    380      -0.2760      1.00000
    381       2.6266      0.00000
    382       2.6825      0.00000
    383       2.8623      0.00000
    384       2.8900      0.00000
    385       2.9387      0.00000
    386       2.9605      0.00000
```

The mean potential at the atoms differs from the perfect cell's so that −0.076 eV is added to each, and the perfect cell's highest filled level, −0.242 eV, is taken away. The shares are from VASP's projections on the atoms.

| Spin | Band | Level (eV) | Filling | Atoms spanned | Largest shares |
|---|---|---|---|---|---|
| up | 387 | 0.60 | 1.00 | 2.8 | Mn86 55%, F44 15%, F10 13% |
| up | 388 | 0.67 | 1.00 | 2.8 | Mn85 56%, F8 15%, F46 12% |
| up | 389 | 2.75 | 0.00 | 4.3 | Pt91 42%, Mn86 21%, F39 6% |
| down | 380 | −0.11 | 1.00 | 6.8 | Pt92 35%, Pb94 7%, F11 6% |
| down | 381 | 2.79 | 0.00 | 2.8 | Pt91 57%, F39 9%, F41 8% |

An extra carrier sits on Mn85, 5.4 Å away, so this state is a polaron at a distance from the defect, and a nearer ion might bind it more strongly.

VASP's potentials at the atoms were these, in eV.

```
       1 -61.9152       2 -62.0238       3 -82.7109       4 -82.3658       5 -82.7788
       6 -82.4527       7 -84.8500       8 -81.1556       9 -84.8067      10 -81.2236
      11 -82.6239      12 -82.5972      13 -82.7853      14 -83.7633      15 -82.8770
      16 -81.3407      17 -81.3304      18 -81.2554      19 -82.4988      20 -82.5954
      21 -83.0260      22 -82.3983      23 -81.5370      24 -82.1555      25 -82.0691
      26 -81.7129      27 -82.5709      28 -82.0128      29 -81.8275      30 -82.4085
      31 -82.1411      32 -84.9594      33 -81.5991      34 -84.7762      35 -82.5787
      36 -82.4487      37 -82.1253      38 -82.8925      39 -82.9948      40 -82.4551
      41 -82.9592      42 -82.6556      43 -84.9766      44 -81.2108      45 -84.9022
      46 -81.3203      47 -83.0352      48 -82.5183      49 -82.7404      50 -83.7259
      51 -82.7316      52 -81.1415      53 -81.2486      54 -82.7941      55 -82.5278
      56 -82.6453      57 -82.7736      58 -82.5835      59 -81.6609      60 -82.1559
      61 -82.9013      62 -81.7747      63 -82.5622      64 -82.9170      65 -81.9140
      66 -82.2223      67 -82.1008      68 -84.8675      69 -81.5653      70 -84.8991
      71 -82.6310      72 -82.4768      73 -82.0153      74 -82.5925      75 -50.9895
      76 -50.5609      77 -50.2498      78 -50.4596      79 -51.0517      80 -50.9197
      81 -50.2791      82 -50.4951      83 -91.4675      84 -91.5627      85 -79.1816
      86 -79.2328      87 -65.1598      88 -65.1600      89 -47.0074      90 -80.1154
      91 -80.1128      92 -80.0185      93-101.0632      94-100.9301      95-101.4475
      96-101.3296      97-101.1932      98-101.4014      99-101.5161     100-101.2641
```

Mn86, 5.7 Å away, lies 2.3 V from the far atoms' median, and its moment has gone from 2.92 to 3.80 μB, so it holds a carrier. So the alignment leaves out F10, F31, F44, F59, F69 and Mn86. Mn85, 5.4 Å away, lies 2.3 V from the far atoms' median, and its moment has gone from 2.92 to 3.81 μB, so it holds a carrier. So the alignment leaves out F8, F23, Mn85 and F67.

The point-charge model gives +0.195 eV for the images. Beyond 5.07 Å the 52 remaining far atoms' potentials differ from the model's by −0.036 V, with a scatter of 0.139 V. So E_corr = 0.195 − (−1)(−0.036) = +0.159 eV.

E_defect − E_perfect = −1197.5274 − (−1215.3589) = 17.832 eV.

With the second sampling of k the same atoms gave this.

```
   1 F= -.11974508E+04 E0= -.11974508E+04  d E =-.129732E-24  mag=     8.0000
```

There the difference is −1197.4508 − (−1215.2737) = 17.823 eV. The error bar is √(0.009² + 0.139² + 0.004²), which is rounded to 0.14 eV.

Against the pure elements, with E_F = 0, E_f = 17.832 + (0.159) + (−51.349) − (−24.536) + (−1)(−0.234) = −8.59 ± 0.14 eV. It becomes −8.59 + (−1.68) − (−11.30) = 1.02 eV when fixed by the rival phases.

##### Its transition levels

Its lowest states cross where E_F = (−10.04 − (−11.27))/1 = 1.23 eV, from +1 to 0 and E_F = (−8.59 − (−10.04))/1 = 1.45 eV, from 0 to −1.

#### The Ca-on-Na substitute, on site Na3

##### Charge +1

VASP printed this energy after each step of the relaxation, in eV, and then these last iterations.

```
   1 F= -.12235672E+04 E0= -.12235672E+04  d E =-.490743E-22  mag=     6.0000
   1 F= -.12237383E+04 E0= -.12237383E+04  d E =-.122374E+04  mag=     6.0000
   2 F= -.12240049E+04 E0= -.12240049E+04  d E =-.122400E+04  mag=     6.0000
   3 F= -.12240124E+04 E0= -.12240124E+04  d E =-.122401E+04  mag=     6.0000
   4 F= -.12240651E+04 E0= -.12240651E+04  d E =-.122407E+04  mag=     6.0000
   5 F= -.12240673E+04 E0= -.12240673E+04  d E =-.122407E+04  mag=     6.0000
   6 F= -.12240715E+04 E0= -.12240715E+04  d E =-.122407E+04  mag=     6.0000
   7 F= -.12240741E+04 E0= -.12240741E+04  d E =-.122407E+04  mag=     6.0000
   8 F= -.12240772E+04 E0= -.12240772E+04  d E =-.122408E+04  mag=     6.0000
   9 F= -.12240793E+04 E0= -.12240793E+04  d E =-.122408E+04  mag=     6.0000
  10 F= -.12240812E+04 E0= -.12240812E+04  d E =-.122408E+04  mag=     6.0000
  11 F= -.12240832E+04 E0= -.12240832E+04  d E =-.122408E+04  mag=     6.0000
  12 F= -.12240846E+04 E0= -.12240846E+04  d E =-.122408E+04  mag=     6.0000
  13 F= -.12240864E+04 E0= -.12240864E+04  d E =-.122409E+04  mag=     6.0000
  14 F= -.12240868E+04 E0= -.12240868E+04  d E =-.122409E+04  mag=     6.0000
  15 F= -.12240878E+04 E0= -.12240878E+04  d E =-.122409E+04  mag=     6.0000
  16 F= -.12240891E+04 E0= -.12240891E+04  d E =-.122409E+04  mag=     6.0000
  17 F= -.12240895E+04 E0= -.12240895E+04  d E =-.122409E+04  mag=     6.0000
  18 F= -.12240893E+04 E0= -.12240893E+04  d E =-.122409E+04  mag=     6.0000
   1 F= -.12240910E+04 E0= -.12240910E+04  d E =-.219791E-50  mag=     6.0000
   1 F= -.12239800E+04 E0= -.12239800E+04  d E =-.142723E-15  mag=     6.0000
   1 F= -.12240902E+04 E0= -.12240902E+04  d E =-.257436E-60  mag=     6.0000

       N       E                     dE             d eps       ncg     rms          rms(c)
...
DAV:  13    -0.122409646100E+04    0.46800E-02   -0.18884E-02  2304   0.544E-01    0.350E-01
DAV:  14    -0.122409414458E+04    0.23164E-02   -0.82813E-03  1872   0.424E-01    0.275E-01
DAV:  15    -0.122409120812E+04    0.29365E-02   -0.62090E-03  2176   0.468E-01    0.202E-01
DAV:  16    -0.122409050125E+04    0.70686E-03   -0.87972E-03  1880   0.318E-01    0.130E-01
DAV:  17    -0.122409035403E+04    0.14723E-03   -0.24884E-03  1904   0.167E-01    0.828E-02
DAV:  18    -0.122409019177E+04    0.16226E-03   -0.40661E-04   920   0.112E-01
   1 F= -.12240902E+04 E0= -.12240902E+04  d E =-.257436E-60  mag=     6.0000

  free  energy   TOTEN  =     -1224.09019177 eV
  energy  without entropy=    -1224.09019177  energy(sigma->0) =    -1224.09019177
```

At this charge every ion could keep its nominal one. It started from the perfect crystal's positions, slightly shaken. In 22 steps F fell by 0.52 eV, E0 ended at −1224.0902 eV, and the largest force ended at 0.085 eV/Å. The cell's moment is 6.00 μB, against 6.00 without the defect. The relaxation and the second sampling of k took 40 min of wall time on 16 CPU cores.

Its atoms are C 1 to 2, F 3 to 74, Na 75 to 81, Si 82 to 83, Ca 84, Mn 85 to 86, Se 87 to 88, Pt 89 to 92 and Pb 93 to 100. These are the relaxed atoms nearest to the defect, and any others that moved far, with the moments that VASP found in their spheres.

| Atom | From the defect (Å) | Offset x, y, z (Å) | Moved (Å) | Moment (μB) |
|---|---|---|---|---|
| Ca84 (the defect's) | 0.00 | 0.00 0.00 0.00 | 0.06 | 0.00 |
| F29 | 2.22 | 0.20 −2.21 0.07 | 0.10 | 0.00 |
| F10 | 2.27 | −2.15 0.71 −0.14 | 0.07 | 0.00 |
| F28 | 2.28 | 0.53 0.00 −2.22 | 0.15 | 0.00 |
| F8 | 2.29 | 2.01 −0.17 1.09 | 0.05 | −0.01 |
| F37 | 2.35 | −0.48 0.41 2.26 | 0.19 | 0.00 |
| F71 | 2.43 | 0.47 2.29 0.68 | 0.11 | 0.00 |
| F41 | 3.04 | −0.33 2.43 −1.80 | 0.24 | 0.00 |
| F26 | 3.31 | 3.09 0.07 −1.19 | 0.08 | 0.01 |
| F6 | 3.39 | 0.71 −2.25 2.42 | 0.12 | 0.00 |
| Pt92 | 3.46 | −0.01 2.29 2.60 | 0.06 | 0.00 |
| Si82 | 3.65 | 0.24 −3.41 1.27 | 0.03 | 0.00 |
| F59 | 3.69 | −3.36 −1.45 0.54 | 0.07 | 0.01 |
| F19 | 3.73 | −1.38 −3.04 1.65 | 0.03 | 0.00 |

VASP's levels round the last filled one were these, in eV.

```
 spin component 1
 k-point     1 :       0.2300    0.2700   -0.3750
  band No.  band energies     occupation
    382      -0.3200      1.00000
    383      -0.2303      1.00000
    384      -0.1523      1.00000
    385      -0.1322      1.00000
    386      -0.1138      1.00000
    387      -0.0728      1.00000
    388       1.8771      0.00000
    389       1.9057      0.00000
    390       2.1325      0.00000
    391       2.2129      0.00000
    392       2.6218      0.00000
    393       2.7585      0.00000
 spin component 2
 k-point     1 :       0.2300    0.2700   -0.3750
  band No.  band energies     occupation
    376      -0.3235      1.00000
    377      -0.2308      1.00000
    378      -0.1524      1.00000
    379      -0.1361      1.00000
    380      -0.1205      1.00000
    381      -0.0739      1.00000
    382       2.6037      0.00000
    383       2.7455      0.00000
    384       2.8002      0.00000
    385       2.8837      0.00000
    386       2.9018      0.00000
    387       3.0797      0.00000
```

The mean potential at the atoms differs from the perfect cell's so that −0.065 eV is added to each, and the perfect cell's highest filled level, −0.242 eV, is taken away. The shares are from VASP's projections on the atoms.

| Spin | Band | Level (eV) | Filling | Atoms spanned | Largest shares |
|---|---|---|---|---|---|
| up | 387 | 0.10 | 1.00 | 3.9 | Pt90 48%, F73 10%, F30 8% |
| up | 388 | 2.05 | 0.00 | 3.8 | Mn85 45%, Mn86 21%, F46 7% |
| up | 389 | 2.08 | 0.00 | 3.8 | Mn86 45%, Mn85 21%, F44 8% |
| down | 381 | 0.10 | 1.00 | 3.8 | Pt90 49%, F73 10%, F30 8% |
| down | 382 | 2.78 | 0.00 | 4.7 | Pt92 32%, Pt91 30%, F63 6% |

VASP's potentials at the atoms were these, in eV.

```
       1 -61.6832       2 -61.5991       3 -82.7726       4 -82.5865       5 -82.6607
       6 -82.5474       7 -84.6393       8 -82.7759       9 -84.5391      10 -82.8292
      11 -82.5774      12 -82.3925      13 -82.4764      14 -83.5275      15 -82.4165
      16 -81.1190      17 -81.1030      18 -81.0142      19 -82.4828      20 -82.6120
      21 -82.7814      22 -82.4526      23 -82.2284      24 -82.2072      25 -82.0110
      26 -82.4334      27 -82.3082      28 -82.5068      29 -82.5559      30 -81.9574
      31 -82.3935      32 -84.5519      33 -82.2754      34 -84.6095      35 -82.3531
      36 -82.3282      37 -82.4711      38 -82.8533      39 -82.7454      40 -82.3502
      41 -82.9623      42 -82.4349      43 -84.5570      44 -82.5521      45 -84.4824
      46 -82.4965      47 -82.3297      48 -82.6208      49 -82.6767      50 -83.6752
      51 -82.5370      52 -81.1107      53 -81.0494      54 -80.9787      55 -82.2354
      56 -82.7762      57 -82.7906      58 -82.2345      59 -82.2039      60 -81.9359
      61 -81.7135      62 -82.2864      63 -82.6267      64 -81.7213      65 -81.6697
      66 -82.2552      67 -82.3860      68 -84.6495      69 -82.1264      70 -84.5142
      71 -82.9793      72 -82.1915      73 -81.9824      74 -82.6855      75 -50.8760
      76 -50.5048      77 -50.2249      78 -51.0693      79 -50.4164      80 -50.4095
      81 -50.3798      82 -91.6286      83 -91.2938      84 -50.8260      85 -81.5591
      86 -81.5052      87 -64.9156      88 -65.0718      89 -79.8731      90 -79.7660
      91 -80.1161      92 -80.1227      93-101.4065      94-101.0122      95-101.3852
      96-101.0474      97-101.2172      98-100.8871      99-101.3245     100-100.9747
```

The point-charge model gives +0.195 eV for the images. Beyond 5.07 Å the 59 far atoms' potentials differ from the model's by −0.074 V, with a scatter of 0.072 V. So E_corr = 0.195 − (+1)(−0.074) = +0.269 eV.

E_defect − E_perfect = −1224.0902 − (−1215.3589) = −8.731 eV.

With the second sampling of k the same atoms gave this.

```
   1 F= -.12240061E+04 E0= -.12240061E+04  d E =-.414304E-67  mag=     6.0000
```

There the difference is −1224.0061 − (−1215.2737) = −8.732 eV. The error bar is √(0.001² + 0.072² + 0.002²), which is rounded to 0.07 eV.

Against the pure elements, with E_F = 0, E_f = −8.731 + (0.269) + (−3.278) − (−6.749) + (+1)(−0.234) = −5.23 ± 0.07 eV. It becomes −5.23 + (−4.61) − (−9.70) = −0.14 eV when fixed by the rival phases.

##### Charge 0

VASP printed this energy after each step of the relaxation, in eV, and then these last iterations.

```
   1 F= -.12213250E+04 E0= -.12213221E+04  d E =-.579046E-02  mag=     7.0000
   1 F= -.12223501E+04 E0= -.12223474E+04  d E =-.122235E+04  mag=     7.0000
   2 F= -.12195976E+04 E0= -.12195960E+04  d E =-.121960E+04  mag=     7.0000
   3 F= -.12224271E+04 E0= -.12224258E+04  d E =-.122243E+04  mag=     7.0000
   4 F= -.12226696E+04 E0= -.12226696E+04  d E =-.122267E+04  mag=     7.0000
   5 F= -.12228528E+04 E0= -.12228528E+04  d E =-.122285E+04  mag=     7.0000
   6 F= -.12229241E+04 E0= -.12229241E+04  d E =-.122292E+04  mag=     7.0000
   7 F= -.12229593E+04 E0= -.12229593E+04  d E =-.122296E+04  mag=     7.0000
   8 F= -.12229757E+04 E0= -.12229757E+04  d E =-.122298E+04  mag=     7.0000
   9 F= -.12229942E+04 E0= -.12229942E+04  d E =-.122299E+04  mag=     7.0000
  10 F= -.12230042E+04 E0= -.12230042E+04  d E =-.122300E+04  mag=     7.0000
  11 F= -.12230127E+04 E0= -.12230127E+04  d E =-.122301E+04  mag=     7.0000
  12 F= -.12230130E+04 E0= -.12230130E+04  d E =-.122301E+04  mag=     7.0000
  13 F= -.12230183E+04 E0= -.12230183E+04  d E =-.122302E+04  mag=     7.0000
  14 F= -.12229779E+04 E0= -.12229779E+04  d E =-.122298E+04  mag=     7.0000
  15 F= -.12230229E+04 E0= -.12230229E+04  d E =-.122302E+04  mag=     7.0000
  16 F= -.12230120E+04 E0= -.12230120E+04  d E =-.122301E+04  mag=     7.0000
  17 F= -.12230264E+04 E0= -.12230264E+04  d E =-.122303E+04  mag=     7.0000
  18 F= -.12230265E+04 E0= -.12230265E+04  d E =-.122303E+04  mag=     7.0000
   1 F= -.12230282E+04 E0= -.12230282E+04  d E =-.451505E-25  mag=     7.0000

       N       E                     dE             d eps       ncg     rms          rms(c)
DAV:   1    -0.122302823638E+04   -0.12230E+04   -0.21286E-04   824   0.349E-02    0.142E-02
DAV:   2    -0.122302823981E+04   -0.34267E-05   -0.46549E-05   824   0.215E-02    0.128E-02
DAV:   3    -0.122302824254E+04   -0.27295E-05   -0.16766E-05   824   0.116E-02
   1 F= -.12230282E+04 E0= -.12230282E+04  d E =-.451505E-25  mag=     7.0000

  free  energy   TOTEN  =     -1223.02824254 eV
  energy  without entropy=    -1223.02824254  energy(sigma->0) =    -1223.02824254
```

It has 1 electron more than the nominal charges would give. It started from PET-MAD's structure, with the bonds round one or two ions bent to hold the extra charge, slightly shaken. In 20 steps F fell by 1.70 eV, E0 ended at −1223.0282 eV, and the largest force ended at 0.088 eV/Å. The cell's moment is 7.00 μB, against 6.00 without the defect. The relaxation and the second sampling of k took 174 min of wall time on 16 CPU cores.

Its atoms are C 1 to 2, F 3 to 74, Na 75 to 81, Si 82 to 83, Ca 84, Mn 85 to 86, Se 87 to 88, Pt 89 to 92 and Pb 93 to 100. These are the relaxed atoms nearest to the defect, and any others that moved far, with the moments that VASP found in their spheres.

| Atom | From the defect (Å) | Offset x, y, z (Å) | Moved (Å) | Moment (μB) |
|---|---|---|---|---|
| Ca84 (the defect's) | 0.00 | 0.00 0.00 0.00 | 0.10 | 0.00 |
| F8 | 2.20 | 1.79 −0.31 1.25 | 0.31 | 0.04 |
| F29 | 2.23 | 0.07 −2.23 0.12 | 0.13 | 0.00 |
| F28 | 2.29 | 0.36 −0.14 −2.26 | 0.29 | 0.00 |
| F10 | 2.32 | −2.21 0.68 −0.14 | 0.05 | 0.00 |
| F37 | 2.37 | −0.65 0.43 2.24 | 0.27 | 0.00 |
| F71 | 2.44 | 0.41 2.30 0.71 | 0.08 | 0.00 |
| F41 | 2.92 | −0.39 2.29 −1.76 | 0.37 | 0.00 |
| F26 | 3.13 | 2.87 0.01 −1.23 | 0.22 | 0.00 |
| Pt92 | 3.47 | −0.14 2.28 2.61 | 0.09 | 0.00 |
| F6 | 3.50 | 0.52 −2.39 2.51 | 0.13 | 0.00 |
| Si82 | 3.70 | 0.12 −3.48 1.26 | 0.08 | 0.00 |
| Mn85 | 3.71 | 3.68 0.22 0.47 | 0.04 | 3.81 |
| Pt91 | 3.72 | 0.20 1.44 −3.43 | 0.17 | 0.00 |

VASP's levels round the last filled one were these, in eV.

```
 spin component 1
 k-point     1 :       0.2300    0.2700   -0.3750
  band No.  band energies     occupation
    383      -0.2409      1.00000
    384      -0.2061      1.00000
    385      -0.1508      1.00000
    386      -0.1335      1.00000
    387      -0.0677      1.00000
    388       0.4494      1.00000
    389       1.8444      0.00000
    390       2.1361      0.00000
    391       2.5559      0.00000
    392       2.7142      0.00000
    393       2.7631      0.00000
    394       2.8552      0.00000
 spin component 2
 k-point     1 :       0.2300    0.2700   -0.3750
  band No.  band energies     occupation
    376      -0.2948      1.00000
    377      -0.2441      1.00000
    378      -0.2091      1.00000
    379      -0.1514      1.00000
    380      -0.1363      1.00000
    381      -0.0849      1.00000
    382       2.5395      0.00000
    383       2.7163      0.00000
    384       2.8487      0.00000
    385       2.8708      0.00000
    386       2.8945      0.00000
    387       3.0252      0.00000
```

The mean potential at the atoms differs from the perfect cell's so that −0.118 eV is added to each, and the perfect cell's highest filled level, −0.242 eV, is taken away. The shares are from VASP's projections on the atoms.

| Spin | Band | Level (eV) | Filling | Atoms spanned | Largest shares |
|---|---|---|---|---|---|
| up | 388 | 0.57 | 1.00 | 2.9 | Mn85 56%, F46 15%, F8 11% |
| up | 389 | 1.97 | 0.00 | 2.1 | Mn86 66%, F44 12%, F10 9% |
| down | 381 | 0.04 | 1.00 | 8.3 | Pt90 25%, Pb98 16%, F54 10% |
| down | 382 | 2.66 | 0.00 | 3.8 | Pt91 47%, Pt92 15%, F39 9% |

E_defect − E_perfect = −1223.0282 − (−1215.3589) = −7.669 eV.

With the second sampling of k the same atoms gave this.

```
   1 F= -.12229449E+04 E0= -.12229449E+04  d E =-.480811E-15  mag=     7.0000
```

There the difference is −1222.9449 − (−1215.2737) = −7.671 eV. The error bar is √(0.002² + 0.005²), which is rounded to 0.01 eV.

Against the pure elements, with E_F = 0, E_f = −7.669 + (−3.278) − (−6.749) = −4.20 ± 0.01 eV. It becomes −4.20 + (−4.61) − (−9.70) = 0.88 eV when fixed by the rival phases.

##### Charge −1

VASP printed this energy after each step of the relaxation, in eV, and then these last iterations.

```
   1 F= -.12206678E+04 E0= -.12206662E+04  d E =-.328652E-02  mag=     8.0000
   1 F= -.12215312E+04 E0= -.12215312E+04  d E =-.122153E+04  mag=     8.0000
   2 F= -.12214692E+04 E0= -.12214692E+04  d E =-.122147E+04  mag=     8.0000
   3 F= -.12218055E+04 E0= -.12218055E+04  d E =-.122181E+04  mag=     8.0000
   4 F= -.12218924E+04 E0= -.12218924E+04  d E =-.122189E+04  mag=     8.0000
   5 F= -.12219225E+04 E0= -.12219225E+04  d E =-.122192E+04  mag=     8.0000
   6 F= -.12219367E+04 E0= -.12219367E+04  d E =-.122194E+04  mag=     8.0000
   7 F= -.12219411E+04 E0= -.12219411E+04  d E =-.122194E+04  mag=     8.0000
   8 F= -.12219022E+04 E0= -.12219022E+04  d E =-.122190E+04  mag=     8.0000
   9 F= -.12219471E+04 E0= -.12219471E+04  d E =-.122195E+04  mag=     8.0000
  10 F= -.12219344E+04 E0= -.12219344E+04  d E =-.122193E+04  mag=     8.0000
  11 F= -.12219526E+04 E0= -.12219526E+04  d E =-.122195E+04  mag=     8.0000
  12 F= -.12219542E+04 E0= -.12219542E+04  d E =-.122195E+04  mag=     8.0000
  13 F= -.12219545E+04 E0= -.12219545E+04  d E =-.122195E+04  mag=     8.0000
  14 F= -.12202143E+04 E0= -.12202143E+04  d E =-.122021E+04  mag=     8.0000
  15 F= -.12219285E+04 E0= -.12219285E+04  d E =-.122193E+04  mag=     8.0000
  16 F= -.12219552E+04 E0= -.12219552E+04  d E =-.122196E+04  mag=     8.0000
  17 F= -.12219554E+04 E0= -.12219554E+04  d E =-.122196E+04  mag=     8.0000
  18 F= -.12218920E+04 E0= -.12218920E+04  d E =-.122189E+04  mag=     8.0000
   1 F= -.12219560E+04 E0= -.12219560E+04  d E =-.389997E-25  mag=     8.0000

       N       E                     dE             d eps       ncg     rms          rms(c)
DAV:   1    -0.122195603718E+04   -0.12220E+04   -0.34350E-04   872   0.395E-02    0.102E-02
DAV:   2    -0.122195604491E+04   -0.77299E-05   -0.95089E-05   872   0.280E-02    0.968E-03
DAV:   3    -0.122195604766E+04   -0.27468E-05   -0.40196E-05   824   0.157E-02
   1 F= -.12219560E+04 E0= -.12219560E+04  d E =-.389997E-25  mag=     8.0000

  free  energy   TOTEN  =     -1221.95604766 eV
  energy  without entropy=    -1221.95604766  energy(sigma->0) =    -1221.95604766
```

It has 2 electrons more than the nominal charges would give. It started from the neutral state's atoms. In 20 steps F fell by 1.29 eV, E0 ended at −1221.9561 eV, and the largest force ended at 0.177 eV/Å. The cell's moment is 8.00 μB, against 6.00 without the defect. The relaxation and the second sampling of k took 196 min of wall time on 16 CPU cores.

Its atoms are C 1 to 2, F 3 to 74, Na 75 to 81, Si 82 to 83, Ca 84, Mn 85 to 86, Se 87 to 88, Pt 89 to 92 and Pb 93 to 100. These are the relaxed atoms nearest to the defect, and any others that moved far, with the moments that VASP found in their spheres.

| Atom | From the defect (Å) | Offset x, y, z (Å) | Moved (Å) | Moment (μB) |
|---|---|---|---|---|
| Ca84 (the defect's) | 0.00 | 0.00 0.00 0.00 | 0.13 | 0.00 |
| F10 | 2.21 | −2.04 0.82 −0.27 | 0.34 | 0.04 |
| F8 | 2.22 | 1.77 −0.31 1.30 | 0.31 | 0.04 |
| F29 | 2.22 | 0.08 −2.21 0.16 | 0.08 | 0.00 |
| F28 | 2.29 | 0.32 −0.02 −2.27 | 0.21 | 0.00 |
| F37 | 2.38 | −0.66 0.41 2.25 | 0.23 | 0.00 |
| F71 | 2.45 | 0.39 2.31 0.72 | 0.11 | 0.00 |
| F26 | 3.03 | 2.79 0.06 −1.18 | 0.26 | 0.01 |
| F41 | 3.16 | −0.39 2.52 −1.87 | 0.15 | 0.00 |
| Pt92 | 3.47 | −0.18 2.27 2.61 | 0.10 | 0.00 |
| F6 | 3.56 | 0.55 −2.42 2.55 | 0.10 | 0.00 |
| Mn85 | 3.70 | 3.65 0.24 0.50 | 0.06 | 3.81 |
| Si82 | 3.71 | 0.11 −3.48 1.28 | 0.07 | 0.00 |
| F59 | 3.74 | −3.39 −1.51 0.48 | 0.15 | 0.00 |
| Mn86 | 4.00 | −3.97 0.23 0.41 | 0.08 | 3.81 |

VASP's levels round the last filled one were these, in eV.

```
 spin component 1
 k-point     1 :       0.2300    0.2700   -0.3750
  band No.  band energies     occupation
    384      -0.2174      1.00000
    385      -0.1781      1.00000
    386      -0.1229      1.00000
    387      -0.0970      1.00000
    388       0.3733      1.00000
    389       0.4961      1.00000
    390       2.5586      0.00000
    391       2.6766      0.00000
    392       2.6963      0.00000
    393       2.8369      0.00000
    394       2.8647      0.00000
    395       2.8693      0.00000
 spin component 2
 k-point     1 :       0.2300    0.2700   -0.3750
  band No.  band energies     occupation
    376      -0.3332      1.00000
    377      -0.2951      1.00000
    378      -0.2183      1.00000
    379      -0.1846      1.00000
    380      -0.1381      1.00000
    381      -0.0984      1.00000
    382       2.5689      0.00000
    383       2.7144      0.00000
    384       2.8020      0.00000
    385       2.8618      0.00000
    386       2.8744      0.00000
    387       3.0382      0.00000
```

The mean potential at the atoms differs from the perfect cell's so that −0.174 eV is added to each, and the perfect cell's highest filled level, −0.242 eV, is taken away. The shares are from VASP's projections on the atoms.

| Spin | Band | Level (eV) | Filling | Atoms spanned | Largest shares |
|---|---|---|---|---|---|
| up | 388 | 0.44 | 1.00 | 2.9 | Mn85 55%, F46 15%, F8 11% |
| up | 389 | 0.56 | 1.00 | 2.8 | Mn86 56%, F44 17%, F10 9% |
| up | 390 | 2.63 | 0.00 | 4.5 | Pt92 42%, Pt91 18%, F63 8% |
| down | 381 | −0.03 | 1.00 | 6.1 | Pt90 37%, F73 8%, Pb100 6% |
| down | 382 | 2.64 | 0.00 | 3.8 | Pt92 47%, Pt91 16%, F63 9% |

VASP's potentials at the atoms were these, in eV.

```
       1 -61.8914       2 -61.7982       3 -82.7692       4 -82.5434       5 -82.7409
       6 -82.6451       7 -84.8428       8 -81.6393       9 -84.7411      10 -81.5724
      11 -82.7242      12 -82.3233      13 -82.5862      14 -83.5065      15 -82.4572
      16 -81.0637      17 -81.2001      18 -81.0265      19 -82.5615      20 -82.6762
      21 -82.7478      22 -82.5011      23 -81.6202      24 -82.2191      25 -82.1461
      26 -81.7479      27 -82.3613      28 -82.4747      29 -82.5966      30 -82.0837
      31 -81.9099      32 -84.7288      33 -81.5750      34 -84.7606      35 -82.4602
      36 -82.4528      37 -82.3879      38 -82.8902      39 -82.7520      40 -82.3924
      41 -82.9144      42 -82.4895      43 -84.7509      44 -81.0453      45 -84.6850
      46 -81.1693      47 -82.5075      48 -82.6058      49 -82.7856      50 -83.7511
      51 -82.6015      52 -80.9772      53 -81.1629      54 -80.9992      55 -82.2935
      56 -82.8639      57 -82.7055      58 -82.2598      59 -81.3299      60 -82.0211
      61 -81.8719      62 -81.7289      63 -82.6497      64 -81.8013      65 -81.7141
      66 -82.3314      67 -81.9589      68 -84.8561      69 -81.5059      70 -84.6698
      71 -83.0077      72 -82.1822      73 -81.9427      74 -82.6522      75 -50.9415
      76 -50.5415      77 -50.2946      78 -51.2234      79 -50.4876      80 -50.1002
      81 -50.4459      82 -91.6909      83 -91.3638      84 -50.4173      85 -79.2196
      86 -79.0790      87 -64.9352      88 -65.1636      89 -79.9457      90 -79.8639
      91 -80.1581      92 -80.2016      93-101.2395      94-100.8701      95-101.4546
      96-101.1117      97-101.0090      98-100.7506      99-101.3771     100-100.9317
```

Mn86, 4.0 Å away, lies 2.2 V from the far atoms' median, and its moment has gone from 2.92 to 3.81 μB, so it holds a carrier. So the alignment leaves out F44. Mn85, 3.7 Å away, lies 2.1 V from the far atoms' median, and its moment has gone from 2.92 to 3.81 μB, so it holds a carrier. So the alignment leaves out F46.

The point-charge model gives +0.195 eV for the images. Beyond 5.07 Å the 57 remaining far atoms' potentials differ from the model's by −0.160 V, with a scatter of 0.141 V. So E_corr = 0.195 − (−1)(−0.160) = +0.035 eV.

E_defect − E_perfect = −1221.9561 − (−1215.3589) = −6.597 eV.

With the second sampling of k the same atoms gave this.

```
   1 F= -.12218723E+04 E0= -.12218723E+04  d E =-.909785E-21  mag=     8.0000
```

There the difference is −1221.8723 − (−1215.2737) = −6.599 eV. The error bar is √(0.001² + 0.141² + 0.004²), which is rounded to 0.14 eV.

Against the pure elements, with E_F = 0, E_f = −6.597 + (0.035) + (−3.278) − (−6.749) + (−1)(−0.234) = −2.86 ± 0.14 eV. It becomes −2.86 + (−4.61) − (−9.70) = 2.22 eV when fixed by the rival phases.

##### Its transition levels

Its lowest states cross where E_F = (−4.20 − (−5.23))/1 = 1.03 eV, from +1 to 0 and E_F = (−2.86 − (−4.20))/1 = 1.34 eV, from 0 to −1.

#### The Al-on-Se substitute, on site Se1

##### Charge 0

VASP printed this energy after each step of the relaxation, in eV, and then these last iterations.

```
   1 F= -.12130892E+04 E0= -.12130844E+04  d E =-.967745E-02  mag=     7.0002
   1 F= -.12133768E+04 E0= -.12133715E+04  d E =-.121338E+04  mag=     7.0014
   2 F= -.12139051E+04 E0= -.12139018E+04  d E =-.121391E+04  mag=     6.9919
   3 F= -.12138482E+04 E0= -.12138477E+04  d E =-.121385E+04  mag=     6.9785
   1 F= -.12140587E+04 E0= -.12140554E+04  d E =-.651055E-02  mag=     7.0012
   1 F= -.12140702E+04 E0= -.12140697E+04  d E =-.976596E-03  mag=     6.9814
   1 F= -.12141171E+04 E0= -.12141170E+04  d E =-.195114E-03  mag=     7.0000
   1 F= -.12141255E+04 E0= -.12141255E+04  d E =-.394509E-06  mag=     6.9991
   1 F= -.12141576E+04 E0= -.12141576E+04  d E =-.599355E-12  mag=     4.9927
   1 F= -.12141545E+04 E0= -.12141545E+04  d E =-.107901E-18  mag=     7.0011
   1 F= -.12141706E+04 E0= -.12141706E+04  d E =-.524520E-17  mag=     7.0000
   1 F= -.12141705E+04 E0= -.12141705E+04  d E =-.240055E-19  mag=     7.0000
   1 F= -.12141807E+04 E0= -.12141807E+04  d E =-.769208E-12  mag=     7.0010

       N       E                     dE             d eps       ncg     rms          rms(c)
...
DAV:   8    -0.121418575051E+04    0.96532E-02   -0.28115E-02  1700   0.503E-01    0.418E-01
DAV:   9    -0.121418420178E+04    0.15487E-02   -0.12132E-02  2304   0.309E-01    0.270E-01
DAV:  10    -0.121418273750E+04    0.14643E-02   -0.19932E-03  1768   0.236E-01    0.161E-01
DAV:  11    -0.121418098486E+04    0.17526E-02   -0.26788E-03  2008   0.328E-01    0.976E-02
DAV:  12    -0.121418072124E+04    0.26362E-03   -0.28628E-03  1816   0.174E-01    0.913E-02
DAV:  13    -0.121418072260E+04   -0.13564E-05   -0.49937E-04   960   0.619E-02
   1 F= -.12141807E+04 E0= -.12141807E+04  d E =-.769208E-12  mag=     7.0010

  free  energy   TOTEN  =     -1214.18072260 eV
  energy  without entropy=    -1214.18072260  energy(sigma->0) =    -1214.18072260
```

It started from PET-MAD's structure, with the bonds round one or two ions bent to hold the extra charge, slightly shaken. In 13 steps F fell by 1.09 eV, E0 ended at −1214.1807 eV, and the largest force ended at 0.138 eV/Å. The cell's moment is 7.00 μB, against 6.00 without the defect. The relaxation and the second sampling of k took 84 min of wall time on 16 CPU cores.

Its atoms are C 1 to 2, F 3 to 74, Na 75 to 82, Al 83, Si 84 to 85, Mn 86 to 87, Se 88, Pt 89 to 92 and Pb 93 to 100. These are the relaxed atoms nearest to the defect, and any others that moved far, with the moments that VASP found in their spheres.

| Atom | From the defect (Å) | Offset x, y, z (Å) | Moved (Å) | Moment (μB) |
|---|---|---|---|---|
| Al83 (the defect's) | 0.00 | 0.00 0.00 0.00 | 0.44 | 0.00 |
| F14 | 1.72 | 0.53 −0.93 −1.35 | 0.52 | 0.00 |
| F72 | 1.74 | −1.52 −0.72 0.46 | 0.42 | 0.00 |
| F12 | 1.77 | 1.12 1.37 0.05 | 0.35 | 0.04 |
| F15 | 1.78 | 0.78 −0.92 1.30 | 0.33 | 0.00 |
| F74 | 1.87 | −0.98 1.10 −1.14 | 0.17 | 0.05 |
| F59 | 3.11 | 0.32 1.47 2.72 | 0.19 | 0.02 |
| F62 | 3.33 | −0.66 3.10 1.02 | 0.19 | 0.03 |
| Pb99 | 3.46 | −0.50 −0.09 −3.42 | 0.13 | 0.00 |
| Pb100 | 3.47 | 0.26 3.25 −1.21 | 0.36 | 0.25 |
| F52 | 3.55 | 0.90 1.84 −2.90 | 0.18 | 0.12 |
| F32 | 3.64 | 3.19 −1.58 −0.75 | 0.36 | 0.00 |
| Na78 | 3.67 | 0.39 −0.50 3.62 | 0.18 | 0.00 |
| F9 | 3.69 | −2.81 −1.35 −1.97 | 0.17 | 0.00 |
| F43 | 4.20 | 2.84 −1.18 −2.87 | 0.39 | 0.00 |
| F20 | 5.06 | 2.61 −4.26 −0.73 | 0.34 | 0.05 |
| F18 | 5.18 | 0.97 5.08 −0.16 | 0.31 | 0.13 |

VASP's levels round the last filled one were these, in eV.

```
 spin component 1
 k-point     1 :       0.2300    0.2700   -0.3750
  band No.  band energies     occupation
    380      -0.4165      1.00000
    381      -0.3889      1.00000
    382      -0.3631      1.00000
    383      -0.3322      1.00000
    384      -0.2881      1.00000
    385      -0.2550      1.00000
    386       1.8050      0.00000
    387       1.9878      0.00000
    388       1.9998      0.00000
    389       2.1332      0.00000
    390       2.5141      0.00000
    391       2.6496      0.00000
 spin component 2
 k-point     1 :       0.2300    0.2700   -0.3750
  band No.  band energies     occupation
    373      -0.4103      1.00000
    374      -0.4037      1.00000
    375      -0.3596      1.00000
    376      -0.3503      1.00000
    377      -0.3136      1.00000
    378      -0.2398      1.00000
    379       0.0765      0.00000
    380       2.5090      0.00000
    381       2.6504      0.00000
    382       2.7218      0.00000
    383       2.8249      0.00000
    384       2.9335      0.00000
```

The mean potential at the atoms differs from the perfect cell's so that +0.028 eV is added to each, and the perfect cell's highest filled level, −0.242 eV, is taken away. The shares are from VASP's projections on the atoms.

| Spin | Band | Level (eV) | Filling | Atoms spanned | Largest shares |
|---|---|---|---|---|---|
| up | 385 | 0.02 | 1.00 | 4 | Pt89 46%, F61 13%, F64 13% |
| up | 386 | 2.08 | 0.00 | 2.2 | Mn87 65%, F44 10%, F10 9% |
| down | 378 | 0.03 | 1.00 | 3.6 | Pt89 48%, F61 14%, F64 13% |
| down | 379 | 0.35 | 0.00 | 8 | Pb100 29%, F18 12%, F52 11% |

The orbital that holds the hole, or part of it, spans 8 atoms and lies near the valence band's edge, so the hole has gone to the band. From this start the defect doesn't localise that carrier, so this isn't counted as a charge state of its own. The carrier is taken as free, which leaves out any weaker binding.

##### Charge −1

VASP printed this energy after each step of the relaxation, in eV, and then these last iterations.

```
   1 F= -.12116098E+04 E0= -.12116098E+04  d E =-.777273E-14  mag=     5.9999
   1 F= -.12134924E+04 E0= -.12134924E+04  d E =-.121349E+04  mag=     6.0000
   2 F= -.12141298E+04 E0= -.12141298E+04  d E =-.121413E+04  mag=     6.0000
   3 F= -.12141900E+04 E0= -.12141900E+04  d E =-.121419E+04  mag=     6.0000
   4 F= -.12142746E+04 E0= -.12142746E+04  d E =-.121427E+04  mag=     6.0000
   5 F= -.12143041E+04 E0= -.12143041E+04  d E =-.121430E+04  mag=     6.0000
   6 F= -.12143275E+04 E0= -.12143275E+04  d E =-.121433E+04  mag=     6.0000
   7 F= -.12143423E+04 E0= -.12143423E+04  d E =-.121434E+04  mag=     6.0000
   8 F= -.12143512E+04 E0= -.12143512E+04  d E =-.121435E+04  mag=     6.0000
   9 F= -.12143584E+04 E0= -.12143584E+04  d E =-.121436E+04  mag=     6.0000
  10 F= -.12143636E+04 E0= -.12143636E+04  d E =-.121436E+04  mag=     6.0000
  11 F= -.12143674E+04 E0= -.12143674E+04  d E =-.121437E+04  mag=     6.0000
  12 F= -.12143695E+04 E0= -.12143695E+04  d E =-.121437E+04  mag=     6.0000
  13 F= -.12143721E+04 E0= -.12143721E+04  d E =-.121437E+04  mag=     6.0000
  14 F= -.12143744E+04 E0= -.12143744E+04  d E =-.121437E+04  mag=     6.0000
  15 F= -.12143757E+04 E0= -.12143757E+04  d E =-.121438E+04  mag=     6.0000
  16 F= -.12143780E+04 E0= -.12143780E+04  d E =-.121438E+04  mag=     6.0000
  17 F= -.12143764E+04 E0= -.12143764E+04  d E =-.121438E+04  mag=     6.0000
  18 F= -.12143796E+04 E0= -.12143796E+04  d E =-.121438E+04  mag=     6.0000
   1 F= -.12143800E+04 E0= -.12143800E+04  d E =-.293652E-55  mag=     6.0000

       N       E                     dE             d eps       ncg     rms          rms(c)
...
DAV:   6    -0.121438453127E+04    0.14894E-02   -0.65365E-03  2080   0.188E-01    0.409E-01
DAV:   7    -0.121438199758E+04    0.25337E-02   -0.51122E-03  1616   0.221E-01    0.212E-01
DAV:   8    -0.121438128892E+04    0.70865E-03   -0.23021E-03  1984   0.144E-01    0.110E-01
DAV:   9    -0.121438032422E+04    0.96471E-03   -0.84213E-04  1288   0.206E-01    0.592E-02
DAV:  10    -0.121438001866E+04    0.30556E-03   -0.21295E-03  1768   0.186E-01    0.542E-02
DAV:  11    -0.121437999749E+04    0.21171E-04   -0.64326E-04  1080   0.711E-02
   1 F= -.12143800E+04 E0= -.12143800E+04  d E =-.293652E-55  mag=     6.0000

  free  energy   TOTEN  =     -1214.37999749 eV
  energy  without entropy=    -1214.37999749  energy(sigma->0) =    -1214.37999749
```

At this charge every ion could keep its nominal one. It started from the perfect crystal's positions, slightly shaken. In 20 steps F fell by 2.77 eV, E0 ended at −1214.3800 eV, and the largest force ended at 0.088 eV/Å. The cell's moment is 6.00 μB, against 6.00 without the defect. The relaxation and the second sampling of k took 122 min of wall time on 16 CPU cores.

Its atoms are C 1 to 2, F 3 to 74, Na 75 to 82, Al 83, Si 84 to 85, Mn 86 to 87, Se 88, Pt 89 to 92 and Pb 93 to 100. These are the relaxed atoms nearest to the defect, and any others that moved far, with the moments that VASP found in their spheres.

| Atom | From the defect (Å) | Offset x, y, z (Å) | Moved (Å) | Moment (μB) |
|---|---|---|---|---|
| Al83 (the defect's) | 0.00 | 0.00 0.00 0.00 | 0.45 | 0.00 |
| F14 | 1.72 | 0.61 −0.95 −1.30 | 0.49 | 0.00 |
| F12 | 1.73 | 1.04 1.38 0.15 | 0.40 | 0.00 |
| F72 | 1.75 | −1.53 −0.72 0.46 | 0.33 | 0.00 |
| F15 | 1.79 | 0.75 −0.94 1.33 | 0.23 | 0.00 |
| F74 | 1.85 | −0.96 0.99 −1.23 | 0.10 | 0.00 |
| F59 | 3.19 | 0.32 1.58 2.75 | 0.24 | 0.02 |
| Pb99 | 3.37 | −0.37 −0.04 −3.35 | 0.14 | 0.00 |
| F52 | 3.53 | 1.11 1.72 −2.88 | 0.19 | 0.00 |
| F62 | 3.53 | −0.70 3.28 1.10 | 0.33 | 0.01 |
| Pb100 | 3.61 | 0.23 3.40 −1.20 | 0.30 | 0.00 |
| F32 | 3.62 | 3.25 −1.41 −0.72 | 0.28 | 0.00 |
| F5 | 3.63 | 0.22 −3.62 0.20 | 0.06 | 0.00 |
| F9 | 3.63 | −2.79 −1.27 −1.96 | 0.17 | 0.00 |
| F43 | 4.20 | 2.90 −1.05 −2.86 | 0.38 | 0.00 |

VASP's levels round the last filled one were these, in eV.

```
 spin component 1
 k-point     1 :       0.2300    0.2700   -0.3750
  band No.  band energies     occupation
    380      -0.3567      1.00000
    381      -0.3301      1.00000
    382      -0.3147      1.00000
    383      -0.3051      1.00000
    384      -0.2490      1.00000
    385      -0.2167      1.00000
    386       1.9201      0.00000
    387       1.9325      0.00000
    388       2.0382      0.00000
    389       2.1520      0.00000
    390       2.6089      0.00000
    391       2.6998      0.00000
 spin component 2
 k-point     1 :       0.2300    0.2700   -0.3750
  band No.  band energies     occupation
    374      -0.3579      1.00000
    375      -0.3362      1.00000
    376      -0.3184      1.00000
    377      -0.3070      1.00000
    378      -0.2504      1.00000
    379      -0.2193      1.00000
    380       2.5839      0.00000
    381       2.6813      0.00000
    382       2.7628      0.00000
    383       2.9004      0.00000
    384       2.9394      0.00000
    385       2.9786      0.00000
```

The mean potential at the atoms differs from the perfect cell's so that −0.005 eV is added to each, and the perfect cell's highest filled level, −0.242 eV, is taken away. The shares are from VASP's projections on the atoms.

| Spin | Band | Level (eV) | Filling | Atoms spanned | Largest shares |
|---|---|---|---|---|---|
| up | 385 | 0.02 | 1.00 | 3.7 | Pt89 48%, F61 13%, F64 12% |
| up | 386 | 2.16 | 0.00 | 2.3 | Mn86 64%, F8 10%, F46 10% |
| down | 379 | 0.02 | 1.00 | 3.5 | Pt89 49%, F61 14%, F64 12% |
| down | 380 | 2.82 | 0.00 | 3.2 | Pt91 53%, F39 9%, Pt92 9% |

VASP's potentials at the atoms were these, in eV.

```
       1 -61.9394       2 -61.9537       3 -82.7732       4 -82.6799       5 -82.8584
       6 -82.7691       7 -84.8697       8 -82.5170       9 -84.8397      10 -82.5573
      11 -82.6781      12 -81.3921      13 -82.7300      14 -81.7082      15 -81.5701
      16 -81.2852      17 -81.0413      18 -81.0454      19 -82.6413      20 -82.6695
      21 -82.9464      22 -82.5932      23 -82.3130      24 -82.3415      25 -82.0584
      26 -82.5400      27 -82.2058      28 -82.0846      29 -82.1032      30 -82.2064
      31 -82.4968      32 -84.8881      33 -82.4072      34 -84.8065      35 -82.4687
      36 -82.5477      37 -82.1913      38 -82.9802      39 -82.9260      40 -82.5548
      41 -82.9619      42 -82.5849      43 -84.8398      44 -82.6051      45 -84.8450
      46 -82.4470      47 -82.6101      48 -82.7544      49 -82.7408      50 -83.8600
      51 -82.7313      52 -81.4059      53 -81.2867      54 -81.1949      55 -82.1937
      56 -82.8819      57 -82.7967      58 -82.3561      59 -82.1756      60 -82.0731
      61 -81.8346      62 -82.3728      63 -82.6824      64 -81.8370      65 -81.7933
      66 -82.2317      67 -82.4586      68 -84.8842      69 -82.3101      70 -84.8684
      71 -82.7588      72 -81.6689      73 -82.1007      74 -81.6550      75 -51.1639
      76 -50.7202      77 -50.8090      78 -50.5080      79 -51.2651      80 -50.5951
      81 -50.5930      82 -50.4909      83 -80.3750      84 -91.7069      85 -91.4460
      86 -81.5944      87 -81.5397      88 -65.2722      89 -80.0053      90 -79.9624
      91 -80.1442      92 -80.0990      93-101.4350      94-101.1557      95-101.6332
      96-101.3081      97-101.5090      98-101.1737      99-101.3587     100-101.0280
```

The point-charge model gives +0.195 eV for the images. Beyond 5.07 Å the 58 far atoms' potentials differ from the model's by +0.006 V, with a scatter of 0.090 V. So E_corr = 0.195 − (−1)(0.006) = +0.201 eV.

E_defect − E_perfect = −1214.3800 − (−1215.3589) = 0.979 eV.

With the second sampling of k the same atoms gave this.

```
   1 F= -.12142948E+04 E0= -.12142948E+04  d E =-.563031E-64  mag=     6.0002
```

There the difference is −1214.2948 − (−1215.2737) = 0.979 eV. The error bar is √(0.000² + 0.090² + 0.002²), which is rounded to 0.09 eV.

Against the pure elements, with E_F = 0, E_f = 0.979 + (0.201) + (−14.159) − (−6.668) + (−1)(−0.234) = −6.08 ± 0.09 eV. It becomes −6.08 + (−2.69) − (−10.93) = 2.17 eV when fixed by the rival phases.

##### Its transition levels

Only charge −1 counts as a state of its own, so no level is found.

#### The Ag-on-Pb substitute, on site Pb2

##### Charge +1, started with one Se oxidised by two

VASP printed this energy after each step of the relaxation, in eV, and then these last iterations.

```
   1 F= -.11726581E+04 E0= -.11726581E+04  d E =-.150255E-07  mag=     6.0002
   1 F= -.11744635E+04 E0= -.11744635E+04  d E =-.117446E+04  mag=     7.8584
   2 F= -.11747698E+04 E0= -.11747698E+04  d E =-.117477E+04  mag=     7.8934
   3 F= -.11749466E+04 E0= -.11749466E+04  d E =-.117495E+04  mag=     7.9900
   4 F= -.11750773E+04 E0= -.11750773E+04  d E =-.117508E+04  mag=     7.9926
   5 F= -.11751662E+04 E0= -.11751662E+04  d E =-.117517E+04  mag=     7.9990
   6 F= -.11752090E+04 E0= -.11752090E+04  d E =-.117521E+04  mag=     7.9987
   7 F= -.11752253E+04 E0= -.11752253E+04  d E =-.117523E+04  mag=     7.9990
   8 F= -.11752410E+04 E0= -.11752410E+04  d E =-.117524E+04  mag=     8.0003
   9 F= -.11752481E+04 E0= -.11752481E+04  d E =-.117525E+04  mag=     8.0001
  10 F= -.11752541E+04 E0= -.11752541E+04  d E =-.117525E+04  mag=     8.0024
  11 F= -.11752562E+04 E0= -.11752562E+04  d E =-.117526E+04  mag=     8.0002
  12 F= -.11752587E+04 E0= -.11752587E+04  d E =-.117526E+04  mag=     7.9994
  13 F= -.11752605E+04 E0= -.11752605E+04  d E =-.117526E+04  mag=     7.9994
  14 F= -.11752617E+04 E0= -.11752617E+04  d E =-.117526E+04  mag=     7.9994
  15 F= -.11752632E+04 E0= -.11752632E+04  d E =-.117526E+04  mag=     8.0005
  16 F= -.11752635E+04 E0= -.11752635E+04  d E =-.117526E+04  mag=     8.0007
  17 F= -.11752648E+04 E0= -.11752648E+04  d E =-.117526E+04  mag=     7.9993
  18 F= -.11752664E+04 E0= -.11752664E+04  d E =-.117527E+04  mag=     7.9998
   1 F= -.11752681E+04 E0= -.11752681E+04  d E =-.123153E-36  mag=     8.0000

       N       E                     dE             d eps       ncg     rms          rms(c)
...
DAV:   5    -0.117526997458E+04   -0.34545E-02   -0.43579E-02  1680   0.472E-01    0.323E-01
DAV:   6    -0.117526912852E+04    0.84606E-03   -0.49762E-03  2056   0.180E-01    0.199E-01
DAV:   7    -0.117526870724E+04    0.42128E-03   -0.11804E-03  1488   0.102E-01    0.121E-01
DAV:   8    -0.117526843534E+04    0.27189E-03   -0.21925E-04   836   0.791E-02    0.679E-02
DAV:   9    -0.117526818164E+04    0.25371E-03   -0.46151E-04   968   0.110E-01    0.322E-02
DAV:  10    -0.117526813020E+04    0.51436E-04   -0.43035E-04   880   0.808E-02
   1 F= -.11752681E+04 E0= -.11752681E+04  d E =-.123153E-36  mag=     8.0000

  free  energy   TOTEN  =     -1175.26813020 eV
  energy  without entropy=    -1175.26813020  energy(sigma->0) =    -1175.26813020
```

It has 2 holes more than the nominal charges would give. It started from the atoms of charge 0, with that cation's neighbours drawn in. In 20 steps F fell by 2.61 eV, E0 ended at −1175.2681 eV, and the largest force ended at 0.061 eV/Å. The cell's moment is 8.00 μB, against 6.00 without the defect. The relaxation and the second sampling of k took 36 min of wall time on 16 CPU cores.

Its atoms are C 1 to 2, F 3 to 74, Na 75 to 82, Si 83 to 84, Mn 85 to 86, Se 87 to 88, Ag 89, Pt 90 to 93 and Pb 94 to 100. These are the relaxed atoms nearest to the defect, and any others that moved far, with the moments that VASP found in their spheres.

| Atom | From the defect (Å) | Offset x, y, z (Å) | Moved (Å) | Moment (μB) |
|---|---|---|---|---|
| Ag89 (the defect's) | 0.00 | 0.00 0.00 0.00 | 0.42 | 0.53 |
| F18 | 2.01 | −0.85 −0.33 −1.79 | 0.19 | 0.21 |
| F11 | 2.21 | 0.50 −0.20 2.15 | 0.50 | 0.04 |
| F31 | 2.32 | −1.93 −0.94 0.89 | 0.16 | 0.03 |
| F41 | 2.35 | 1.85 −0.14 −1.44 | 0.13 | 0.03 |
| F10 | 2.37 | 0.16 −2.34 0.33 | 0.20 | 0.01 |
| F36 | 2.66 | 0.48 2.31 −1.22 | 0.46 | 0.00 |
| F22 | 2.66 | 0.07 2.26 1.40 | 0.41 | 0.00 |
| F4 | 2.69 | −2.05 1.67 0.51 | 0.20 | 0.01 |
| F71 | 3.15 | 2.88 −0.76 1.03 | 0.37 | 0.00 |
| Mn86 | 3.26 | −1.52 −2.73 0.96 | 0.15 | 2.92 |
| F51 | 3.55 | 2.74 2.23 −0.34 | 0.38 | 0.00 |
| Si83 | 3.57 | −1.53 2.77 1.66 | 0.25 | 0.00 |
| Na75 | 3.65 | −3.58 0.50 −0.51 | 0.11 | 0.00 |
| Se88 | 4.03 | 1.86 3.31 −1.36 | 0.44 | 0.00 |
| F66 | 4.20 | 2.65 1.21 3.03 | 0.34 | 0.00 |
| F29 | 4.25 | −1.41 3.97 0.53 | 0.31 | 0.00 |
| Na79 | 4.33 | 4.30 0.24 −0.41 | 0.50 | 0.00 |
| F23 | 4.39 | 1.41 4.16 0.06 | 1.54 | 0.00 |
| F6 | 4.91 | −0.97 3.84 2.90 | 0.31 | 0.00 |
| F63 | 4.92 | 1.45 −0.63 4.66 | 0.40 | 0.00 |
| F38 | 5.04 | 0.93 4.37 −2.33 | 0.59 | 0.00 |
| F48 | 5.60 | 3.22 4.32 −1.51 | 0.37 | 0.00 |
| F8 | 5.81 | 4.51 −3.29 1.59 | 0.34 | 0.00 |

VASP's levels round the last filled one were these, in eV.

```
 spin component 1
 k-point     1 :       0.2300    0.2700   -0.3750
  band No.  band energies     occupation
    380      -0.3572      1.00000
    381      -0.3171      1.00000
    382      -0.2752      1.00000
    383      -0.2343      1.00000
    384      -0.1935      1.00000
    385      -0.1659      1.00000
    386       1.0662      0.00000
    387       1.9875      0.00000
    388       2.1675      0.00000
    389       2.4946      0.00000
    390       2.6278      0.00000
    391       2.6577      0.00000
 spin component 2
 k-point     1 :       0.2300    0.2700   -0.3750
  band No.  band energies     occupation
    372      -0.3571      1.00000
    373      -0.3309      1.00000
    374      -0.2947      1.00000
    375      -0.2509      1.00000
    376      -0.1981      1.00000
    377      -0.1664      1.00000
    378       0.2410      0.00000
    379       1.0725      0.00000
    380       2.6337      0.00000
    381       2.6575      0.00000
    382       2.8099      0.00000
    383       2.9138      0.00000
```

The mean potential at the atoms differs from the perfect cell's so that +0.146 eV is added to each, and the perfect cell's highest filled level, −0.242 eV, is taken away. The shares are from VASP's projections on the atoms.

| Spin | Band | Level (eV) | Filling | Atoms spanned | Largest shares |
|---|---|---|---|---|---|
| up | 382 | 0.11 | 1.00 | 7.1 | Pt91 35%, F73 7%, Pt90 6% |
| up | 383 | 0.15 | 1.00 | 8.5 | Pt91 30%, Pt92 7%, Pb98 7% |
| up | 384 | 0.19 | 1.00 | 3.1 | Pt90 53%, F61 12%, F64 12% |
| up | 385 | 0.22 | 1.00 | 2.8 | Pt90 55%, F61 16%, F64 13% |
| up | 386 | 1.45 | 0.00 | 5.9 | Se88 31%, F48 12%, F36 11% |
| down | 375 | 0.14 | 1.00 | 6.4 | Pt91 35%, Pt92 13%, F47 6% |
| down | 376 | 0.19 | 1.00 | 2.7 | Pt90 58%, F61 13%, F64 13% |
| down | 377 | 0.22 | 1.00 | 2.8 | Pt90 56%, F61 16%, F64 13% |
| down | 378 | 0.63 | 0.00 | 2.8 | Ag89 57%, F18 18%, F11 4% |
| down | 379 | 1.46 | 0.00 | 6 | Se88 30%, F48 12%, F36 11% |

VASP's potentials at the atoms were these, in eV.

```
       1 -61.8221       2 -61.8649       3 -82.5892       4 -82.3325       5 -82.5925
       6 -82.5446       7 -84.7708       8 -82.1217       9 -84.7450      10 -82.4402
      11 -83.2332      12 -82.3826      13 -82.6631      14 -83.6063      15 -82.5619
      16 -80.9555      17 -81.2620      18 -81.9129      19 -82.6123      20 -82.7039
      21 -82.8200      22 -82.4208      23 -85.3920      24 -82.1944      25 -81.8838
      26 -82.0199      27 -82.4522      28 -81.9616      29 -81.8751      30 -82.3072
      31 -82.4558      32 -84.7788      33 -81.7477      34 -84.7454      35 -82.5105
      36 -85.2270      37 -82.1867      38 -85.2839      39 -82.8813      40 -82.2467
      41 -82.7131      42 -82.5954      43 -84.8280      44 -82.5769      45 -84.7971
      46 -81.9396      47 -82.4693      48 -85.1879      49 -82.8908      50 -85.3351
      51 -85.3550      52 -81.4323      53 -81.1474      54 -81.3157      55 -82.3083
      56 -82.9932      57 -82.8787      58 -82.2901      59 -82.2462      60 -82.0446
      61 -81.7002      62 -82.3716      63 -82.6272      64 -81.7858      65 -81.8002
      66 -82.1646      67 -81.5092      68 -84.7495      69 -82.2193      70 -84.7846
      71 -82.5860      72 -82.2603      73 -82.1092      74 -82.7190      75 -50.9063
      76 -50.7760      77 -50.4963      78 -50.5309      79 -51.0124      80 -50.3800
      81 -50.3642      82 -51.0020      83 -91.5039      84 -91.4023      85 -79.6617
      86 -81.4947      87 -64.9656      88 -68.5416      89 -82.5734      90 -79.8576
      91 -79.9607      92 -80.1049      93 -80.1651      94-101.3383      95-101.5308
      96-101.3980      97-101.4709      98-100.9330      99-101.5480     100-101.3300
```

Se88, 4.0 Å away, lies 3.4 V from the far atoms' median. So the alignment leaves out F48. Mn85, 6.7 Å away, lies 1.8 V from the far atoms' median, and its moment has gone from 2.92 to 3.79 μB, so it holds a carrier. So the alignment leaves out F8, F26, F33, Mn85, F46 and F67.

The point-charge model gives +0.195 eV for the images. Beyond 5.07 Å the 45 remaining far atoms' potentials differ from the model's by +0.034 V, with a scatter of 0.121 V. So E_corr = 0.195 − (+1)(0.034) = +0.161 eV.

E_defect − E_perfect = −1175.2681 − (−1215.3589) = 40.091 eV.

With the second sampling of k the same atoms gave this.

```
   1 F= -.11751931E+04 E0= -.11751931E+04  d E =-.555502E-37  mag=     8.0000
```

There the difference is −1175.1931 − (−1215.2737) = 40.081 eV. The error bar is √(0.010² + 0.121² + 0.003²), which is rounded to 0.12 eV.

Against the pure elements, with E_F = 0, E_f = 40.091 + (0.161) + (−55.900) − (−21.035) + (+1)(−0.234) = 5.15 ± 0.12 eV. It becomes 5.15 + (−4.56) − (−0.80) = 1.39 eV when fixed by the rival phases.

##### Charge 0

VASP printed this energy after each step of the relaxation, in eV, and then these last iterations.

```
   1 F= -.11750479E+04 E0= -.11750478E+04  d E =-.240366E-03  mag=     5.0000
   1 F= -.11756814E+04 E0= -.11756814E+04  d E =-.117568E+04  mag=     5.0000
   2 F= -.11761366E+04 E0= -.11761366E+04  d E =-.117614E+04  mag=     5.0000
   3 F= -.11760720E+04 E0= -.11760720E+04  d E =-.117607E+04  mag=     5.0000
   4 F= -.11762847E+04 E0= -.11762847E+04  d E =-.117628E+04  mag=     5.0000
   5 F= -.11762993E+04 E0= -.11762993E+04  d E =-.117630E+04  mag=     5.0000
   6 F= -.11763145E+04 E0= -.11763145E+04  d E =-.117631E+04  mag=     5.0000
   7 F= -.11763184E+04 E0= -.11763184E+04  d E =-.117632E+04  mag=     5.0000
   8 F= -.11763242E+04 E0= -.11763242E+04  d E =-.117632E+04  mag=     5.0000
   9 F= -.11763272E+04 E0= -.11763272E+04  d E =-.117633E+04  mag=     5.0000
  10 F= -.11763305E+04 E0= -.11763305E+04  d E =-.117633E+04  mag=     5.0000
  11 F= -.11763305E+04 E0= -.11763305E+04  d E =-.117633E+04  mag=     5.0000
  12 F= -.11763321E+04 E0= -.11763321E+04  d E =-.117633E+04  mag=     5.0000
  13 F= -.11754558E+04 E0= -.11754558E+04  d E =-.117546E+04  mag=     5.0000
  14 F= -.11762948E+04 E0= -.11762948E+04  d E =-.117629E+04  mag=     5.0000
  15 F= -.11763287E+04 E0= -.11763287E+04  d E =-.117633E+04  mag=     5.0000
  16 F= -.11763312E+04 E0= -.11763312E+04  d E =-.117633E+04  mag=     5.0000
   1 F= -.11763318E+04 E0= -.11763318E+04  d E =-.275992E-14  mag=     5.0000

       N       E                     dE             d eps       ncg     rms          rms(c)
DAV:   1    -0.117633176558E+04   -0.11763E+04   -0.14884E-05   804   0.892E-03    0.544E-03
DAV:   2    -0.117633176687E+04   -0.12895E-05   -0.36019E-06   804   0.513E-03    0.502E-03
DAV:   3    -0.117633176717E+04   -0.29850E-06   -0.14184E-06   804   0.289E-03
   1 F= -.11763318E+04 E0= -.11763318E+04  d E =-.275992E-14  mag=     5.0000

  free  energy   TOTEN  =     -1176.33176717 eV
  energy  without entropy=    -1176.33176717  energy(sigma->0) =    -1176.33176717
```

It has 1 hole more than the nominal charges would give. It started from PET-MAD's structure, with the bonds round one or two ions bent to hold the extra charge, slightly shaken. In 18 steps F fell by 1.28 eV, E0 ended at −1176.3318 eV, and the largest force ended at 0.282 eV/Å. The cell's moment is 5.00 μB, against 6.00 without the defect. The relaxation and the second sampling of k took 72 min of wall time on 16 CPU cores.

Its atoms are C 1 to 2, F 3 to 74, Na 75 to 82, Si 83 to 84, Mn 85 to 86, Se 87 to 88, Ag 89, Pt 90 to 93 and Pb 94 to 100. These are the relaxed atoms nearest to the defect, and any others that moved far, with the moments that VASP found in their spheres.

| Atom | From the defect (Å) | Offset x, y, z (Å) | Moved (Å) | Moment (μB) |
|---|---|---|---|---|
| Ag89 (the defect's) | 0.00 | 0.00 0.00 0.00 | 0.17 | −0.53 |
| F18 | 2.03 | −0.79 −0.66 −1.75 | 0.13 | −0.22 |
| F36 | 2.31 | 0.23 1.93 −1.25 | 0.30 | −0.03 |
| F11 | 2.35 | 0.48 −0.31 2.28 | 0.38 | −0.03 |
| F10 | 2.41 | 0.13 −2.37 0.39 | 0.06 | −0.02 |
| F41 | 2.42 | 1.94 −0.47 −1.38 | 0.05 | −0.01 |
| F31 | 2.43 | −1.97 −1.07 0.93 | 0.03 | −0.02 |
| F22 | 2.57 | 0.06 2.15 1.41 | 0.26 | 0.00 |
| F4 | 2.74 | −2.15 1.58 0.65 | 0.09 | 0.00 |
| F71 | 3.15 | 2.83 −0.77 1.16 | 0.12 | 0.00 |
| F51 | 3.37 | 2.57 2.18 −0.11 | 0.13 | 0.00 |
| Mn86 | 3.38 | −1.53 −2.85 1.00 | 0.04 | 2.92 |
| Si83 | 3.53 | −1.52 2.65 1.77 | 0.11 | 0.00 |
| Na75 | 3.57 | −3.54 0.25 −0.38 | 0.08 | 0.00 |
| F6 | 4.82 | −0.87 3.69 2.98 | 0.30 | 0.00 |
| F63 | 5.10 | 1.43 −0.92 4.81 | 0.37 | 0.00 |

VASP's levels round the last filled one were these, in eV.

```
 spin component 1
 k-point     1 :       0.2300    0.2700   -0.3750
  band No.  band energies     occupation
    379      -0.4464      1.00000
    380      -0.4239      1.00000
    381      -0.3994      1.00000
    382      -0.3799      1.00000
    383      -0.3569      1.00000
    384      -0.3361      1.00000
    385       0.1979      0.00000
    386       1.8343      0.00000
    387       1.8960      0.00000
    388       2.0117      0.00000
    389       2.0499      0.00000
    390       2.5902      0.00000
 spin component 2
 k-point     1 :       0.2300    0.2700   -0.3750
  band No.  band energies     occupation
    374      -0.4456      1.00000
    375      -0.4283      1.00000
    376      -0.3994      1.00000
    377      -0.3846      1.00000
    378      -0.3628      1.00000
    379      -0.3391      1.00000
    380       2.5693      0.00000
    381       2.6373      0.00000
    382       2.6964      0.00000
    383       2.7345      0.00000
    384       2.8947      0.00000
    385       2.9261      0.00000
```

The mean potential at the atoms differs from the perfect cell's so that +0.093 eV is added to each, and the perfect cell's highest filled level, −0.242 eV, is taken away. The shares are from VASP's projections on the atoms.

| Spin | Band | Level (eV) | Filling | Atoms spanned | Largest shares |
|---|---|---|---|---|---|
| up | 384 | 0.00 | 1.00 | 4.3 | Pt92 44%, F25 12%, F28 10% |
| up | 385 | 0.53 | 0.00 | 2.8 | Ag89 57%, F18 19%, Pb100 4% |
| down | 379 | 0.00 | 1.00 | 4.5 | Pt92 43%, F25 12%, Pt91 11% |
| down | 380 | 2.90 | 0.00 | 3.4 | Pt90 51%, Pt91 10%, F3 8% |

E_defect − E_perfect = −1176.3318 − (−1215.3589) = 39.027 eV.

With the second sampling of k the same atoms gave this.

```
   1 F= -.11762447E+04 E0= -.11762447E+04  d E =-.213895E-44  mag=     5.0000
```

There the difference is −1176.2447 − (−1215.2737) = 39.029 eV. The error bar is √(0.002² + 0.006²), which is rounded to 0.01 eV.

Against the pure elements, with E_F = 0, E_f = 39.027 + (−55.900) − (−21.035) = 4.16 ± 0.01 eV. It becomes 4.16 + (−4.56) − (−0.80) = 0.40 eV when fixed by the rival phases.

##### Charge −1

VASP printed this energy after each step of the relaxation, in eV, and then these last iterations.

```
   1 F= -.11754007E+04 E0= -.11754007E+04  d E =-.410809E-15  mag=     6.0154
   1 F= -.11755270E+04 E0= -.11755270E+04  d E =-.117553E+04  mag=     6.0000
   2 F= -.11757583E+04 E0= -.11757583E+04  d E =-.117576E+04  mag=     6.0000
   3 F= -.11757930E+04 E0= -.11757930E+04  d E =-.117579E+04  mag=     6.0000
   4 F= -.11758275E+04 E0= -.11758275E+04  d E =-.117583E+04  mag=     6.0000
   5 F= -.11758327E+04 E0= -.11758327E+04  d E =-.117583E+04  mag=     6.0000
   6 F= -.11758479E+04 E0= -.11758479E+04  d E =-.117585E+04  mag=     6.0000
   7 F= -.11758554E+04 E0= -.11758554E+04  d E =-.117586E+04  mag=     6.0000
   8 F= -.11758607E+04 E0= -.11758607E+04  d E =-.117586E+04  mag=     6.0000
   9 F= -.11758638E+04 E0= -.11758638E+04  d E =-.117586E+04  mag=     6.0000
  10 F= -.11758665E+04 E0= -.11758665E+04  d E =-.117587E+04  mag=     6.0000
  11 F= -.11758686E+04 E0= -.11758686E+04  d E =-.117587E+04  mag=     6.0000
  12 F= -.11758716E+04 E0= -.11758716E+04  d E =-.117587E+04  mag=     6.0000
  13 F= -.11758761E+04 E0= -.11758761E+04  d E =-.117588E+04  mag=     6.0000
  14 F= -.11758771E+04 E0= -.11758771E+04  d E =-.117588E+04  mag=     6.0000
  15 F= -.11758781E+04 E0= -.11758781E+04  d E =-.117588E+04  mag=     6.0000
  16 F= -.11758781E+04 E0= -.11758781E+04  d E =-.117588E+04  mag=     6.0000
  17 F= -.11758800E+04 E0= -.11758800E+04  d E =-.117588E+04  mag=     6.0000
  18 F= -.11758812E+04 E0= -.11758812E+04  d E =-.117588E+04  mag=     6.0000
   1 F= -.11758836E+04 E0= -.11758836E+04  d E =-.933868E-63  mag=     6.0000
   1 F= -.11758379E+04 E0= -.11758379E+04  d E =-.591842E-14  mag=     6.0000
   1 F= -.11758868E+04 E0= -.11758868E+04  d E =-.582562E-59  mag=     6.0000

       N       E                     dE             d eps       ncg     rms          rms(c)
...
DAV:  12    -0.117589003204E+04    0.90007E-03   -0.32254E-02  1720   0.522E-01    0.370E-01
DAV:  13    -0.117588731284E+04    0.27192E-02   -0.95351E-03  2360   0.407E-01    0.183E-01
DAV:  14    -0.117588732553E+04   -0.12688E-04   -0.64826E-03  1760   0.225E-01    0.139E-01
DAV:  15    -0.117588696233E+04    0.36320E-03   -0.11833E-03  1480   0.175E-01    0.657E-02
DAV:  16    -0.117588675705E+04    0.20528E-03   -0.12529E-03  1512   0.144E-01    0.568E-02
DAV:  17    -0.117588675749E+04   -0.43893E-06   -0.54594E-04  1048   0.662E-02
   1 F= -.11758868E+04 E0= -.11758868E+04  d E =-.582562E-59  mag=     6.0000

  free  energy   TOTEN  =     -1175.88675749 eV
  energy  without entropy=    -1175.88675749  energy(sigma->0) =    -1175.88675749
```

At this charge every ion could keep its nominal one. It started from the perfect crystal's positions, slightly shaken. In 22 steps F fell by 0.49 eV, E0 ended at −1175.8868 eV, and the largest force ended at 0.104 eV/Å. The cell's moment is 6.00 μB, against 6.00 without the defect. The relaxation and the second sampling of k took 63 min of wall time on 16 CPU cores.

Its atoms are C 1 to 2, F 3 to 74, Na 75 to 82, Si 83 to 84, Mn 85 to 86, Se 87 to 88, Ag 89, Pt 90 to 93 and Pb 94 to 100. These are the relaxed atoms nearest to the defect, and any others that moved far, with the moments that VASP found in their spheres.

| Atom | From the defect (Å) | Offset x, y, z (Å) | Moved (Å) | Moment (μB) |
|---|---|---|---|---|
| Ag89 (the defect's) | 0.00 | 0.00 0.00 0.00 | 0.16 | 0.00 |
| F18 | 2.29 | −1.13 −0.74 −1.85 | 0.22 | 0.00 |
| F41 | 2.39 | 1.73 −0.53 −1.57 | 0.05 | 0.00 |
| F11 | 2.44 | 0.30 −0.40 2.39 | 0.14 | 0.00 |
| F22 | 2.48 | −0.20 2.11 1.29 | 0.20 | 0.00 |
| F36 | 2.50 | −0.04 2.03 −1.47 | 0.10 | 0.00 |
| F10 | 2.59 | −0.13 −2.57 0.31 | 0.07 | 0.01 |
| F31 | 2.66 | −2.16 −1.18 1.01 | 0.24 | 0.01 |
| F71 | 2.89 | 2.56 −0.83 1.06 | 0.04 | 0.00 |
| F4 | 2.96 | −2.45 1.58 0.53 | 0.20 | 0.00 |
| F51 | 3.12 | 2.28 2.12 −0.25 | 0.09 | 0.00 |
| Na75 | 3.47 | −3.43 −0.05 −0.54 | 0.47 | 0.00 |
| Si83 | 3.56 | −1.78 2.61 1.65 | 0.05 | 0.00 |
| Mn86 | 3.58 | −1.78 −2.96 0.94 | 0.07 | 2.92 |

VASP's levels round the last filled one were these, in eV.

```
 spin component 1
 k-point     1 :       0.2300    0.2700   -0.3750
  band No.  band energies     occupation
    380      -0.3337      1.00000
    381       0.1508      1.00000
    382       0.2639      1.00000
    383       0.4064      1.00000
    384       0.5541      1.00000
    385       0.8214      1.00000
    386       1.8347      0.00000
    387       2.0079      0.00000
    388       2.0107      0.00000
    389       2.1571      0.00000
    390       2.5211      0.00000
    391       2.6978      0.00000
 spin component 2
 k-point     1 :       0.2300    0.2700   -0.3750
  band No.  band energies     occupation
    374      -0.3338      1.00000
    375       0.1469      1.00000
    376       0.2627      1.00000
    377       0.4046      1.00000
    378       0.5523      1.00000
    379       0.8076      1.00000
    380       2.4993      0.00000
    381       2.6883      0.00000
    382       2.7528      0.00000
    383       2.8465      0.00000
    384       2.8519      0.00000
    385       2.9020      0.00000
```

The mean potential at the atoms differs from the perfect cell's so that +0.090 eV is added to each, and the perfect cell's highest filled level, −0.242 eV, is taken away. The shares are from VASP's projections on the atoms.

| Spin | Band | Level (eV) | Filling | Atoms spanned | Largest shares |
|---|---|---|---|---|---|
| up | 381 | 0.48 | 1.00 | 1.2 | Ag89 90% |
| up | 382 | 0.60 | 1.00 | 1.2 | Ag89 90%, F18 3% |
| up | 383 | 0.74 | 1.00 | 1.3 | Ag89 87%, F41 3%, Pt92 3% |
| up | 384 | 0.89 | 1.00 | 1.3 | Ag89 86%, F22 3%, F18 3% |
| up | 385 | 1.15 | 1.00 | 1.5 | Ag89 80%, F18 10% |
| up | 386 | 2.17 | 0.00 | 2.2 | Mn85 66%, F8 11%, F46 10% |
| down | 375 | 0.48 | 1.00 | 1.2 | Ag89 91% |
| down | 376 | 0.60 | 1.00 | 1.2 | Ag89 90%, F18 3% |
| down | 377 | 0.74 | 1.00 | 1.3 | Ag89 88%, F41 3%, Pt92 3% |
| down | 378 | 0.88 | 1.00 | 1.3 | Ag89 86%, F22 3%, F18 3% |
| down | 379 | 1.14 | 1.00 | 1.5 | Ag89 80%, F18 10% |
| down | 380 | 2.83 | 0.00 | 3.1 | Pt90 54%, F3 8%, F20 8% |

VASP's potentials at the atoms were these, in eV.

```
       1 -62.0291       2 -62.0325       3 -82.9219       4 -82.1840       5 -82.9364
       6 -82.5912       7 -84.9668       8 -82.6392       9 -84.8985      10 -82.2831
      11 -82.6078      12 -82.8173      13 -82.8721      14 -83.8668      15 -82.8559
      16 -81.3623      17 -81.3030      18 -80.6296      19 -82.5422      20 -83.1082
      21 -82.9777      22 -82.3245      23 -82.3839      24 -82.1944      25 -81.9697
      26 -82.5266      27 -82.6339      28 -81.9947      29 -81.8907      30 -82.4222
      31 -82.3053      32 -84.9471      33 -82.4054      34 -84.9260      35 -82.6653
      36 -82.4611      37 -82.2538      38 -82.7776      39 -82.7048      40 -82.6223
      41 -82.4181      42 -82.7358      43 -84.9696      44 -82.5350      45 -84.9079
      46 -82.6419      47 -82.7645      48 -82.2605      49 -82.7761      50 -83.7141
      51 -82.7244      52 -81.2847      53 -81.2997      54 -81.2582      55 -82.5626
      56 -82.8443      57 -82.9710      58 -82.5567      59 -82.2779      60 -82.2984
      61 -82.0720      62 -82.4724      63 -82.5411      64 -82.0764      65 -82.0869
      66 -82.2577      67 -82.5918      68 -84.9689      69 -82.3599      70 -84.9381
      71 -82.5473      72 -82.5587      73 -82.2604      74 -82.8454      75 -51.1350
      76 -50.6899      77 -50.6806      78 -50.7046      79 -51.1729      80 -50.8031
      81 -50.8676      82 -50.6228      83 -91.4827      84 -91.6845      85 -81.6558
      86 -81.4864      87 -65.2830      88 -65.0735      89 -79.5014      90 -80.1965
      91 -80.1670      92 -79.9660      93 -80.0305      94-101.5093      95-101.5964
      96-101.3129      97-101.5873      98-101.2572      99-101.6500     100-101.1705
```

The point-charge model gives +0.195 eV for the images. Beyond 5.07 Å the 60 far atoms' potentials differ from the model's by +0.067 V, with a scatter of 0.088 V. So E_corr = 0.195 − (−1)(0.067) = +0.262 eV.

E_defect − E_perfect = −1175.8868 − (−1215.3589) = 39.472 eV.

With the second sampling of k the same atoms gave this.

```
   1 F= -.11758008E+04 E0= -.11758008E+04  d E =-.769207E-21  mag=     6.0001
```

There the difference is −1175.8008 − (−1215.2737) = 39.473 eV. The error bar is √(0.001² + 0.088² + 0.006²), which is rounded to 0.09 eV.

Against the pure elements, with E_F = 0, E_f = 39.472 + (0.262) + (−55.900) − (−21.035) + (−1)(−0.234) = 5.10 ± 0.09 eV. It becomes 5.10 + (−4.56) − (−0.80) = 1.34 eV when fixed by the rival phases.

##### Its transition levels

Its lowest states cross where E_F = (5.10 − (4.16))/1 = 0.94 eV, from 0 to −1.

#### The H interstitial, from void 8

##### Charge +1

VASP printed this energy after each step of the relaxation, in eV, and then these last iterations.

```
   1 F= -.12210533E+04 E0= -.12210533E+04  d E =-.165698E-13  mag=     5.9999
   1 F= -.12211858E+04 E0= -.12211858E+04  d E =-.122119E+04  mag=     6.0000
   2 F= -.12212799E+04 E0= -.12212799E+04  d E =-.122128E+04  mag=     6.0000
   3 F= -.12212901E+04 E0= -.12212901E+04  d E =-.122129E+04  mag=     6.0000
   4 F= -.12213225E+04 E0= -.12213225E+04  d E =-.122132E+04  mag=     6.0000
   5 F= -.12213288E+04 E0= -.12213288E+04  d E =-.122133E+04  mag=     6.0000
   6 F= -.12213338E+04 E0= -.12213338E+04  d E =-.122133E+04  mag=     6.0000
   7 F= -.12213380E+04 E0= -.12213380E+04  d E =-.122134E+04  mag=     6.0000
   8 F= -.12213401E+04 E0= -.12213401E+04  d E =-.122134E+04  mag=     6.0000
   9 F= -.12213407E+04 E0= -.12213407E+04  d E =-.122134E+04  mag=     6.0000
  10 F= -.12213420E+04 E0= -.12213420E+04  d E =-.122134E+04  mag=     6.0000
  11 F= -.12213419E+04 E0= -.12213419E+04  d E =-.122134E+04  mag=     6.0000
  12 F= -.12213432E+04 E0= -.12213432E+04  d E =-.122134E+04  mag=     6.0000
  13 F= -.12213425E+04 E0= -.12213425E+04  d E =-.122134E+04  mag=     6.0000
  14 F= -.12213438E+04 E0= -.12213438E+04  d E =-.122134E+04  mag=     6.0000
   1 F= -.12213435E+04 E0= -.12213435E+04  d E =-.702720E-50  mag=     6.0000

       N       E                     dE             d eps       ncg     rms          rms(c)
...
DAV:   6    -0.122134718824E+04    0.78680E-03   -0.30220E-03  1736   0.143E-01    0.271E-01
DAV:   7    -0.122134511771E+04    0.20705E-02   -0.47153E-03  1640   0.207E-01    0.129E-01
DAV:   8    -0.122134468892E+04    0.42879E-03   -0.17848E-03  1768   0.125E-01    0.918E-02
DAV:   9    -0.122134412278E+04    0.56614E-03   -0.85961E-04  1264   0.163E-01    0.589E-02
DAV:  10    -0.122134349282E+04    0.62997E-03   -0.95078E-04  1368   0.231E-01    0.565E-02
DAV:  11    -0.122134348407E+04    0.87438E-05   -0.12434E-03  1416   0.913E-02
   1 F= -.12213435E+04 E0= -.12213435E+04  d E =-.702720E-50  mag=     6.0000

  free  energy   TOTEN  =     -1221.34348407 eV
  energy  without entropy=    -1221.34348407  energy(sigma->0) =    -1221.34348407
```

At this charge every ion could keep its nominal one. It started from PET-MAD's structure, slightly shaken. In 16 steps F fell by 0.29 eV, E0 ended at −1221.3435 eV, and the largest force ended at 0.061 eV/Å. The cell's moment is 6.00 μB, against 6.00 without the defect. The relaxation and the second sampling of k took 52 min of wall time on 16 CPU cores.

Its atoms are H 1, C 2 to 3, F 4 to 75, Na 76 to 83, Si 84 to 85, Mn 86 to 87, Se 88 to 89, Pt 90 to 93 and Pb 94 to 101. These are the relaxed atoms nearest to the defect, and any others that moved far, with the moments that VASP found in their spheres.

| Atom | From the defect (Å) | Offset x, y, z (Å) | Moved (Å) | Moment (μB) |
|---|---|---|---|---|
| H1 (the defect's) | 0.00 | 0.00 0.00 0.00 |  | 0.00 |
| F17 | 0.99 | −0.17 −0.51 0.84 | 1.17 | 0.00 |
| F38 | 1.40 | 0.47 0.80 −1.05 | 0.17 | 0.00 |
| F7 | 2.60 | 1.64 −1.91 −0.66 | 0.14 | 0.00 |
| F70 | 2.79 | −2.43 0.83 −1.07 | 0.06 | 0.01 |
| F64 | 2.87 | 0.33 2.62 1.14 | 0.08 | 0.00 |
| Pt93 | 2.94 | 0.93 2.70 −0.72 | 0.05 | 0.00 |
| F20 | 3.07 | −0.47 −2.63 −1.50 | 0.16 | 0.00 |
| Pb96 | 3.26 | −0.79 −3.03 0.91 | 0.50 | 0.00 |
| F40 | 3.33 | −2.67 1.23 1.55 | 0.13 | 0.00 |
| Pb97 | 3.34 | 0.01 1.22 3.11 | 0.15 | 0.00 |
| Pb94 | 3.38 | 3.35 −0.29 0.28 | 0.33 | 0.00 |
| F54 | 3.44 | −2.74 −2.06 0.25 | 0.29 | 0.00 |
| F50 | 3.46 | 2.73 2.11 −0.22 | 0.08 | 0.00 |

VASP's levels round the last filled one were these, in eV.

```
 spin component 1
 k-point     1 :       0.2300    0.2700   -0.3750
  band No.  band energies     occupation
    381      -0.3695      1.00000
    382      -0.3409      1.00000
    383      -0.3225      1.00000
    384      -0.2805      1.00000
    385      -0.2564      1.00000
    386      -0.1928      1.00000
    387       1.8555      0.00000
    388       2.0568      0.00000
    389       2.0687      0.00000
    390       2.2275      0.00000
    391       2.6665      0.00000
    392       2.7149      0.00000
 spin component 2
 k-point     1 :       0.2300    0.2700   -0.3750
  band No.  band energies     occupation
    375      -0.3731      1.00000
    376      -0.3461      1.00000
    377      -0.3255      1.00000
    378      -0.2859      1.00000
    379      -0.2597      1.00000
    380      -0.1949      1.00000
    381       2.6541      0.00000
    382       2.6849      0.00000
    383       2.7238      0.00000
    384       2.8146      0.00000
    385       2.9063      0.00000
    386       2.9513      0.00000
```

The mean potential at the atoms differs from the perfect cell's so that 0.000 eV is added to each, and the perfect cell's highest filled level, −0.242 eV, is taken away. The shares are from VASP's projections on the atoms.

| Spin | Band | Level (eV) | Filling | Atoms spanned | Largest shares |
|---|---|---|---|---|---|
| up | 386 | 0.05 | 1.00 | 2.9 | Pt90 54%, F65 14%, F62 14% |
| up | 387 | 2.10 | 0.00 | 2.2 | Mn86 65%, F9 8%, F27 8% |
| down | 380 | 0.05 | 1.00 | 2.9 | Pt90 55%, F65 14%, F62 14% |
| down | 381 | 2.90 | 0.00 | 4.4 | Pt93 43%, Pt92 16%, F72 7% |

VASP's potentials at the atoms were these, in eV.

```
       1 -40.0832       2 -61.6657       3 -61.8191       4 -82.9842       5 -82.2686
       6 -82.7639       7 -82.3085       8 -84.6094       9 -82.5622      10 -84.5482
      11 -82.3574      12 -82.6169      13 -82.4644      14 -82.6391      15 -83.6149
      16 -82.4635      17 -83.1212      18 -81.5700      19 -81.0752      20 -82.5044
      21 -82.6842      22 -82.6765      23 -82.2848      24 -82.2479      25 -82.1673
      26 -81.9608      27 -82.6220      28 -82.4609      29 -81.9848      30 -81.8067
      31 -82.6320      32 -82.3366      33 -84.7570      34 -82.6470      35 -84.5891
      36 -82.5081      37 -82.3082      38 -83.0579      39 -82.8361      40 -82.7417
      41 -82.4357      42 -82.7470      43 -82.5470      44 -84.7684      45 -82.3628
      46 -84.7573      47 -82.4901      48 -82.5455      49 -82.5214      50 -82.6652
      51 -83.6389      52 -82.3937      53 -81.2012      54 -81.2081      55 -81.3214
      56 -82.3363      57 -82.8894      58 -82.7878      59 -82.3974      60 -82.1171
      61 -82.1065      62 -81.8006      63 -82.3029      64 -82.5861      65 -81.7930
      66 -81.7667      67 -82.4413      68 -82.4288      69 -84.6295      70 -82.1486
      71 -84.6888      72 -82.5733      73 -82.2804      74 -82.1692      75 -82.7850
      76 -51.0074      77 -50.5167      78 -50.6447      79 -50.3508      80 -51.0185
      81 -50.5644      82 -50.4517      83 -50.3930      84 -91.4091      85 -91.4023
      86 -81.6128      87 -81.4079      88 -64.9879      89 -65.0054      90 -79.9485
      91 -80.0045      92 -80.0079      93 -80.1818      94-101.6128      95-100.9857
      96-101.6135      97-101.2749      98-101.3058      99-100.9811     100-101.4903
     101-101.0442
```

The point-charge model gives +0.195 eV for the images. Beyond 5.07 Å the 65 far atoms' potentials differ from the model's by +0.036 V, with a scatter of 0.124 V. So E_corr = 0.195 − (+1)(0.036) = +0.159 eV.

E_defect − E_perfect = −1221.3435 − (−1215.3589) = −5.985 eV.

With the second sampling of k the same atoms gave this.

```
   1 F= -.12212604E+04 E0= -.12212604E+04  d E =-.103616E-59  mag=     6.0000
```

There the difference is −1221.2604 − (−1215.2737) = −5.987 eV. The error bar is √(0.002² + 0.124² + 0.001²), which is rounded to 0.13 eV.

Against the pure elements, with E_F = 0, E_f = −5.985 + (0.159) − (−3.410) + (+1)(−0.234) = −2.65 ± 0.13 eV. It becomes −2.65 − (−1.73) = −0.92 eV when fixed by the rival phases.

##### Charge 0

VASP printed this energy after each step of the relaxation, in eV, and then these last iterations.

```
   1 F= -.12189085E+04 E0= -.12189036E+04  d E =-.983377E-02  mag=     7.0000
   1 F= -.12197960E+04 E0= -.12197930E+04  d E =-.121980E+04  mag=     7.0023
   2 F= -.12199762E+04 E0= -.12199762E+04  d E =-.121998E+04  mag=     7.0005
   3 F= -.12201575E+04 E0= -.12201575E+04  d E =-.122016E+04  mag=     7.0002
   4 F= -.12202011E+04 E0= -.12202011E+04  d E =-.122020E+04  mag=     6.9995
   5 F= -.12202202E+04 E0= -.12202202E+04  d E =-.122022E+04  mag=     6.9992
   6 F= -.12202256E+04 E0= -.12202256E+04  d E =-.122023E+04  mag=     6.9991
   7 F= -.12202346E+04 E0= -.12202346E+04  d E =-.122023E+04  mag=     7.0004
   8 F= -.12202377E+04 E0= -.12202377E+04  d E =-.122024E+04  mag=     7.0001
   9 F= -.12202400E+04 E0= -.12202400E+04  d E =-.122024E+04  mag=     6.9998
  10 F= -.12202433E+04 E0= -.12202433E+04  d E =-.122024E+04  mag=     7.0000
  11 F= -.12202449E+04 E0= -.12202449E+04  d E =-.122024E+04  mag=     7.0002
  12 F= -.12202465E+04 E0= -.12202465E+04  d E =-.122025E+04  mag=     7.0000
  13 F= -.12202483E+04 E0= -.12202483E+04  d E =-.122025E+04  mag=     6.9999
  14 F= -.12202494E+04 E0= -.12202494E+04  d E =-.122025E+04  mag=     7.0003
  15 F= -.12202506E+04 E0= -.12202506E+04  d E =-.122025E+04  mag=     7.0001
  16 F= -.12202501E+04 E0= -.12202501E+04  d E =-.122025E+04  mag=     6.9999
  17 F= -.12202516E+04 E0= -.12202516E+04  d E =-.122025E+04  mag=     7.0000
  18 F= -.12202512E+04 E0= -.12202512E+04  d E =-.122025E+04  mag=     7.0000
  19 F= -.12202531E+04 E0= -.12202531E+04  d E =-.122025E+04  mag=     7.0001
   1 F= -.12202531E+04 E0= -.12202531E+04  d E =-.152341E-15  mag=     7.0000

       N       E                     dE             d eps       ncg     rms          rms(c)
...
DAV:   6    -0.122026054584E+04    0.93570E-03   -0.88119E-03  2152   0.212E-01    0.485E-01
DAV:   7    -0.122025593451E+04    0.46113E-02   -0.16662E-02  1728   0.390E-01    0.209E-01
DAV:   8    -0.122025552681E+04    0.40770E-03   -0.47221E-03  2000   0.181E-01    0.150E-01
DAV:   9    -0.122025441994E+04    0.11069E-02   -0.14785E-03  1520   0.219E-01    0.995E-02
DAV:  10    -0.122025319855E+04    0.12214E-02   -0.26022E-03  2184   0.324E-01    0.847E-02
DAV:  11    -0.122025307876E+04    0.11979E-03   -0.17537E-03  1536   0.117E-01
   1 F= -.12202531E+04 E0= -.12202531E+04  d E =-.152341E-15  mag=     7.0000

  free  energy   TOTEN  =     -1220.25307876 eV
  energy  without entropy=    -1220.25307876  energy(sigma->0) =    -1220.25307876
```

It has 1 electron more than the nominal charges would give. It started from PET-MAD's structure, with the bonds round one or two ions bent to hold the extra charge, slightly shaken. In 21 steps F fell by 1.34 eV, E0 ended at −1220.2531 eV, and the largest force ended at 0.090 eV/Å. The cell's moment is 7.00 μB, against 6.00 without the defect. The relaxation and the second sampling of k took 57 min of wall time on 16 CPU cores.

Its atoms are H 1, C 2 to 3, F 4 to 75, Na 76 to 83, Si 84 to 85, Mn 86 to 87, Se 88 to 89, Pt 90 to 93 and Pb 94 to 101. These are the relaxed atoms nearest to the defect, and any others that moved far, with the moments that VASP found in their spheres.

| Atom | From the defect (Å) | Offset x, y, z (Å) | Moved (Å) | Moment (μB) |
|---|---|---|---|---|
| H1 (the defect's) | 0.00 | 0.00 0.00 0.00 |  | 0.00 |
| F17 | 0.99 | −0.22 −0.52 0.81 | 1.32 | 0.00 |
| F38 | 1.38 | 0.51 0.78 −1.02 | 0.20 | 0.00 |
| F7 | 2.63 | 1.61 −1.99 −0.62 | 0.22 | 0.00 |
| F70 | 2.69 | −2.35 0.82 −1.05 | 0.04 | 0.01 |
| F64 | 2.88 | 0.37 2.62 1.13 | 0.12 | 0.00 |
| Pt93 | 2.94 | 0.99 2.68 −0.72 | 0.07 | 0.00 |
| F20 | 3.18 | −0.44 −2.75 −1.52 | 0.17 | 0.00 |
| Pb96 | 3.23 | −0.70 −3.02 0.91 | 0.47 | 0.00 |
| F40 | 3.27 | −2.63 1.13 1.58 | 0.10 | 0.00 |
| Pb97 | 3.38 | 0.16 1.17 3.16 | 0.18 | 0.00 |
| F54 | 3.42 | −2.68 −2.10 0.25 | 0.32 | 0.00 |
| Pb94 | 3.48 | 3.46 −0.31 0.16 | 0.37 | 0.00 |
| F50 | 3.49 | 2.78 2.10 −0.20 | 0.09 | 0.00 |
| Mn86 | 5.63 | 4.81 0.61 −2.85 | 0.08 | 3.80 |

VASP's levels round the last filled one were these, in eV.

```
 spin component 1
 k-point     1 :       0.2300    0.2700   -0.3750
  band No.  band energies     occupation
    382      -0.3454      1.00000
    383      -0.3328      1.00000
    384      -0.2913      1.00000
    385      -0.2444      1.00000
    386      -0.1982      1.00000
    387       0.5106      1.00000
    388       1.9955      0.00000
    389       2.1654      0.00000
    390       2.6335      0.00000
    391       2.6687      0.00000
    392       2.7037      0.00000
    393       2.7894      0.00000
 spin component 2
 k-point     1 :       0.2300    0.2700   -0.3750
  band No.  band energies     occupation
    375      -0.3982      1.00000
    376      -0.3512      1.00000
    377      -0.3364      1.00000
    378      -0.2920      1.00000
    379      -0.2616      1.00000
    380      -0.1994      1.00000
    381       2.6395      0.00000
    382       2.6908      0.00000
    383       2.7651      0.00000
    384       2.7951      0.00000
    385       2.8499      0.00000
    386       2.8976      0.00000
```

The mean potential at the atoms differs from the perfect cell's so that −0.055 eV is added to each, and the perfect cell's highest filled level, −0.242 eV, is taken away. The shares are from VASP's projections on the atoms.

| Spin | Band | Level (eV) | Filling | Atoms spanned | Largest shares |
|---|---|---|---|---|---|
| up | 387 | 0.70 | 1.00 | 2.9 | Mn86 55%, F9 13%, F47 12% |
| up | 388 | 2.18 | 0.00 | 2.2 | Mn87 66%, F45 11%, F11 10% |
| down | 380 | −0.01 | 1.00 | 2.8 | Pt90 56%, F62 13%, F65 13% |
| down | 381 | 2.83 | 0.00 | 4.8 | Pt93 33%, Pt92 29%, F64 6% |

The extra carrier sits on Mn86, 5.6 Å away, so this state is a polaron at a distance from the defect, and a nearer ion might bind it more strongly.

E_defect − E_perfect = −1220.2531 − (−1215.3589) = −4.894 eV.

With the second sampling of k the same atoms gave this.

```
   1 F= -.12201704E+04 E0= -.12201704E+04  d E =-.293533E-19  mag=     6.9998
```

There the difference is −1220.1704 − (−1215.2737) = −4.897 eV. The error bar is √(0.003² + 0.001²), which is rounded to 0.01 eV.

Against the pure elements, with E_F = 0, E_f = −4.894 − (−3.410) = −1.48 ± 0.01 eV. It becomes −1.48 − (−1.73) = 0.25 eV when fixed by the rival phases.

##### Charge −1

VASP printed this energy after each step of the relaxation, in eV, and then these last iterations.

```
   1 F= -.12171373E+04 E0= -.12171373E+04  d E =-.382090E-08  mag=     7.9999
   1 F= -.12186096E+04 E0= -.12186096E+04  d E =-.121861E+04  mag=     7.9999
   2 F= -.12188163E+04 E0= -.12188163E+04  d E =-.121882E+04  mag=     8.0000
   3 F= -.12189774E+04 E0= -.12189774E+04  d E =-.121898E+04  mag=     7.9999
   4 F= -.12190155E+04 E0= -.12190155E+04  d E =-.121902E+04  mag=     8.0002
   5 F= -.12190416E+04 E0= -.12190416E+04  d E =-.121904E+04  mag=     8.0003
   6 F= -.12190506E+04 E0= -.12190506E+04  d E =-.121905E+04  mag=     8.0001
   7 F= -.12190580E+04 E0= -.12190580E+04  d E =-.121906E+04  mag=     7.9998
   8 F= -.12190628E+04 E0= -.12190628E+04  d E =-.121906E+04  mag=     8.0000
   9 F= -.12190661E+04 E0= -.12190661E+04  d E =-.121907E+04  mag=     7.9997
  10 F= -.12190684E+04 E0= -.12190684E+04  d E =-.121907E+04  mag=     8.0001
  11 F= -.12190715E+04 E0= -.12190715E+04  d E =-.121907E+04  mag=     8.0000
  12 F= -.12190724E+04 E0= -.12190724E+04  d E =-.121907E+04  mag=     8.0000
  13 F= -.12190739E+04 E0= -.12190739E+04  d E =-.121907E+04  mag=     8.0000
  14 F= -.12190741E+04 E0= -.12190741E+04  d E =-.121907E+04  mag=     8.0002
  15 F= -.12190761E+04 E0= -.12190761E+04  d E =-.121908E+04  mag=     8.0001
  16 F= -.12190748E+04 E0= -.12190748E+04  d E =-.121907E+04  mag=     7.9999
  17 F= -.12190764E+04 E0= -.12190764E+04  d E =-.121908E+04  mag=     8.0000
  18 F= -.12190752E+04 E0= -.12190752E+04  d E =-.121908E+04  mag=     8.0000
   1 F= -.12190777E+04 E0= -.12190777E+04  d E =-.142513E-60  mag=     8.0000

       N       E                     dE             d eps       ncg     rms          rms(c)
...
DAV:   9    -0.121907923746E+04    0.11619E-02   -0.50574E-03  2048   0.275E-01    0.126E-01
DAV:  10    -0.121907865779E+04    0.57967E-03   -0.39237E-03  1888   0.256E-01    0.135E-01
DAV:  11    -0.121907815204E+04    0.50575E-03   -0.12163E-03  1624   0.138E-01    0.826E-02
DAV:  12    -0.121907801129E+04    0.14075E-03   -0.31901E-03  1528   0.159E-01    0.115E-01
DAV:  13    -0.121907766329E+04    0.34800E-03   -0.66835E-04  1168   0.141E-01    0.585E-02
DAV:  14    -0.121907765910E+04    0.41943E-05   -0.18898E-03  1680   0.130E-01
   1 F= -.12190777E+04 E0= -.12190777E+04  d E =-.142513E-60  mag=     8.0000

  free  energy   TOTEN  =     -1219.07765910 eV
  energy  without entropy=    -1219.07765910  energy(sigma->0) =    -1219.07765910
```

It has 2 electrons more than the nominal charges would give. It started from PET-MAD's structure, with the bonds round one or two ions bent to hold the extra charge, slightly shaken. In 20 steps F fell by 1.94 eV, E0 ended at −1219.0777 eV, and the largest force ended at 0.032 eV/Å. The cell's moment is 8.00 μB, against 6.00 without the defect. The relaxation and the second sampling of k took 45 min of wall time on 16 CPU cores.

Its atoms are H 1, C 2 to 3, F 4 to 75, Na 76 to 83, Si 84 to 85, Mn 86 to 87, Se 88 to 89, Pt 90 to 93 and Pb 94 to 101. These are the relaxed atoms nearest to the defect, and any others that moved far, with the moments that VASP found in their spheres.

| Atom | From the defect (Å) | Offset x, y, z (Å) | Moved (Å) | Moment (μB) |
|---|---|---|---|---|
| H1 (the defect's) | 0.00 | 0.00 0.00 0.00 |  | 0.00 |
| F17 | 0.99 | −0.21 −0.53 0.81 | 1.31 | 0.00 |
| F38 | 1.39 | 0.55 0.79 −1.00 | 0.16 | 0.00 |
| F7 | 2.65 | 1.62 −2.00 −0.60 | 0.22 | 0.00 |
| F70 | 2.66 | −2.36 0.73 −0.99 | 0.10 | 0.00 |
| F64 | 2.86 | 0.38 2.59 1.15 | 0.11 | 0.00 |
| Pt93 | 2.95 | 1.00 2.69 −0.69 | 0.05 | 0.00 |
| F20 | 3.15 | −0.43 −2.74 −1.50 | 0.16 | 0.00 |
| Pb96 | 3.24 | −0.68 −3.04 0.90 | 0.47 | 0.00 |
| F40 | 3.25 | −2.60 1.15 1.58 | 0.10 | 0.00 |
| Pb97 | 3.38 | 0.14 1.14 3.17 | 0.16 | 0.00 |
| F54 | 3.42 | −2.66 −2.14 0.23 | 0.34 | 0.00 |
| Pb94 | 3.46 | 3.44 −0.30 0.18 | 0.35 | 0.00 |
| F50 | 3.52 | 2.80 2.13 −0.18 | 0.06 | 0.00 |
| F11 | 3.82 | −0.89 1.22 −3.51 | 0.34 | 0.05 |
| Mn87 | 3.99 | −2.77 0.57 −2.83 | 0.09 | 3.81 |

VASP's levels round the last filled one were these, in eV.

```
 spin component 1
 k-point     1 :       0.2300    0.2700   -0.3750
  band No.  band energies     occupation
    383      -0.3212      1.00000
    384      -0.2789      1.00000
    385      -0.2545      1.00000
    386      -0.2106      1.00000
    387       0.4716      1.00000
    388       0.5767      1.00000
    389       2.6082      0.00000
    390       2.6431      0.00000
    391       2.6763      0.00000
    392       2.7427      0.00000
    393       2.7830      0.00000
    394       2.8451      0.00000
 spin component 2
 k-point     1 :       0.2300    0.2700   -0.3750
  band No.  band energies     occupation
    375      -0.3859      1.00000
    376      -0.3611      1.00000
    377      -0.3291      1.00000
    378      -0.2948      1.00000
    379      -0.2553      1.00000
    380      -0.2278      1.00000
    381       2.6366      0.00000
    382       2.6877      0.00000
    383       2.7259      0.00000
    384       2.7948      0.00000
    385       2.8487      0.00000
    386       2.8828      0.00000
```

The mean potential at the atoms differs from the perfect cell's so that −0.109 eV is added to each, and the perfect cell's highest filled level, −0.242 eV, is taken away. The shares are from VASP's projections on the atoms.

| Spin | Band | Level (eV) | Filling | Atoms spanned | Largest shares |
|---|---|---|---|---|---|
| up | 387 | 0.61 | 1.00 | 2.9 | Mn86 55%, F9 12%, F47 11% |
| up | 388 | 0.71 | 1.00 | 2.9 | Mn87 55%, F45 15%, F11 13% |
| up | 389 | 2.74 | 0.00 | 5.5 | Mn86 36%, Pt93 20%, Pt90 5% |
| down | 380 | −0.09 | 1.00 | 16.7 | Pt90 12%, Pb101 10%, Pb95 9% |
| down | 381 | 2.77 | 0.00 | 2.9 | Pt93 56%, F67 10%, F38 8% |

VASP's potentials at the atoms were these, in eV.

```
       1 -40.1839       2 -61.8563       3 -62.0175       4 -82.8765       5 -82.2897
       6 -82.8100       7 -82.3606       8 -84.7911       9 -81.3434      10 -84.7363
      11 -81.0385      12 -82.7600      13 -82.4636      14 -82.7765      15 -83.6512
      16 -82.5136      17 -83.1988      18 -81.5383      19 -81.0354      20 -82.6510
      21 -82.7471      22 -82.6614      23 -82.3373      24 -81.7009      25 -82.2609
      26 -82.0808      27 -81.6710      28 -82.5362      29 -82.0082      30 -81.8574
      31 -82.7783      32 -81.8920      33 -84.9503      34 -81.6745      35 -84.7291
      36 -82.6192      37 -82.3846      38 -83.1229      39 -82.8581      40 -82.7287
      41 -82.4675      42 -82.7738      43 -82.6158      44 -84.9463      45 -81.0411
      46 -84.9456      47 -81.3864      48 -82.7260      49 -82.4495      50 -82.7625
      51 -83.6809      52 -82.4223      53 -81.0776      54 -81.3525      55 -81.3652
      56 -82.4212      57 -82.9632      58 -82.7114      59 -82.4266      60 -81.4278
      61 -82.1247      62 -81.9390      63 -81.7139      64 -82.5959      65 -81.8475
      66 -81.7976      67 -82.5625      68 -82.0650      69 -84.8152      70 -81.5395
      71 -84.8532      72 -82.6252      73 -82.2966      74 -82.1732      75 -82.8055
      76 -51.1076      77 -50.6011      78 -50.3799      79 -50.4403      80 -51.1393
      81 -50.5778      82 -50.1754      83 -50.4738      84 -91.4952      85 -91.4651
      86 -79.2506      87 -79.0813      88 -65.0477      89 -65.0656      90 -79.9849
      91 -80.1261      92 -80.0488      93 -80.2735      94-101.2735      95-100.7697
      96-101.7700      97-101.2101      98-101.0966      99-100.8698     100-101.5077
     101-101.0051
```

Mn87, 4.0 Å away, lies 2.3 V from the far atoms' median, and its moment has gone from 2.92 to 3.81 μB, so it holds a carrier. So the alignment leaves out F63. Mn86, 5.6 Å away, lies 2.2 V from the far atoms' median, and its moment has gone from 2.92 to 3.80 μB, so it holds a carrier. So the alignment leaves out F24, F27, F34, Mn86, F47 and F68.

The point-charge model gives +0.195 eV for the images. Beyond 5.07 Å the 56 remaining far atoms' potentials differ from the model's by −0.061 V, with a scatter of 0.167 V. So E_corr = 0.195 − (−1)(−0.061) = +0.134 eV.

E_defect − E_perfect = −1219.0777 − (−1215.3589) = −3.719 eV.

With the second sampling of k the same atoms gave this.

```
   1 F= -.12189951E+04 E0= -.12189951E+04  d E =-.112569E-11  mag=     8.0000
```

There the difference is −1218.9951 − (−1215.2737) = −3.721 eV. The error bar is √(0.003² + 0.167² + 0.001²), which is rounded to 0.17 eV.

Against the pure elements, with E_F = 0, E_f = −3.719 + (0.134) − (−3.410) + (−1)(−0.234) = 0.06 ± 0.17 eV. It becomes 0.06 − (−1.73) = 1.79 eV when fixed by the rival phases.

##### Charge −1, another start, started in void 1, away from the host's anions

VASP printed this energy after each step of the relaxation, in eV, and then these last iterations.

```
   1 F= -.12140510E+04 E0= -.12140466E+04  d E =-.896825E-02  mag=     8.0000
   1 F= -.12135524E+04 E0= -.12135470E+04  d E =-.121355E+04  mag=     8.0000
   2 F= -.12146589E+04 E0= -.12146538E+04  d E =-.121466E+04  mag=     8.0000
   3 F= -.12149151E+04 E0= -.12149098E+04  d E =-.121492E+04  mag=     8.0000
   4 F= -.12149836E+04 E0= -.12149782E+04  d E =-.121498E+04  mag=     8.0000
   5 F= -.12150142E+04 E0= -.12150088E+04  d E =-.121501E+04  mag=     8.0000
   6 F= -.12150173E+04 E0= -.12150119E+04  d E =-.121502E+04  mag=     8.0000
   7 F= -.12136201E+04 E0= -.12136148E+04  d E =-.121362E+04  mag=     8.0000
   8 F= -.12120724E+04 E0= -.12120688E+04  d E =-.121207E+04  mag=     8.0000
   9 F= -.12144882E+04 E0= -.12144839E+04  d E =-.121449E+04  mag=     8.0000
  10 F= -.12148231E+04 E0= -.12148228E+04  d E =-.121482E+04  mag=     8.0000
  11 F= -.12150411E+04 E0= -.12150411E+04  d E =-.121504E+04  mag=     8.0000
  12 F= -.12151320E+04 E0= -.12151320E+04  d E =-.121513E+04  mag=     8.0000
  13 F= -.12151710E+04 E0= -.12151710E+04  d E =-.121517E+04  mag=     8.0000
  14 F= -.12151918E+04 E0= -.12151918E+04  d E =-.121519E+04  mag=     8.0000
  15 F= -.12152099E+04 E0= -.12152099E+04  d E =-.121521E+04  mag=     8.0000
  16 F= -.12152247E+04 E0= -.12152247E+04  d E =-.121522E+04  mag=     8.0000
  17 F= -.12152358E+04 E0= -.12152358E+04  d E =-.121524E+04  mag=     8.0000
  18 F= -.12152436E+04 E0= -.12152436E+04  d E =-.121524E+04  mag=     8.0000
  19 F= -.12152506E+04 E0= -.12152506E+04  d E =-.121525E+04  mag=     8.0000
  20 F= -.12152559E+04 E0= -.12152559E+04  d E =-.121526E+04  mag=     8.0000
  21 F= -.12152622E+04 E0= -.12152622E+04  d E =-.121526E+04  mag=     8.0000
  22 F= -.12152653E+04 E0= -.12152653E+04  d E =-.121527E+04  mag=     8.0000
  23 F= -.12152721E+04 E0= -.12152721E+04  d E =-.121527E+04  mag=     8.0000
  24 F= -.12152576E+04 E0= -.12152576E+04  d E =-.121526E+04  mag=     8.0000
  25 F= -.12152827E+04 E0= -.12152827E+04  d E =-.121528E+04  mag=     8.0000
  26 F= -.12152769E+04 E0= -.12152769E+04  d E =-.121528E+04  mag=     8.0000
  27 F= -.12152885E+04 E0= -.12152885E+04  d E =-.121529E+04  mag=     8.0000
  28 F= -.12152379E+04 E0= -.12152379E+04  d E =-.121524E+04  mag=     8.0000
  29 F= -.12152994E+04 E0= -.12152994E+04  d E =-.121530E+04  mag=     8.0000
  30 F= -.12152903E+04 E0= -.12152903E+04  d E =-.121529E+04  mag=     8.0000
  31 F= -.12153092E+04 E0= -.12153092E+04  d E =-.121531E+04  mag=     8.0000
  32 F= -.12152971E+04 E0= -.12152971E+04  d E =-.121530E+04  mag=     8.0000
  33 F= -.12153202E+04 E0= -.12153202E+04  d E =-.121532E+04  mag=     8.0000
  34 F= -.12153258E+04 E0= -.12153258E+04  d E =-.121533E+04  mag=     8.0000
  35 F= -.12152004E+04 E0= -.12152004E+04  d E =-.121520E+04  mag=     8.0000
  36 F= -.12153333E+04 E0= -.12153333E+04  d E =-.121533E+04  mag=     8.0000
  37 F= -.12152837E+04 E0= -.12152837E+04  d E =-.121528E+04  mag=     8.0000
  38 F= -.12153393E+04 E0= -.12153393E+04  d E =-.121534E+04  mag=     8.0000
  39 F= -.12153045E+04 E0= -.12153045E+04  d E =-.121530E+04  mag=     8.0000
  40 F= -.12153416E+04 E0= -.12153416E+04  d E =-.121534E+04  mag=     8.0000
  41 F= -.12153281E+04 E0= -.12153281E+04  d E =-.121533E+04  mag=     8.0000
  42 F= -.12153467E+04 E0= -.12153467E+04  d E =-.121535E+04  mag=     8.0000
  43 F= -.12153531E+04 E0= -.12153531E+04  d E =-.121535E+04  mag=     8.0000
  44 F= -.12152024E+04 E0= -.12152024E+04  d E =-.121520E+04  mag=     8.0000
  45 F= -.12153596E+04 E0= -.12153596E+04  d E =-.121536E+04  mag=     8.0000
  46 F= -.12152905E+04 E0= -.12152905E+04  d E =-.121529E+04  mag=     8.0000
  47 F= -.12153630E+04 E0= -.12153630E+04  d E =-.121536E+04  mag=     8.0000
  48 F= -.12153499E+04 E0= -.12153499E+04  d E =-.121535E+04  mag=     8.0000
  49 F= -.12153693E+04 E0= -.12153693E+04  d E =-.121537E+04  mag=     8.0000
  50 F= -.12153676E+04 E0= -.12153676E+04  d E =-.121537E+04  mag=     8.0000
  51 F= -.12153764E+04 E0= -.12153764E+04  d E =-.121538E+04  mag=     8.0000
  52 F= -.12153793E+04 E0= -.12153793E+04  d E =-.121538E+04  mag=     8.0000
  53 F= -.12153824E+04 E0= -.12153824E+04  d E =-.121538E+04  mag=     8.0000
  54 F= -.12153870E+04 E0= -.12153870E+04  d E =-.121539E+04  mag=     8.0000
  55 F= -.12153256E+04 E0= -.12153256E+04  d E =-.121533E+04  mag=     8.0000
  56 F= -.12153917E+04 E0= -.12153917E+04  d E =-.121539E+04  mag=     8.0000
  57 F= -.12153639E+04 E0= -.12153639E+04  d E =-.121536E+04  mag=     8.0000
  58 F= -.12153945E+04 E0= -.12153945E+04  d E =-.121539E+04  mag=     8.0000
  59 F= -.12153942E+04 E0= -.12153942E+04  d E =-.121539E+04  mag=     8.0000
   1 F= -.12153949E+04 E0= -.12153949E+04  d E =-.597751E-13  mag=     8.0000

       N       E                     dE             d eps       ncg     rms          rms(c)
DAV:   1    -0.121539485814E+04   -0.12154E+04   -0.37478E-05   816   0.184E-02    0.178E-02
DAV:   2    -0.121539485564E+04    0.24987E-05   -0.95980E-06   800   0.905E-03    0.168E-02
DAV:   3    -0.121539485402E+04    0.16233E-05   -0.37829E-06   800   0.530E-03
   1 F= -.12153949E+04 E0= -.12153949E+04  d E =-.597751E-13  mag=     8.0000

  free  energy   TOTEN  =     -1215.39485402 eV
  energy  without entropy=    -1215.39485402  energy(sigma->0) =    -1215.39485402
```

It has 2 electrons more than the nominal charges would give. It started from the perfect crystal's positions, slightly shaken. In 61 steps F fell by 1.34 eV, E0 ended at −1215.3948 eV, and the largest force ended at 0.225 eV/Å. The cell's moment is 8.00 μB, against 6.00 without the defect. The relaxation and the second sampling of k took 276 min of wall time on 16 CPU cores.

Its atoms are H 1, C 2 to 3, F 4 to 75, Na 76 to 83, Si 84 to 85, Mn 86 to 87, Se 88 to 89, Pt 90 to 93 and Pb 94 to 101. These are the relaxed atoms nearest to the defect, and any others that moved far, with the moments that VASP found in their spheres.

| Atom | From the defect (Å) | Offset x, y, z (Å) | Moved (Å) | Moment (μB) |
|---|---|---|---|---|
| H1 (the defect's) | 0.00 | 0.00 0.00 0.00 |  | 0.34 |
| F70 | 2.18 | −1.59 1.19 −0.89 | 0.15 | 0.03 |
| F38 | 2.19 | 1.56 1.26 −0.87 | 0.08 | 0.02 |
| Pb96 | 2.30 | 0.35 −2.08 0.91 | 0.11 | 0.06 |
| F54 | 2.42 | −1.84 −1.54 0.27 | 0.24 | 0.03 |
| F17 | 2.48 | 1.89 −0.32 1.57 | 0.20 | 0.03 |
| F20 | 2.80 | 0.45 −2.25 −1.61 | 0.03 | 0.01 |
| F40 | 2.86 | −1.67 1.51 1.76 | 0.12 | 0.00 |
| F7 | 3.03 | 2.53 −1.49 −0.74 | 0.02 | 0.00 |
| F60 | 3.24 | −1.51 −0.72 −2.78 | 0.14 | 0.00 |
| F39 | 3.41 | −0.20 −0.98 3.26 | 0.06 | 0.00 |
| Mn87 | 3.54 | −1.98 1.04 −2.75 | 0.07 | 3.81 |
| F64 | 3.56 | 1.28 3.08 1.24 | 0.04 | 0.00 |
| Na79 | 3.58 | −1.79 −2.58 −1.72 | 0.07 | 0.00 |

VASP's levels round the last filled one were these, in eV.

```
 spin component 1
 k-point     1 :       0.2300    0.2700   -0.3750
  band No.  band energies     occupation
    383      -0.2939      1.00000
    384      -0.2319      1.00000
    385      -0.2075      1.00000
    386      -0.1613      1.00000
    387      -0.0518      1.00000
    388       0.5854      1.00000
    389       1.8938      0.00000
    390       2.0676      0.00000
    391       2.6588      0.00000
    392       2.7140      0.00000
    393       2.7923      0.00000
    394       2.8783      0.00000
 spin component 2
 k-point     1 :       0.2300    0.2700   -0.3750
  band No.  band energies     occupation
    375      -0.3312      1.00000
    376      -0.3122      1.00000
    377      -0.2884      1.00000
    378      -0.2310      1.00000
    379      -0.2203      1.00000
    380      -0.1489      1.00000
    381       2.6419      0.00000
    382       2.7102      0.00000
    383       2.7847      0.00000
    384       2.8755      0.00000
    385       2.9016      0.00000
    386       3.0439      0.00000
```

The mean potential at the atoms differs from the perfect cell's so that −0.074 eV is added to each, and the perfect cell's highest filled level, −0.242 eV, is taken away. The shares are from VASP's projections on the atoms.

| Spin | Band | Level (eV) | Filling | Atoms spanned | Largest shares |
|---|---|---|---|---|---|
| up | 387 | 0.12 | 1.00 | 10.7 | H1 22%, Pt93 12%, F38 9% |
| up | 388 | 0.75 | 1.00 | 2.9 | Mn87 54%, F45 15%, F11 13% |
| up | 389 | 2.06 | 0.00 | 2.2 | Mn86 66%, F9 11%, F47 10% |
| down | 380 | 0.02 | 1.00 | 10.3 | Pt91 26%, Pt92 9%, Pb101 7% |
| down | 381 | 2.81 | 0.00 | 2.8 | Pt90 57%, F4 9%, F6 8% |

VASP's potentials at the atoms were these, in eV.

```
       1 -38.5069       2 -61.9396       3 -61.7955       4 -82.8676       5 -82.4150
       6 -82.8846       7 -82.6220       8 -84.8552       9 -82.6224      10 -84.8298
      11 -81.1003      12 -82.6904      13 -82.6520      14 -82.6696      15 -83.7167
      16 -82.5307      17 -81.2476      18 -81.2902      19 -81.0440      20 -82.5224
      21 -82.8488      22 -82.9036      23 -82.4166      24 -82.3001      25 -82.1296
      26 -81.8389      27 -82.5278      28 -82.4439      29 -81.8923      30 -81.8965
      31 -82.1642      32 -81.9354      33 -84.7416      34 -82.3414      35 -84.8319
      36 -82.5678      37 -82.3938      38 -82.3995      39 -82.8170      40 -82.6164
      41 -82.5751      42 -82.7435      43 -82.6316      44 -84.7644      45 -81.0334
      46 -84.6525      47 -82.5595      48 -82.6601      49 -82.4312      50 -82.7847
      51 -83.6869      52 -82.7311      53 -81.0780      54 -81.1933      55 -81.2040
      56 -82.4374      57 -82.7927      58 -82.6417      59 -82.4532      60 -81.4448
      61 -82.1127      62 -81.9837      63 -81.6455      64 -82.6156      65 -81.9300
      66 -81.8361      67 -82.3014      68 -82.5210      69 -84.8587      70 -81.5781
      71 -84.6634      72 -82.6495      73 -82.4131      74 -81.9648      75 -82.8925
      76 -51.0660      77 -50.5225      78 -50.3961      79 -50.3747      80 -51.1691
      81 -50.6591      82 -50.4205      83 -50.5360      84 -91.5139      85 -91.5210
      86 -81.6017      87 -79.0972      88 -65.1535      89 -65.1080      90 -80.0834
      91 -79.9544      92 -79.9346      93 -80.1170      94-101.4877      95-100.7672
      96-101.6148      97-101.1927      98-101.0423      99-101.1508     100-101.4850
     101-100.9918
```

Mn87, 3.5 Å away, lies 2.3 V from the far atoms' median, and its moment has gone from 2.92 to 3.81 μB, so it holds a carrier. So the alignment leaves out F63.

The point-charge model gives +0.195 eV for the images. Beyond 5.07 Å the 60 remaining far atoms' potentials differ from the model's by −0.059 V, with a scatter of 0.086 V. So E_corr = 0.195 − (−1)(−0.059) = +0.136 eV.

E_defect − E_perfect = −1215.3948 − (−1215.3589) = −0.036 eV.

With the second sampling of k the same atoms gave this.

```
   1 F= -.12153091E+04 E0= -.12153091E+04  d E =-.388520E-13  mag=     8.0000
```

There the difference is −1215.3091 − (−1215.2737) = −0.035 eV. The error bar is √(0.001² + 0.086² + 0.034²), which is rounded to 0.09 eV.

Against the pure elements, with E_F = 0, E_f = −0.036 + (0.136) − (−3.410) + (−1)(−0.234) = 3.74 ± 0.09 eV. It becomes 3.74 − (−1.73) = 5.48 eV when fixed by the rival phases. The first start shown for this charge has a formation energy lower by 3.685 eV, and that one counts.

##### Its transition levels

Its lowest states cross where E_F = (−1.48 − (−2.65))/1 = 1.17 eV, from +1 to 0 and E_F = (0.06 − (−1.48))/1 = 1.54 eV, from 0 to −1.

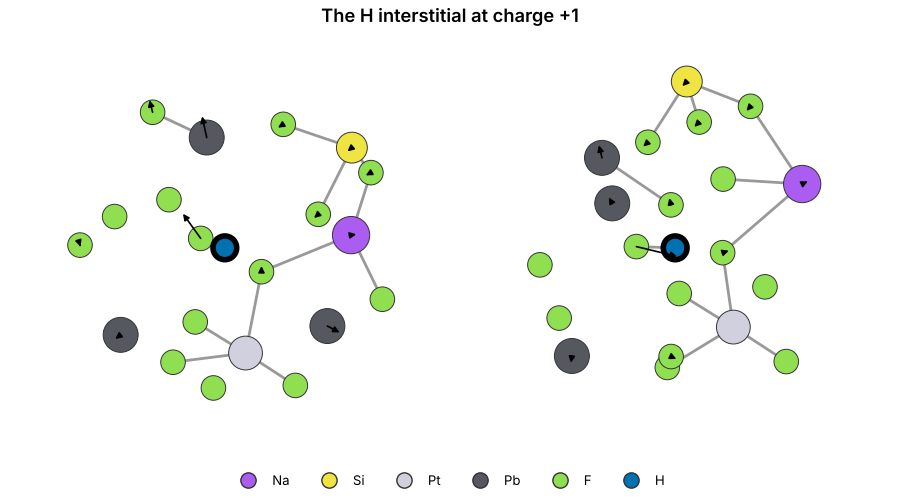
The relaxed atoms within 3.8 Å of the H interstitial at charge +1, in two views. The defect's own atom has a thick black ring. An arrow starts at an atom's new place and shows the move that brought it there, at true scale, where that is over 0.1 Å.

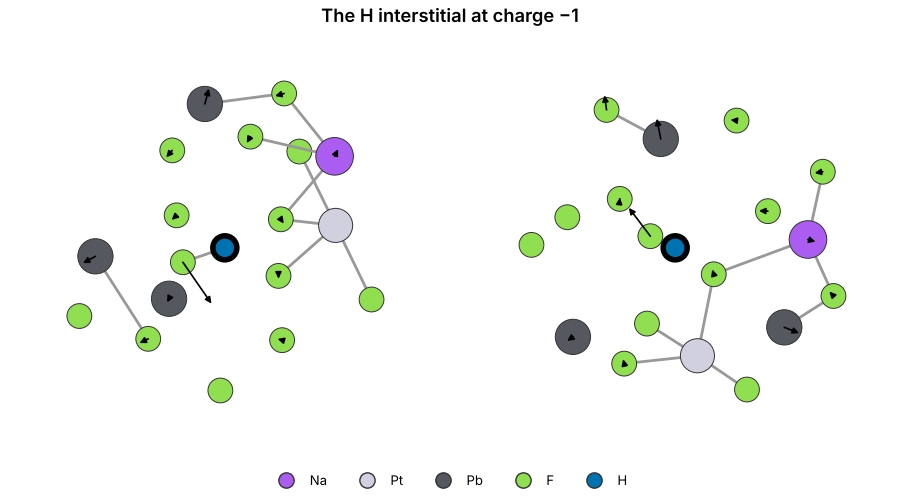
The relaxed atoms within 3.7 Å of the H interstitial at charge −1, in two views. The defect's own atom has a thick black ring. An arrow starts at an atom's new place and shows the move that brought it there, at true scale, where that is over 0.1 Å.

### All the dopants' energies

| Dopant | Charge | fixed by the rival phases (eV) | Error bar (eV) |
|---|---|---|---|
| Al-on-Mn substitute | +1 | 0.82 | 0.26 |
| Al-on-Mn substitute | 0 | 1.21 | 0.01 |
| Al-on-Mn substitute | −1 | 1.53 | 0.07 |
| Ga-on-Pt substitute | +1 | 0.66 | 0.24 |
| Ga-on-Pt substitute | 0 | 1.08 | 0.01 |
| Ga-on-Pt substitute | −1 | 1.29 | 0.08 |
| Nb-on-Pt substitute | +1 | −1.66 | 0.08 |
| Nb-on-Pt substitute | 0 | −0.42 | 0.01 |
| Nb-on-Pt substitute | −1 | 1.02 | 0.14 |
| Ca-on-Na substitute | +1 | −0.14 | 0.07 |
| Ca-on-Na substitute | 0 | 0.88 | 0.01 |
| Ca-on-Na substitute | −1 | 2.22 | 0.14 |
| Al-on-Se substitute | −1 | 2.17 | 0.09 |
| Ag-on-Pb substitute | +1 | 1.39 | 0.12 |
| Ag-on-Pb substitute | 0 | 0.40 | 0.01 |
| Ag-on-Pb substitute | −1 | 1.34 | 0.09 |
| H interstitial | +1 | −0.92 | 0.13 |
| H interstitial | 0 | 0.25 | 0.01 |
| H interstitial | −1 | 1.79 | 0.17 |

These are for a Fermi level at the valence band's top. A value that stays negative at the crystal's own Fermi level means that the dopant would alloy with it, or form a compound that wasn't counted.

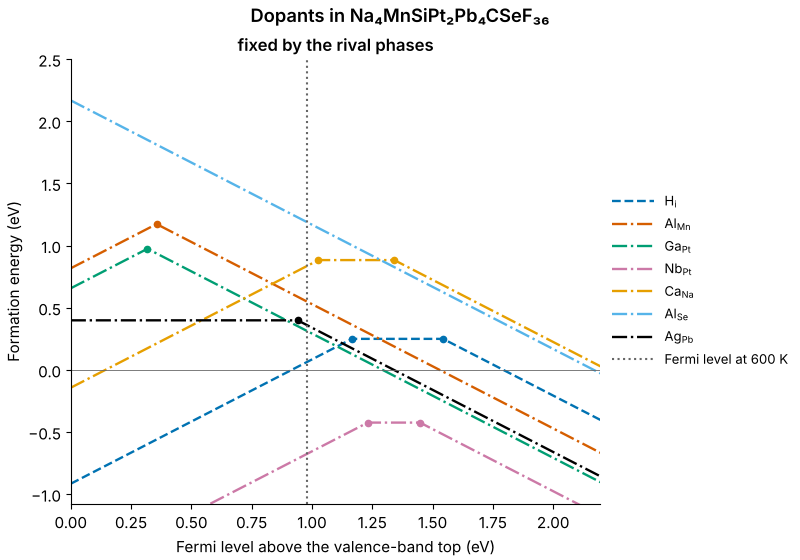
Each dopant's formation energy against the Fermi level, in the lowest of the charge states that gave an energy, at the chemical potentials that the neighbouring phases fix. A line's slope is the charge, and a dot is a transition level. Each dopant is as rich as its element and the binaries that were calculated allow, and its subscript is the site that it takes, or i between the sites. The dotted line is the Fermi level at which the undoped crystal is neutral at 600 K. Lines above 2.5 eV or below −1.1 eV are cut off.

| Dopant | Transition levels (eV above the valence band's top) |
|---|---|
| Al-on-Mn substitute | (+1/−1) at 0.36 ± 0.13; at +1 a hole is mainly on a host Pb |
| Ga-on-Pt substitute | (+1/−1) at 0.32 ± 0.12; at +1 a hole is mainly on a host Pb |
| Nb-on-Pt substitute | (+1/0) at 1.23 ± 0.08; (0/−1) at 1.45 ± 0.14; at 0 the electron is mainly on a host Mn |
| Ca-on-Na substitute | (+1/0) at 1.03 ± 0.07; (0/−1) at 1.34 ± 0.14; at 0 the electron is mainly on a host Mn |
| Al-on-Se substitute | −1 throughout, of the charges tried |
| Ag-on-Pb substitute | (0/−1) at 0.94 ± 0.09 |
| H interstitial | (+1/0) at 1.17 ± 0.12; (0/−1) at 1.54 ± 0.17; at 0 the electron is mainly on a host Mn |

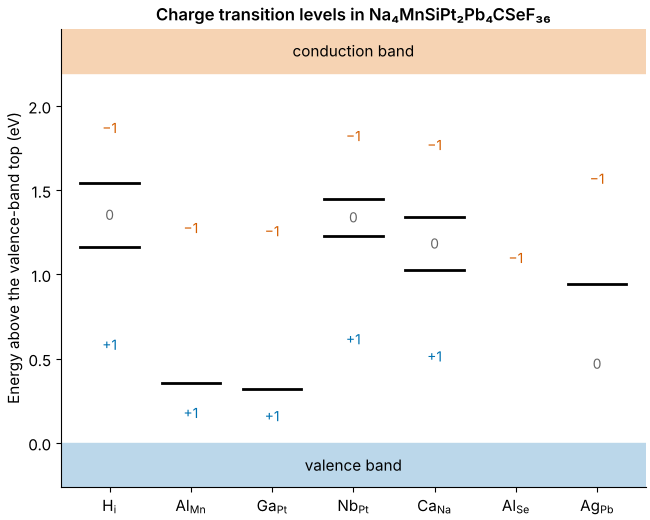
Each dopant's transition levels in the gap, as black bars, with the charge that it takes for a Fermi level between them. Only some charges were tried, so a level can be missing, most of all for a dear defect. One without a bar keeps one of those charges across the gap, and a range too narrow for a label has none.

### What doping would give

For each dopant the neutrality of the crystal was solved again, with 1.0×10¹⁸ of its atoms per cm³ put in whether or not they would dissolve. The native defects reach equilibrium with them at 600 K, and all are then frozen and cooled to 300 K. Where native defects are cheap they take up a dopant's charge, and the carriers stay near the undoped crystal's, which has 3.8×10² holes and 1.5×10³ electrons per cm³ when fixed by the rival phases. Electrons are taken to trap themselves, by 0.60 ± 0.06 eV, and those that have aren't counted as free.

| Dopant | Condition | Fermi level at 600 K (eV) | Commonest native defect (cm⁻³) | Fermi level at 300 K (eV) | Free holes (cm⁻³) | Free electrons (cm⁻³) | Self-trapped carriers (cm⁻³) | The sought free carrier, middle 68% of 150 draws from the error bars |
|---|---|---|---|---|---|---|---|---|
| Al-on-Mn substitute | fixed by the rival phases | 0.97 | Pb-on-Pt antisite, 1.4×10²¹ | 1.10 | 4.7×10² | 1.2×10³ | 6.4×10¹² | holes, 3.6×10¹ to 7.6×10³ |
| Ga-on-Pt substitute | fixed by the rival phases | 0.97 | Pb-on-Pt antisite, 1.4×10²¹ | 1.10 | 4.7×10² | 1.2×10³ | 6.4×10¹² | holes, 3.6×10¹ to 7.6×10³ |
| Nb-on-Pt substitute | fixed by the rival phases | 0.99 | Pb-on-Pt antisite, 1.4×10²¹ | 1.11 | 3.1×10² | 1.8×10³ | 9.8×10¹² | electrons, 1.1×10² to 1.6×10⁴ |
| Ca-on-Na substitute | fixed by the rival phases | 0.98 | Pb-on-Pt antisite, 1.4×10²¹ | 1.07 | 1.6×10³ | 3.5×10² | 1.9×10¹² | electrons, 6.8×10¹ to 1.5×10⁴ |
| Al-on-Se substitute | fixed by the rival phases | 0.97 | Pb-on-Pt antisite, 1.4×10²¹ | 1.10 | 4.7×10² | 1.2×10³ | 6.4×10¹² | holes, 6.7×10¹ to 8.4×10³ |
| Ag-on-Pb substitute | fixed by the rival phases | 0.98 | Pb-on-Pt antisite, 1.4×10²¹ | 1.08 | 1.0×10³ | 5.5×10² | 2.9×10¹² | holes, 4.0×10¹ to 2.5×10⁴ |
| H interstitial | fixed by the rival phases | 0.99 | Pb-on-Pt antisite, 1.4×10²¹ | 1.11 | 3.5×10² | 1.6×10³ | 8.7×10¹² | electrons, 9.7×10¹ to 1.6×10⁴ |

### Limits

Each dopant was tried on one site, from one start for each charge, and all of hydrogen's charges started from its neutral structure, and −1 was also started in the void furthest from the anions, where it may have bonded to a cation. One that would rather sit elsewhere, or pair with a native defect, could compensate itself, and that wasn't tested. The error bars leave out the cell's size and the functional.

## Optical transitions of the defects in polymorph F3 of Na₄MnSiPt₂Pb₄CSeF₃₆

Light moves an electron faster than the atoms can follow. So a defect absorbs at its level's distance from a band plus the energy by which its new charge then relaxes, and emits at that distance less the relaxation of its old one. Each of those relaxation energies needs one charge calculated with the atoms where the other charge had left them.

The supercell of 100 atoms, the settings of VASP's r²SCAN+rVV10+U, the formation energy and the crystal's chemical potentials are those of the native point defects. There the perfect cell's energy was −1215.3589 eV, and the band edges gave E_v = −0.234 eV and a gap of 2.20 eV.

In such a cell the atoms screen the old charge q′, and only the electrons screen the new one, q. A unit charge's images cost 0.7429 eV with the electronic permittivity (as DFT gave it for the dielectric response, with principal values of 2.37, 2.44 and 2.50) and 0.1951 eV with the static one, so the relaxed atoms hold a charge p = −q′(1 − 0.1951/0.7429). After Gake, Kumagai, Freysoldt and Oba, the correction is then the old charge's own, less 0.7429(q′ + p)², plus 0.7429(q + p)², less (q + p)C + (q − q′)C′. C is the constant by which the sudden change of potential at the far atoms differs from a point charge's, and C′ is the old charge's such constant, from its table. That point charge is put on the atom with the largest share of the orbital, if that is over a quarter, and otherwise on the defect. A transition's error bar has those two constants' scatter and the two states' change with k. Levels in the gap were taken with common defects first. The list needn't be complete, and some of its defects may be rare.

### The Pb-on-Pt antisite (−1/−2)

Among the native defects, the two relaxed states gave these values.

| State | E_defect − E_perfect (eV) | Far atoms' constant (V) | E_corr (eV) | E_f against the pure elements, at E_F = 0 (eV) |
|---|---|---|---|---|
| Pb-on-Pt antisite at −1 | −6.439 | −0.115 | 0.080 | −1.57 |
| Pb-on-Pt antisite at −2 | −5.259 | −0.150 | 0.480 | 0.24 |

At charge −1, with the atoms of charge −2, VASP ended with these iterations and levels, in eV.

```
       N       E                     dE             d eps       ncg     rms          rms(c)
DAV:   1    -0.122086610890E+04   -0.12209E+04   -0.24674E-02   952   0.109E-01    0.559E+00
DAV:   2    -0.122086273454E+04    0.33744E-02   -0.29308E-03  1008   0.136E-01    0.409E+00
DAV:   3    -0.122086171402E+04    0.10205E-02   -0.10945E-02   904   0.763E-02
   1 F= -.12208617E+04 E0= -.12208568E+04  d E =-.974956E-02  mag=     7.0000

  free  energy   TOTEN  =     -1220.86171402 eV
  energy  without entropy=    -1220.85196446  energy(sigma->0) =    -1220.85683924

 spin component 1
 k-point     1 :       0.2300    0.2700   -0.3750
  band No.  band energies     occupation
    384      -0.3504      1.00000
    385      -0.3100      1.00000
    386      -0.2994      1.00000
    387      -0.2727      1.00000
    388      -0.2550      1.00000
    389      -0.0373      0.70562
    390      -0.0220      0.29438
    391       1.6474      0.00000
    392       1.7481      0.00000
    393       2.6929      0.00000
    394       2.7439      0.00000
    395       2.8382      0.00000
 spin component 2
 k-point     1 :       0.2300    0.2700   -0.3750
  band No.  band energies     occupation
    377      -0.3915      1.00000
    378      -0.3542      1.00000
    379      -0.3190      1.00000
    380      -0.3137      1.00000
    381      -0.2770      1.00000
    382      -0.2637      1.00000
    383       2.6831      0.00000
    384       2.7285      0.00000
    385       2.8296      0.00000
    386       2.8811      0.00000
    387       3.0076      0.00000
    388       3.0626      0.00000
```

This single point took 18 min of wall time on 16 CPU cores. Its potentials at the atoms were these, and are compared with those of the old charge's relaxed cell. Its atoms are C 1 to 2, F 3 to 74, Na 75 to 82, Si 83 to 84, Mn 85 to 86, Se 87 to 88, Pt 89 to 91 and Pb 92 to 100.

```
       1 -61.7071       2 -61.8043       3 -81.7040       4 -82.2495       5 -81.9813
       6 -82.2153       7 -84.6469       8 -81.9673       9 -84.5958      10 -81.9546
      11 -82.6486      12 -82.4240      13 -82.7688      14 -83.5045      15 -82.6591
      16 -81.1559      17 -81.2196      18 -81.2586      19 -82.3466      20 -81.6997
      21 -82.2560      22 -82.2871      23 -82.1968      24 -82.0080      25 -81.9501
      26 -82.4067      27 -82.5078      28 -81.9587      29 -81.7808      30 -82.2985
      31 -82.6027      32 -84.7223      33 -82.2184      34 -84.5615      35 -82.4971
      36 -82.2937      37 -82.1602      38 -82.8302      39 -82.8743      40 -82.2533
      41 -82.8736      42 -82.4839      43 -84.7363      44 -81.9873      45 -84.6987
      46 -82.0367      47 -82.8345      48 -82.4425      49 -82.7193      50 -83.5451
      51 -82.4232      52 -80.9471      53 -81.1245      54 -82.0419      55 -82.3851
      56 -82.5823      57 -82.5791      58 -82.3878      59 -82.2288      60 -81.9387
      61 -81.7648      62 -82.3030      63 -82.5360      64 -81.6245      65 -81.7931
      66 -82.1657      67 -82.5098      68 -84.6736      69 -82.1198      70 -84.6932
      71 -82.7127      72 -82.2363      73 -82.0931      74 -82.3633      75 -50.8497
      76 -50.6109      77 -50.4109      78 -50.3850      79 -50.9496      80 -50.6085
      81 -50.3101      82 -50.4952      83 -91.3412      84 -91.3828      85 -80.8576
      86 -80.6886      87 -64.9513      88 -65.0339      89 -80.0819      90 -80.0364
      91 -80.0551      92-101.6041      93-101.0870      94-101.0081      95-101.2078
      96-101.1851      97-101.2127      98-101.1841      99-101.2525     100-101.1271
```

Here p = 1.475, and C = 0.261 V with a scatter of 0.359 V, so the correction is 0.480 − 0.7429 × (−0.525)² + 0.7429 × (0.475)² − (0.475)(0.261) − (+1)(−0.150) = +0.469 eV. Charge −1 then relaxes by (−1220.8568 + (0.469)) − (−1221.7982 + (0.080)) = 1.33 eV. At these atoms the hole is spread widely enough to count as a band's, so the defect's own relaxation energy may be larger than this.

At charge −2, with the atoms of charge −1, VASP ended with these iterations and levels, in eV.

```
       N       E                     dE             d eps       ncg     rms          rms(c)
...
DAV:  23    -0.121937464656E+04   -0.29044E-02   -0.65862E-03  1704   0.192E-01    0.132E+00
DAV:  24    -0.121937499991E+04   -0.35335E-03   -0.27711E-03  1508   0.145E-01    0.222E+00
DAV:  25    -0.121937412374E+04    0.87617E-03   -0.10112E-03  1216   0.115E-01    0.204E+00
DAV:  26    -0.121937322691E+04    0.89683E-03   -0.35321E-03  1640   0.164E-01    0.902E-01
DAV:  27    -0.121937358707E+04   -0.36016E-03   -0.18005E-03  1432   0.986E-02    0.400E-01
DAV:  28    -0.121937370081E+04   -0.11374E-03   -0.69300E-04  1160   0.107E-01
   1 F= -.12193737E+04 E0= -.12193729E+04  d E =-.167299E-02  mag=     8.0000

  free  energy   TOTEN  =     -1219.37370081 eV
  energy  without entropy=    -1219.37202782  energy(sigma->0) =    -1219.37286431

 spin component 1
 k-point     1 :       0.2300    0.2700   -0.3750
  band No.  band energies     occupation
    385      -0.2233      1.00000
    386      -0.1994      1.00000
    387      -0.1892      1.00000
    388      -0.1498      1.00000
    389       0.6224      1.00000
    390       2.6705      0.97464
    391       2.7257      0.02536
    392       2.8056      0.00000
    393       2.8812      0.00000
    394       2.9185      0.00000
    395       2.9735      0.00000
    396       3.0682      0.00000
 spin component 2
 k-point     1 :       0.2300    0.2700   -0.3750
  band No.  band energies     occupation
    377      -0.3088      1.00000
    378      -0.2707      1.00000
    379      -0.2307      1.00000
    380      -0.2142      1.00000
    381      -0.1888      1.00000
    382      -0.1594      1.00000
    383       2.8764      0.00000
    384       2.9109      0.00000
    385       3.0100      0.00000
    386       3.0289      0.00000
    387       3.0900      0.00000
    388       3.1542      0.00000
```

This single point took 11 min of wall time on 16 CPU cores. Its potentials at the atoms were these, and are compared with those of the old charge's relaxed cell. Its atoms are C 1 to 2, F 3 to 74, Na 75 to 82, Si 83 to 84, Mn 85 to 86, Se 87 to 88, Pt 89 to 91 and Pb 92 to 100.

```
       1 -62.0904       2 -62.1738       3 -81.6232       4 -82.4289       5 -81.8364
       6 -82.3544       7 -85.0446       8 -81.1825       9 -84.9656      10 -81.1483
      11 -82.6045      12 -82.8955      13 -82.6902      14 -83.8326      15 -82.9172
      16 -81.3103      17 -81.3205      18 -81.2845      19 -82.6382      20 -81.6935
      21 -82.1884      22 -82.4543      23 -81.3094      24 -82.2988      25 -82.0184
      26 -81.3282      27 -82.4915      28 -81.8804      29 -81.9270      30 -82.4806
      31 -82.0290      32 -85.0780      33 -81.2542      34 -84.9399      35 -82.4503
      36 -82.6315      37 -82.0703      38 -83.0145      39 -82.7503      40 -82.4183
      41 -82.7797      42 -82.7043      43 -85.1077      44 -81.1195      45 -85.0689
      46 -81.2657      47 -82.6730      48 -82.4282      49 -82.5131      50 -83.8595
      51 -82.5938      52 -81.1098      53 -81.3571      54 -81.7636      55 -82.5052
      56 -82.4070      57 -82.5651      58 -82.6265      59 -81.5797      60 -82.1712
      61 -81.6846      62 -81.6672      63 -82.5316      64 -81.3564      65 -81.9415
      66 -82.1446      67 -81.5685      68 -85.0366      69 -81.4596      70 -85.0448
      71 -82.5739      72 -82.4088      73 -81.9110      74 -82.6333      75 -50.9115
      76 -50.6177      77 -50.2370      78 -50.5826      79 -51.0009      80 -50.5683
      81 -50.1095      82 -50.4949      83 -91.5662      84 -91.6042      85 -79.1198
      86 -78.8157      87 -65.2696      88 -65.1693      89 -79.9235      90 -79.8056
      91 -79.9113      92-101.2307      93-101.0810      94-100.9215      95-101.5572
      96-101.0522      97-101.2168      98-101.2375      99-101.5725     100-101.1444
```

Here p = 0.737, and C = −0.170 V with a scatter of 0.150 V, so the correction is 0.080 − 0.7429 × (−0.263)² + 0.7429 × (−1.263)² − (−1.263)(−0.170) − (−1)(−0.115) = +0.884 eV. Charge −2 then relaxes by (−1219.3729 + (0.884)) − (−1220.6176 + (0.480)) = 1.65 eV. At these atoms the electron is spread widely enough to count as a band's, so the defect's own relaxation energy may be larger than this.

The level is the difference of the two formation energies, 0.24 − (−1.57) = 1.82 eV above the valence band. At charge −1 an electron is on a host Mn 5.7 Å away. At charge −2 an electron is on a host Mn 5.4 Å away. A carrier spread out at the other charge's atoms, so the marked energies may be only bounds, with no band shape.

| The carrier comes from or goes to the | Zero-phonon line (eV) | Absorption (eV) | Emission (eV) | Width at 300 K (eV) |
|---|---|---|---|---|
| conduction band | 2.20 − 1.82 = 0.38 | 0.38 + 1.33 = 1.71 ± 0.24 or more | 0.38 − 1.65 = −1.27 ± 0.25 or less (so no light) |  |
| valence band | 1.82 | 1.82 + 1.65 = 3.46 ± 0.25 or more | 1.82 − 1.33 = 0.48 ± 0.24 or less |  |

### The Pb-on-Pt antisite (0/−1)

Among the native defects, the two relaxed states gave these values.

| State | E_defect − E_perfect (eV) | Far atoms' constant (V) | E_corr (eV) | E_f against the pure elements, at E_F = 0 (eV) |
|---|---|---|---|---|
| Pb-on-Pt antisite at 0 | −7.635 | 0.000 | 0.000 | −3.08 |
| Pb-on-Pt antisite at −1 | −6.439 | −0.115 | 0.080 | −1.57 |

At charge 0, with the atoms of charge −1, VASP ended with these iterations and levels, in eV.

```
       N       E                     dE             d eps       ncg     rms          rms(c)
...
DAV:  17    -0.122179357768E+04    0.10309E-02   -0.14324E-02  1976   0.390E-01    0.150E+00
DAV:  18    -0.122179211407E+04    0.14636E-02   -0.74932E-03  2312   0.354E-01    0.525E-01
DAV:  19    -0.122179193093E+04    0.18315E-03   -0.49235E-03  1760   0.225E-01    0.316E-01
DAV:  20    -0.122179116605E+04    0.76487E-03   -0.33423E-03  1928   0.204E-01    0.280E-01
DAV:  21    -0.122179056872E+04    0.59733E-03   -0.15624E-03  1512   0.140E-01    0.121E-01
DAV:  22    -0.122179042897E+04    0.13975E-03   -0.56127E-04   992   0.937E-02
   1 F= -.12217904E+04 E0= -.12217892E+04  d E =-.253378E-02  mag=     6.0000

  free  energy   TOTEN  =     -1221.79042897 eV
  energy  without entropy=    -1221.78789519  energy(sigma->0) =    -1221.78916208

 spin component 1
 k-point     1 :       0.2300    0.2700   -0.3750
  band No.  band energies     occupation
    383      -0.4998      1.00000
    384      -0.4396      1.00000
    385      -0.4096      1.00000
    386      -0.3823      1.00000
    387      -0.3544      0.99999
    388      -0.3178      0.95805
    389      -0.2689      0.04195
    390       1.3919      0.00000
    391       2.1658      0.00000
    392       2.3105      0.00000
    393       2.6108      0.00000
    394       2.6508      0.00000
 spin component 2
 k-point     1 :       0.2300    0.2700   -0.3750
  band No.  band energies     occupation
    377      -0.5318      1.00000
    378      -0.4855      1.00000
    379      -0.4518      1.00000
    380      -0.4228      1.00000
    381      -0.4164      1.00000
    382      -0.3647      1.00000
    383       2.5790      0.00000
    384       2.6188      0.00000
    385       2.7436      0.00000
    386       2.7670      0.00000
    387       2.8449      0.00000
    388       2.9324      0.00000
```

This single point took 9 min of wall time on 16 CPU cores. Its potentials at the atoms were these, and are compared with those of the old charge's relaxed cell. Its atoms are C 1 to 2, F 3 to 74, Na 75 to 82, Si 83 to 84, Mn 85 to 86, Se 87 to 88, Pt 89 to 91 and Pb 92 to 100.

```
       1 -61.6240       2 -61.7211       3 -81.7739       4 -82.2695       5 -81.9224
       6 -82.1607       7 -84.5842       8 -82.3083       9 -84.5146      10 -82.2751
      11 -82.8254      12 -82.7351      13 -82.8658      14 -83.5494      15 -82.7208
      16 -81.1534      17 -81.1961      18 -81.5112      19 -82.3725      20 -81.8536
      21 -82.3297      22 -82.3099      23 -82.0332      24 -82.0447      25 -82.0577
      26 -82.2372      27 -82.6527      28 -82.0749      29 -81.7411      30 -82.4750
      31 -82.8449      32 -84.6484      33 -82.2051      34 -84.5172      35 -82.6489
      36 -82.4298      37 -82.2496      38 -82.7671      39 -82.9216      40 -82.1736
      41 -82.9335      42 -82.5142      43 -84.6655      44 -82.2474      45 -84.6337
      46 -82.3259      47 -82.7981      48 -82.2206      49 -82.7207      50 -83.5505
      51 -82.3844      52 -81.0961      53 -81.1450      54 -81.8989      55 -82.2503
      56 -82.5624      57 -82.7566      58 -82.4017      59 -82.4794      60 -81.9018
      61 -81.7908      62 -82.5549      63 -82.6067      64 -81.5967      65 -81.7448
      66 -82.1304      67 -82.2397      68 -84.5781      69 -82.3500      70 -84.6165
      71 -82.7643      72 -82.1713      73 -82.2273      74 -82.4334      75 -50.8865
      76 -50.6640      77 -50.4634      78 -50.4386      79 -50.8753      80 -50.5462
      81 -50.3536      82 -50.3465      83 -91.3245      84 -91.3356      85 -81.3472
      86 -81.1928      87 -65.0481      88 -64.9239      89 -80.2722      90 -80.2007
      91 -80.2175      92-101.5781      93-101.1597      94-101.2062      95-101.2097
      96-101.0762      97-101.2979      98-101.2510      99-101.3061     100-101.3350
```

Here p = 0.737, and C = 0.144 V with a scatter of 0.107 V, so the correction is 0.080 − 0.7429 × (−0.263)² + 0.7429 × (0.737)² − (0.737)(0.144) − (+1)(−0.115) = +0.441 eV. Charge 0 then relaxes by (−1221.7892 + (0.441)) − (−1222.9942 + (0.000)) = 1.65 eV. At these atoms the hole is spread widely enough to count as a band's, so the defect's own relaxation energy may be larger than this.

At charge −1, with the atoms of charge 0, VASP ended with these iterations and levels, in eV.

```
       N       E                     dE             d eps       ncg     rms          rms(c)
DAV:   1    -0.122077173839E+04   -0.12208E+04   -0.35103E-02  1168   0.234E-01    0.101E+01
DAV:   2    -0.122076682284E+04    0.49155E-02   -0.52160E-03  1024   0.153E-01    0.594E+00
DAV:   3    -0.122076702061E+04   -0.19778E-03   -0.28090E-02   912   0.916E-02    0.291E+00
DAV:   4    -0.122076819080E+04   -0.11702E-02   -0.29561E-03  1000   0.921E-02
   1 F= -.12207682E+04 E0= -.12207634E+04  d E =-.962784E-02  mag=     7.0000

  free  energy   TOTEN  =     -1220.76819080 eV
  energy  without entropy=    -1220.75856297  energy(sigma->0) =    -1220.76337688

 spin component 1
 k-point     1 :       0.2300    0.2700   -0.3750
  band No.  band energies     occupation
    384      -0.3181      1.00000
    385      -0.2779      1.00000
    386      -0.2591      1.00000
    387      -0.2398      1.00000
    388      -0.2135      1.00000
    389       2.4602      0.71342
    390       2.4761      0.28658
    391       2.6515      0.00000
    392       2.7075      0.00000
    393       2.8624      0.00000
    394       2.9429      0.00000
    395       3.0144      0.00000
 spin component 2
 k-point     1 :       0.2300    0.2700   -0.3750
  band No.  band energies     occupation
    377      -0.3713      1.00000
    378      -0.3177      1.00000
    379      -0.2871      1.00000
    380      -0.2740      1.00000
    381      -0.2484      1.00000
    382      -0.2190      1.00000
    383       2.6685      0.00000
    384       2.7418      0.00000
    385       2.8755      0.00000
    386       2.9532      0.00000
    387       3.0183      0.00000
    388       3.0846      0.00000
```

This single point took 41 min of wall time on 16 CPU cores. Its potentials at the atoms were these, and are compared with those of the old charge's relaxed cell. Its atoms are C 1 to 2, F 3 to 74, Na 75 to 82, Si 83 to 84, Mn 85 to 86, Se 87 to 88, Pt 89 to 91 and Pb 92 to 100.

```
       1 -62.0041       2 -62.1119       3 -81.8039       4 -82.4246       5 -82.0091
       6 -82.3216       7 -84.9458       8 -81.4964       9 -84.8928      10 -81.5104
      11 -82.5341      12 -82.6514      13 -82.6264      14 -83.7987      15 -82.7854
      16 -81.2679      17 -81.3436      18 -81.2351      19 -82.5239      20 -81.8033
      21 -82.3739      22 -82.4541      23 -81.5722      24 -82.2211      25 -82.0244
      26 -81.5514      27 -82.5698      28 -81.8861      29 -81.8471      30 -82.3836
      31 -81.8871      32 -85.0244      33 -81.4921      34 -84.8486      35 -82.4363
      36 -82.5267      37 -81.9842      38 -83.0609      39 -82.8513      40 -82.4175
      41 -82.8599      42 -82.5830      43 -85.0544      44 -81.4846      45 -85.0014
      46 -81.6010      47 -82.6659      48 -82.6332      49 -82.5841      50 -83.8438
      51 -82.5952      52 -81.2185      53 -81.2088      54 -82.0102      55 -82.5212
      56 -82.5426      57 -82.7192      58 -82.5875      59 -81.5869      60 -82.2593
      61 -81.9453      62 -81.6034      63 -82.5446      64 -81.5605      65 -81.8953
      66 -82.2268      67 -81.8202      68 -84.9628      69 -81.4040      70 -84.9946
      71 -82.5778      72 -82.4114      73 -82.0556      74 -82.5674      75 -50.8329
      76 -50.5218      77 -50.3223      78 -50.4304      79 -50.9943      80 -50.6645
      81 -50.1940      82 -50.5233      83 -91.5079      84 -91.5814      85 -79.7114
      86 -79.6058      87 -65.1238      88 -65.2008      89 -79.9903      90 -79.9820
      91 -79.9310      92-101.5808      93-101.1498      94-101.0476      95-101.4683
      96-101.1282      97-101.3327      98-101.2679      99-101.5725     100-101.1810
```

Here p = 0.000, and C = −0.269 V with a scatter of 0.403 V, so the correction is 0.000 − 0.7429 × (0.000)² + 0.7429 × (−1.000)² − (−1.000)(−0.269) − (−1)(0.000) = +0.474 eV. Charge −1 then relaxes by (−1220.7634 + (0.474)) − (−1221.7982 + (0.080)) = 1.43 eV. At these atoms the electron is spread widely enough to count as a band's, so the defect's own relaxation energy may be larger than this.

The level is the difference of the two formation energies, −1.57 − (−3.08) = 1.51 eV above the valence band. At charge −1 an electron is on a host Mn 5.7 Å away. A carrier spread out at the other charge's atoms, so the marked energies may be only bounds, with no band shape.

| The carrier comes from or goes to the | Zero-phonon line (eV) | Absorption (eV) | Emission (eV) | Width at 300 K (eV) |
|---|---|---|---|---|
| conduction band | 2.20 − 1.51 = 0.69 | 0.69 + 1.65 = 2.33 ± 0.17 or more | 0.69 − 1.43 = −0.74 ± 0.41 or less (so no light) |  |
| valence band | 1.51 | 1.51 + 1.43 = 2.94 ± 0.41 or more | 1.51 − 1.65 = −0.14 ± 0.17 or less (so no light) |  |

### The Mn-on-Pt antisite (0/−1)

Among the native defects, the two relaxed states gave these values.

| State | E_defect − E_perfect (eV) | Far atoms' constant (V) | E_corr (eV) | E_f against the pure elements, at E_F = 0 (eV) |
|---|---|---|---|---|
| Mn-on-Pt antisite at 0 | 32.752 | 0.000 | 0.000 | −5.99 |
| Mn-on-Pt antisite at −1 | 33.709 | 0.012 | 0.208 | −4.59 |

At charge 0, with the atoms of charge −1, VASP ended with these iterations and levels, in eV.

```
       N       E                     dE             d eps       ncg     rms          rms(c)
DAV:   1    -0.118154327779E+04   -0.11815E+04   -0.30868E-03   996   0.114E-01    0.289E-01
DAV:   2    -0.118154325600E+04    0.21790E-04   -0.44968E-04   920   0.561E-02    0.283E-01
DAV:   3    -0.118154324370E+04    0.12294E-04   -0.13040E-04   904   0.330E-02
   1 F= -.11815432E+04 E0= -.11815423E+04  d E =-.184035E-02  mag=     9.0000

  free  energy   TOTEN  =     -1181.54324370 eV
  energy  without entropy=    -1181.54140335  energy(sigma->0) =    -1181.54232353

 spin component 1
 k-point     1 :       0.2300    0.2700   -0.3750
  band No.  band energies     occupation
    384      -0.5424      1.00000
    385      -0.4905      1.00000
    386      -0.4587      1.00000
    387      -0.4406      1.00000
    388      -0.4200      1.00000
    389      -0.3588      0.97157
    390      -0.3049      0.02843
    391       1.4567      0.00000
    392       1.9318      0.00000
    393       1.9840      0.00000
    394       2.0664      0.00000
    395       2.1321      0.00000
 spin component 2
 k-point     1 :       0.2300    0.2700   -0.3750
  band No.  band energies     occupation
    375      -0.5641      1.00000
    376      -0.5079      1.00000
    377      -0.4856      1.00000
    378      -0.4730      1.00000
    379      -0.4517      1.00000
    380      -0.3957      1.00000
    381       2.5164      0.00000
    382       2.5972      0.00000
    383       2.6525      0.00000
    384       2.8134      0.00000
    385       2.8683      0.00000
    386       2.9597      0.00000
```

This single point took 29 min of wall time on 16 CPU cores. Its potentials at the atoms were these, and are compared with those of the old charge's relaxed cell. Its atoms are C 1 to 2, F 3 to 74, Na 75 to 82, Si 83 to 84, Mn 85 to 87, Se 88 to 89, Pt 90 to 92 and Pb 93 to 100.

```
       1 -61.9205       2 -61.8904       3 -82.2790       4 -82.3113       5 -82.6736
       6 -82.1692       7 -84.8220       8 -82.3983       9 -84.8124      10 -82.4578
      11 -82.7401      12 -82.5854      13 -82.8779      14 -83.7666      15 -82.6722
      16 -81.3296      17 -81.2546      18 -81.2632      19 -82.3317      20 -82.3863
      21 -82.7749      22 -82.3128      23 -82.2349      24 -81.9968      25 -81.9868
      26 -82.4737      27 -82.7386      28 -81.9577      29 -81.7074      30 -82.3145
      31 -82.4936      32 -84.8688      33 -82.4091      34 -84.8446      35 -82.8113
      36 -82.3666      37 -82.1636      38 -82.8938      39 -82.9566      40 -82.4553
      41 -82.9219      42 -82.5298      43 -84.8631      44 -82.4762      45 -84.7442
      46 -82.6291      47 -82.8793      48 -82.6525      49 -82.8736      50 -83.6514
      51 -82.5093      52 -81.1810      53 -80.9959      54 -81.6915      55 -82.3863
      56 -82.8728      57 -82.6989      58 -82.4752      59 -82.2344      60 -82.1403
      61 -82.1444      62 -82.4463      63 -82.8527      64 -82.1187      65 -81.8475
      66 -82.3229      67 -82.5398      68 -84.8647      69 -82.2112      70 -84.7452
      71 -82.7638      72 -82.4689      73 -82.2900      74 -82.8329      75 -51.1519
      76 -50.6277      77 -50.5338      78 -50.3945      79 -51.0951      80 -50.8581
      81 -50.7616      82 -50.4432      83 -91.3262      84 -91.4802      85 -81.5941
      86 -80.9552      87 -81.5229      88 -65.1230      89 -65.0943      90 -80.3049
      91 -80.1976      92 -80.2757      93-101.4983      94-101.1166      95-101.3609
      96-101.4592      97-101.4283      98-101.4820      99-101.4568     100-101.1670
```

Here p = 0.737, and C = 0.179 V with a scatter of 0.124 V, so the correction is 0.208 − 0.7429 × (−0.263)² + 0.7429 × (0.737)² − (0.737)(0.179) − (+1)(0.012) = +0.416 eV. Charge 0 then relaxes by (−1181.5423 + (0.416)) − (−1182.6071 + (0.000)) = 1.48 eV.

At charge −1, with the atoms of charge 0, VASP ended with these iterations and levels, in eV.

```
       N       E                     dE             d eps       ncg     rms          rms(c)
DAV:   1    -0.118066650121E+04   -0.11807E+04   -0.11211E-01  1092   0.134E-01    0.152E+01
DAV:   2    -0.118065478763E+04    0.11714E-01   -0.10701E-02  1184   0.234E-01    0.878E+00
DAV:   3    -0.118065471729E+04    0.70334E-04   -0.51280E-02   952   0.121E-01    0.358E+00
DAV:   4    -0.118065675941E+04   -0.20421E-02   -0.42040E-03  1072   0.113E-01    0.523E+00
DAV:   5    -0.118065509467E+04    0.16647E-02   -0.17276E-03   912   0.730E-02
   1 F= -.11806551E+04 E0= -.11806508E+04  d E =-.849095E-02  mag=    10.0000

  free  energy   TOTEN  =     -1180.65509467 eV
  energy  without entropy=    -1180.64660372  energy(sigma->0) =    -1180.65084919

 spin component 1
 k-point     1 :       0.2300    0.2700   -0.3750
  band No.  band energies     occupation
    385      -0.4632      1.00000
    386      -0.4266      1.00000
    387      -0.3992      1.00000
    388      -0.3426      1.00000
    389      -0.3233      1.00000
    390       2.1153      0.77462
    391       2.1367      0.22538
    392       2.2145      0.00000
    393       2.5146      0.00000
    394       2.7258      0.00000
    395       2.7406      0.00000
    396       2.8324      0.00000
 spin component 2
 k-point     1 :       0.2300    0.2700   -0.3750
  band No.  band energies     occupation
    375      -0.4921      1.00000
    376      -0.4671      1.00000
    377      -0.4329      1.00000
    378      -0.4165      1.00000
    379      -0.3592      1.00000
    380      -0.3245      1.00000
    381       2.5336      0.00000
    382       2.7494      0.00000
    383       2.7623      0.00000
    384       2.9046      0.00000
    385       2.9211      0.00000
    386       2.9441      0.00000
```

This single point took 49 min of wall time on 16 CPU cores. Its potentials at the atoms were these, and are compared with those of the old charge's relaxed cell. Its atoms are C 1 to 2, F 3 to 74, Na 75 to 82, Si 83 to 84, Mn 85 to 87, Se 88 to 89, Pt 90 to 92 and Pb 93 to 100.

```
       1 -62.0986       2 -62.1265       3 -81.8275       4 -82.6701       5 -81.8787
       6 -82.7477       7 -85.0753       8 -81.9505       9 -84.9677      10 -81.9820
      11 -82.7260      12 -82.7275      13 -82.8319      14 -83.8382      15 -82.7139
      16 -81.3903      17 -81.3500      18 -81.1716      19 -82.7164      20 -81.8431
      21 -82.0458      22 -82.6635      23 -81.8491      24 -82.3868      25 -82.1450
      26 -81.9181      27 -82.6203      28 -82.0506      29 -82.0849      30 -82.3553
      31 -82.1203      32 -85.0315      33 -81.6956      34 -84.9333      35 -82.5945
      36 -82.6349      37 -82.2125      38 -83.0841      39 -82.9756      40 -82.6238
      41 -83.0298      42 -82.7752      43 -85.0520      44 -81.9455      45 -85.0073
      46 -81.9075      47 -82.6233      48 -82.7740      49 -82.7378      50 -83.9982
      51 -82.8392      52 -81.3919      53 -81.4051      54 -81.1279      55 -82.6480
      56 -82.9590      57 -82.9690      58 -82.5642      59 -81.8660      60 -82.2791
      61 -81.3485      62 -81.9608      63 -82.6609      64 -81.2737      65 -81.9857
      66 -82.3798      67 -82.0540      68 -85.0500      69 -81.8532      70 -85.0359
      71 -82.6749      72 -82.5066      73 -82.1583      74 -83.0055      75 -51.1152
      76 -50.7814      77 -50.6471      78 -50.6117      79 -51.2878      80 -50.5855
      81 -50.5006      82 -50.6294      83 -91.7504      84 -91.6785      85 -80.3640
      86 -79.9673      87 -80.3794      88 -65.2472      89 -65.3559      90 -80.0827
      91 -80.1895      92 -80.1170      93-101.4259      94-101.1730      95-101.8277
      96-101.1690      97-101.5736      98-100.9529      99-101.7292     100-101.0891
```

Here p = 0.000, and C = −0.311 V with a scatter of 0.421 V, so the correction is 0.000 − 0.7429 × (0.000)² + 0.7429 × (−1.000)² − (−1.000)(−0.311) − (−1)(0.000) = +0.432 eV. Charge −1 then relaxes by (−1180.6508 + (0.432)) − (−1181.6497 + (0.208)) = 1.22 eV.

The level is the difference of the two formation energies, −4.59 − (−5.99) = 1.40 eV above the valence band. A sudden run had partly filled orbitals, so its energies are doubtful, and there is no band shape.

| The carrier comes from or goes to the | Zero-phonon line (eV) | Absorption (eV) | Emission (eV) | Width at 300 K (eV) |
|---|---|---|---|---|
| conduction band | 2.20 − 1.40 = 0.80 | 0.80 + 1.48 = 2.28 ± 0.14 | 0.80 − 1.22 = −0.43 ± 0.43 (so no light) |  |
| valence band | 1.40 | 1.40 + 1.22 = 2.62 ± 0.43 | 1.40 − 1.48 = −0.08 ± 0.14 (so no light) |  |

### The Mn-on-Si antisite (0/−1)

Among the native defects, the two relaxed states gave these values.

| State | E_defect − E_perfect (eV) | Far atoms' constant (V) | E_corr (eV) | E_f against the pure elements, at E_F = 0 (eV) |
|---|---|---|---|---|
| Mn-on-Si antisite at 0 | −0.277 | 0.000 | 0.000 | 3.63 |
| Mn-on-Si antisite at −1 | 0.867 | −0.002 | 0.193 | 5.20 |

At charge 0, with the atoms of charge −1, VASP ended with these iterations and levels, in eV.

```
       N       E                     dE             d eps       ncg     rms          rms(c)
DAV:   1    -0.121448257583E+04   -0.12145E+04   -0.38186E-03   992   0.194E-01    0.111E+00
DAV:   2    -0.121448225878E+04    0.31704E-03   -0.95068E-04   928   0.750E-02    0.894E-01
DAV:   3    -0.121448218658E+04    0.72207E-04   -0.26051E-04   904   0.497E-02
   1 F= -.12144822E+04 E0= -.12144790E+04  d E =-.639417E-02  mag=     9.0000

  free  energy   TOTEN  =     -1214.48218658 eV
  energy  without entropy=    -1214.47579240  energy(sigma->0) =    -1214.47898949

 spin component 1
 k-point     1 :       0.2300    0.2700   -0.3750
  band No.  band energies     occupation
    387      -0.4048      1.00000
    388      -0.3926      1.00000
    389      -0.3564      1.00000
    390      -0.3052      0.99967
    391      -0.2948      0.99619
    392      -0.2727      0.86464
    393      -0.2418      0.13951
    394       1.4157      0.00000
    395       1.9716      0.00000
    396       2.0602      0.00000
    397       2.1736      0.00000
    398       2.1815      0.00000
 spin component 2
 k-point     1 :       0.2300    0.2700   -0.3750
  band No.  band energies     occupation
    378      -0.4242      1.00000
    379      -0.4116      1.00000
    380      -0.3827      1.00000
    381      -0.3557      1.00000
    382      -0.3349      1.00000
    383      -0.3199      1.00000
    384       2.5406      0.00000
    385       2.6340      0.00000
    386       2.7259      0.00000
    387       2.7482      0.00000
    388       2.8185      0.00000
    389       2.9443      0.00000
```

This single point took 19 min of wall time on 16 CPU cores. Its potentials at the atoms were these, and are compared with those of the old charge's relaxed cell. Its atoms are C 1 to 2, F 3 to 74, Na 75 to 82, Si 83, Mn 84 to 86, Se 87 to 88, Pt 89 to 92 and Pb 93 to 100.

```
       1 -61.7948       2 -61.6769       3 -82.9884       4 -82.3128       5 -83.0186
       6 -82.7531       7 -84.7882       8 -82.6485       9 -84.6595      10 -82.3643
      11 -82.7341      12 -82.5822      13 -82.7705      14 -83.6510      15 -82.6530
      16 -81.4237      17 -81.2476      18 -81.1329      19 -82.6262      20 -82.9275
      21 -82.9631      22 -82.4166      23 -82.2230      24 -82.3694      25 -81.9212
      26 -82.3365      27 -82.6478      28 -81.9888      29 -82.2051      30 -82.3182
      31 -82.4895      32 -84.6287      33 -82.2554      34 -84.7264      35 -82.7313
      36 -82.4379      37 -82.3758      38 -82.6808      39 -82.8115      40 -82.3992
      41 -82.6684      42 -82.4943      43 -84.6278      44 -82.3720      45 -84.5568
      46 -82.4988      47 -82.7005      48 -82.3169      49 -82.9079      50 -83.5368
      51 -82.3286      52 -81.1845      53 -81.0647      54 -81.0477      55 -82.4192
      56 -82.7517      57 -82.8253      58 -82.3975      59 -82.2463      60 -82.0517
      61 -81.9903      62 -82.3629      63 -82.5506      64 -81.9202      65 -81.7453
      66 -82.3470      67 -82.4474      68 -84.6779      69 -82.2967      70 -84.6028
      71 -82.6004      72 -82.3170      73 -82.1014      74 -82.7405      75 -50.9893
      76 -50.6199      77 -50.7080      78 -50.4393      79 -50.9633      80 -50.6126
      81 -50.5133      82 -50.4029      83 -91.4095      84 -81.1622      85 -81.5126
      86 -81.4738      87 -65.0669      88 -64.9466      89 -80.2173      90 -80.1755
      91 -80.0734      92 -80.2552      93-101.6727      94-100.9481      95-101.5690
      96-101.0962      97-101.3507      98-101.0265      99-101.4210     100-101.1797
```

Here p = 0.737, and C = 0.169 V with a scatter of 0.124 V, so the correction is 0.193 − 0.7429 × (−0.263)² + 0.7429 × (0.737)² − (0.737)(0.169) − (+1)(−0.002) = +0.423 eV. Charge 0 then relaxes by (−1214.4790 + (0.423)) − (−1215.6354 + (0.000)) = 1.58 eV.

At charge −1, with the atoms of charge 0, VASP ended with these iterations and levels, in eV.

```
       N       E                     dE             d eps       ncg     rms          rms(c)
DAV:   1    -0.121359693275E+04   -0.12136E+04   -0.24372E-01  1616   0.371E-01    0.173E+01
DAV:   2    -0.121357942600E+04    0.17507E-01   -0.14895E-02  1224   0.267E-01    0.139E+01
DAV:   3    -0.121357021938E+04    0.92066E-02   -0.65332E-02   976   0.168E-01    0.237E+00
DAV:   4    -0.121357470642E+04   -0.44870E-02   -0.22640E-02  1104   0.114E-01    0.449E+00
DAV:   5    -0.121357419390E+04    0.51252E-03   -0.19075E-03   992   0.873E-02
   1 F= -.12135742E+04 E0= -.12135716E+04  d E =-.510258E-02  mag=    10.0000

  free  energy   TOTEN  =     -1213.57419390 eV
  energy  without entropy=    -1213.56909132  energy(sigma->0) =    -1213.57164261

 spin component 1
 k-point     1 :       0.2300    0.2700   -0.3750
  band No.  band energies     occupation
    388      -0.3921      1.00000
    389      -0.3595      1.00000
    390      -0.3380      1.00000
    391      -0.2875      1.00000
    392      -0.2390      1.00000
    393       2.2199      0.89619
    394       2.2556      0.10376
    395       2.2931      0.00004
    396       2.5103      0.00000
    397       2.5735      0.00000
    398       2.7619      0.00000
    399       2.8025      0.00000
 spin component 2
 k-point     1 :       0.2300    0.2700   -0.3750
  band No.  band energies     occupation
    378      -0.4447      1.00000
    379      -0.3950      1.00000
    380      -0.3674      1.00000
    381      -0.3433      1.00000
    382      -0.3089      1.00000
    383      -0.2740      1.00000
    384       2.5314      0.00000
    385       2.5850      0.00000
    386       2.7727      0.00000
    387       2.8266      0.00000
    388       2.9172      0.00000
    389       2.9506      0.00000
```

This single point took 22 min of wall time on 16 CPU cores. Its potentials at the atoms were these, and are compared with those of the old charge's relaxed cell. Its atoms are C 1 to 2, F 3 to 74, Na 75 to 82, Si 83, Mn 84 to 86, Se 87 to 88, Pt 89 to 92 and Pb 93 to 100.

```
       1 -62.0417       2 -61.9926       3 -82.9838       4 -81.9013       5 -83.0219
       6 -82.0858       7 -84.9490       8 -81.7587       9 -84.9494      10 -81.7943
      11 -82.5613      12 -82.7274      13 -82.7687      14 -83.9074      15 -82.7237
      16 -81.2033      17 -81.2919      18 -81.1642      19 -81.9176      20 -82.9623
      21 -82.9874      22 -81.8583      23 -81.7378      24 -81.6975      25 -81.9986
      26 -81.9095      27 -82.6715      28 -81.9372      29 -81.4006      30 -82.2792
      31 -81.9748      32 -84.8988      33 -81.7823      34 -84.9458      35 -82.6360
      36 -82.3836      37 -82.0451      38 -82.9016      39 -82.9144      40 -82.6683
      41 -82.9234      42 -82.7806      43 -85.0040      44 -81.8675      45 -84.8813
      46 -81.9037      47 -82.6944      48 -82.6473      49 -82.7345      50 -83.7746
      51 -82.6435      52 -81.4303      53 -81.2274      54 -81.2287      55 -82.6763
      56 -82.9222      57 -82.9781      58 -82.6394      59 -81.7124      60 -82.3528
      61 -82.1268      62 -81.9316      63 -82.6309      64 -82.0537      65 -82.0338
      66 -82.2796      67 -82.0683      68 -85.0136      69 -81.7169      70 -84.8921
      71 -82.5962      72 -82.5439      73 -82.1832      74 -83.0566      75 -51.0253
      76 -50.5518      77 -50.3608      78 -50.4089      79 -51.2098      80 -50.7246
      81 -50.5652      82 -50.3513      83 -91.7046      84 -80.2019      85 -80.1921
      86 -80.1952      87 -65.2709      88 -65.1477      89 -80.1779      90 -80.0877
      91 -80.1081      92 -80.0199      93-101.3401      94-100.9055      95-101.5286
      96-101.2286      97-101.4905      98-101.1287      99-101.7443     100-101.2738
```

Here p = 0.000, and C = −0.287 V with a scatter of 0.391 V, so the correction is 0.000 − 0.7429 × (0.000)² + 0.7429 × (−1.000)² − (−1.000)(−0.287) − (−1)(0.000) = +0.456 eV. Charge −1 then relaxes by (−1213.5716 + (0.456)) − (−1214.4923 + (0.193)) = 1.18 eV. At these atoms the electron is spread widely enough to count as a band's, so the defect's own relaxation energy may be larger than this.

The level is the difference of the two formation energies, 5.20 − (3.63) = 1.57 eV above the valence band. A carrier spread out at the other charge's atoms, so the marked energies may be only bounds, with no band shape.

| The carrier comes from or goes to the | Zero-phonon line (eV) | Absorption (eV) | Emission (eV) | Width at 300 K (eV) |
|---|---|---|---|---|
| conduction band | 2.20 − 1.57 = 0.63 | 0.63 + 1.58 = 2.21 ± 0.12 | 0.63 − 1.18 = −0.56 ± 0.40 or less (so no light) |  |
| valence band | 1.57 | 1.57 + 1.18 = 2.75 ± 0.40 or more | 1.57 − 1.58 = −0.01 ± 0.12 (so no light) |  |

### Limits

Only two points fix each parabola, so a large change of structure is described roughly. No transition's strength was calculated, nor the rate at which it would pass without light, so these are where bands would lie and not how bright they would be. An absorption above the gap would be hidden by the crystal's own. The error bars leave out the cell's size and the functional. The Se-on-Pt antisite (0/−1) is left out, as the orbital that would be filled or emptied is centred far from the defect.
